# Simulated properties of Zn5SbSe4SCl3, polymorph F1

The nominal charges in Zn5SbSe4SCl3 are Zn +2, Sb +3, Se -2, S -2 and Cl -1. A structure search gave the polymorphs and their orderings their names. “The learned potential” is the interatomic potential of that search. Our DFT code, like VASP, is a plane-wave DFT code. These logs supplement a report on the compound, whose other calculations supply the inputs that aren't derived here.

F1-1, one ordering of polymorph F1, as relaxed in r²SCAN+rVV10 with no U, in fractional coordinates:
Pm; a 3.927, b 3.907, c 21.464, α 90.0, β 94.7, γ 90.0
Zn 1b 0.318 0.500 0.352
Zn 1b 0.420 0.500 0.622
Zn 1a 0.764 0.000 0.232
Zn 1b 0.165 0.500 0.014
Zn 1a 0.882 0.000 0.486
Sb 1a 0.246 0.000 0.789
Se 1b 0.633 0.500 0.839
Se 1a 0.565 0.000 0.686
Se 1a 0.350 0.000 0.419
Se 1b 0.898 0.500 0.554
S 1b 0.791 0.500 0.291
Cl 1a 0.238 0.000 0.174
Cl 1b 0.690 0.500 0.070
Cl 1a 0.138 0.000 0.957
Zn has 4 Se/S/Cl at 2.30–2.48 Å; Sb has 3 Se at 2.64 Å.
By those neighbours, the Zn polyhedra share corners with one another and form sheets; the Sb polyhedra share corners with one another and form chains. All the bonds between cations and anions together form sheets.

F1-54, an ordering of polymorph F1, as relaxed in r²SCAN+rVV10 with no U, in fractional coordinates:
P1; a 7.870, b 8.729, c 21.568, α 87.8, β 85.2, γ 63.2
Zn 0.335 0.009 0.360
Zn 0.298 0.002 0.617
Zn 0.996 0.249 0.227
Zn 0.418 0.002 0.013
Zn 0.933 0.252 0.483
Zn 0.101 0.491 0.360
Zn 0.040 0.498 0.621
Zn 0.744 0.749 0.231
Zn 0.168 0.502 0.013
Zn 0.680 0.757 0.491
Zn 0.835 0.009 0.360
Zn 0.780 0.002 0.617
Zn 0.490 0.260 0.230
Zn 0.919 0.002 0.013
Zn 0.438 0.242 0.486
Zn 0.587 0.491 0.360
Zn 0.539 0.499 0.621
Zn 0.249 0.738 0.234
Zn 0.668 0.502 0.013
Zn 0.184 0.750 0.489
Sb 0.251 0.250 0.787
Sb 0.000 0.752 0.785
Sb 0.752 0.250 0.786
Sb 0.501 0.751 0.785
Se 0.185 0.000 0.838
Se 0.094 0.247 0.684
Se 0.104 0.001 0.294
Se 0.047 0.005 0.553
Se 0.934 0.502 0.837
Se 0.838 0.752 0.682
Se 0.857 0.495 0.295
Se 0.949 0.750 0.423
Se 0.800 0.499 0.553
Se 0.687 0.000 0.838
Se 0.588 0.249 0.684
Se 0.602 0.006 0.294
Se 0.435 0.501 0.837
Se 0.341 0.754 0.682
Se 0.450 0.750 0.423
Se 0.303 0.494 0.553
S 0.201 0.250 0.424
S 0.696 0.250 0.424
S 0.548 0.003 0.552
S 0.356 0.496 0.296
Cl 0.258 0.256 0.171
Cl 0.156 0.001 0.069
Cl 0.307 0.251 0.956
Cl 0.012 0.744 0.174
Cl 0.905 0.503 0.068
Cl 0.057 0.752 0.955
Cl 0.753 0.256 0.171
Cl 0.657 0.998 0.069
Cl 0.807 0.251 0.956
Cl 0.508 0.744 0.174
Cl 0.405 0.503 0.068
Cl 0.556 0.752 0.955
Zn has 4 Se/S/Cl at 2.30–2.50 Å; Sb has 3 Se at 2.64–2.65 Å.
By those neighbours, the Zn polyhedra share corners with one another and form sheets; the Sb polyhedra share corners with one another and form chains. All the bonds between cations and anions together form sheets.

A calculation below may use another cell or other axes, or relax the structure again.

## Charges and bonding of Zn5SbSe4SCl3 in polymorph F1

Values are weighted means over 2 orderings of this polymorph, ordering F1-54 (P1) (54%) and ordering F1-1 (Pm) (41%), which together stand for 96% of its weight at 300 K. Each one's share includes the orderings that it stands for, which have no DFT of their own.

Bader's analysis divides space at the surfaces across which the electron density has no gradient, so that each nucleus has a basin. The basins were found in the density of all electrons, rebuilt from the projector-augmented waves, with the weights of Yu and Trinkle in critic2. The smooth valence density was then added up in them, since a grid can't resolve the cusps at the nuclei.

### Ordering F1-54 (P1)

The cell has 56 atoms, and these vectors in Å, which fix the axes x, y and z and all fractional coordinates: a₁ = (7.8699, 0.0000, 0.0140); a₂ = (3.9345, 7.7918, 0.0065); a₃ = (1.7823, -0.0084, 21.4944). The density is that of r²SCAN+rVV10 in VASP at 600 eV, on a 3×2×1 mesh of k-points, and is tabulated on a grid of 144×150×360 points.

```
       N       E                     dE             d eps       ncg     rms          rms(c)
DAV:   1    -0.648445797972E+03   -0.64845E+03   -0.12462E+01  3960   0.384E+01    0.387E+00
DAV:   2    -0.648148864945E+03    0.29693E+00   -0.35560E+00  3360   0.362E+01    0.174E+00
DAV:   3    -0.648282984926E+03   -0.13412E+00   -0.16503E+00  4064   0.156E+01    0.178E+00
DAV:   4    -0.648342004447E+03   -0.59020E-01   -0.70468E-01  4640   0.714E+00    0.166E+00
DAV:   5    -0.648342428661E+03   -0.42421E-03   -0.37393E-02  3712   0.260E+00    0.123E+00
DAV:   6    -0.648333225386E+03    0.92033E-02   -0.25004E-02  3872   0.398E+00    0.165E-01
DAV:   7    -0.648338199718E+03   -0.49743E-02   -0.56379E-02  4752   0.139E+00    0.176E-01
DAV:   8    -0.648339212791E+03   -0.10131E-02   -0.10905E-02  4688   0.854E-01    0.184E-01
DAV:   9    -0.648339282608E+03   -0.69817E-04   -0.11978E-03  4192   0.201E-01    0.187E-01
DAV:  10    -0.648339319614E+03   -0.37006E-04   -0.19249E-04  3240   0.129E-01    0.187E-01
DAV:  11    -0.648339219861E+03    0.99752E-04   -0.22131E-05  1904   0.199E-01    0.179E-01
DAV:  12    -0.648338806923E+03    0.41294E-03   -0.13651E-03  3696   0.116E+00    0.162E-01
DAV:  13    -0.648339155964E+03   -0.34904E-03   -0.37223E-03  3808   0.132E+00    0.231E-01
DAV:  14    -0.648339035733E+03    0.12023E-03   -0.20768E-03  3816   0.114E+00    0.138E-01
DAV:  15    -0.648341269673E+03   -0.22339E-02   -0.49271E-03  3256   0.201E+00    0.308E-01
DAV:  16    -0.648340671182E+03    0.59849E-03   -0.18304E-03  3296   0.958E-01    0.229E-01
DAV:  17    -0.648339953585E+03    0.71760E-03   -0.66136E-04  2712   0.871E-01    0.138E-01
DAV:  18    -0.648339726785E+03    0.22680E-03   -0.30382E-03  3632   0.146E+00    0.596E-02
DAV:  19    -0.648339938453E+03   -0.21167E-03   -0.17755E-03  3800   0.319E-01    0.810E-02
DAV:  20    -0.648339922641E+03    0.15812E-04   -0.24620E-04  2632   0.209E-01    0.755E-02
DAV:  21    -0.648339850955E+03    0.71686E-04   -0.13451E-04  2280   0.495E-01    0.609E-02
DAV:  22    -0.648339865877E+03   -0.14922E-04   -0.31653E-04  2424   0.645E-01    0.562E-02
DAV:  23    -0.648339924995E+03   -0.59118E-04   -0.71956E-04  2592   0.888E-01    0.598E-02
DAV:  24    -0.648339820309E+03    0.10469E-03   -0.26560E-04  2976   0.259E-01    0.503E-02
DAV:  25    -0.648339847633E+03   -0.27324E-04   -0.17599E-04  2944   0.766E-02    0.561E-02
DAV:  26    -0.648339855428E+03   -0.77951E-05   -0.11896E-05  1560   0.456E-02
   1 F= -.64833986E+03 E0= -.64833986E+03  d E =-.264677E-29
```

This is critic2's table, with the atoms in order of atomic number. Volumes are in bohr³, each of 0.14818 Å³. The last column has the valence electrons in each basin, and the columns cp, ncp and mult, which label the sites, aren't used. Nor are Pop and Lap, the sums of the whole density and its Laplacian, which the cusps spoil.

```
* Integrated atomic properties
# Integrable properties 1 to 4
# Id   cp   ncp   Name  Z   mult     Volume            Pop             Lap          electrons
  1    1    1      S    16  --   1.78871927E+02  1.66943959E+01  1.97556428E-01  6.93475120E+00
  2    2    2      S    16  --   1.78783536E+02  1.66685061E+01  1.35449470E-01  6.93430263E+00
  3    3    3      S    16  --   1.77016331E+02  1.68574707E+01  4.49120801E-02  6.92819572E+00
  4    4    4      S    16  --   1.77716368E+02  1.66370894E+01  8.79402584E-02  6.92482957E+00
  5    5    5      Cl   17  --   1.97353939E+02  1.72541172E+01  3.73656727E-02  7.60581447E+00
  6    6    6      Cl   17  --   1.98921118E+02  1.74794131E+01 -2.26162118E-02  7.58559007E+00
  7    7    7      Cl   17  --   1.98118371E+02  1.78439873E+01  2.95444807E-01  7.60596884E+00
  8    8    8      Cl   17  --   1.99476773E+02  1.74051582E+01  1.20048940E-01  7.60764485E+00
  9    9    9      Cl   17  --   1.96612593E+02  1.72418688E+01  5.83114350E-02  7.58558362E+00
  10   10   10     Cl   17  --   1.97372330E+02  1.82723595E+01  8.14639547E-01  7.60507558E+00
  11   11   11     Cl   17  --   1.97322817E+02  1.72440828E+01  6.62203414E-02  7.60565706E+00
  12   12   12     Cl   17  --   1.98988372E+02  1.73941884E+01 -1.81081831E-02  7.58528070E+00
  13   13   13     Cl   17  --   1.98137266E+02  1.78878198E+01  9.63267277E-02  7.60559383E+00
  14   14   14     Cl   17  --   1.99542949E+02  1.74817071E+01  1.47854096E-02  7.60787878E+00
  15   15   15     Cl   17  --   1.95851458E+02  1.73060905E+01 -6.45402292E-02  7.58505526E+00
  16   16   16     Cl   17  --   1.97357093E+02  1.84548355E+01 -4.11800330E-01  7.60519744E+00
  17   17   17     Zn   30  --   9.48648276E+01  2.86222959E+01 -1.68801279E-02  1.11605830E+01
  18   18   18     Zn   30  --   9.79807840E+01  2.88636277E+01  2.43369484E-01  1.11575480E+01
  19   19   19     Zn   30  --   9.20524284E+01  2.78174843E+01  1.17210706E-02  1.10079942E+01
  20   20   20     Zn   30  --   8.71008664E+01  2.83777602E+01 -2.16073964E-02  1.08215377E+01
  21   21   21     Zn   30  --   9.51846349E+01  3.01034909E+01 -2.25170045E-01  1.11199681E+01
  22   22   22     Zn   30  --   9.43146195E+01  2.79122021E+01  6.61842905E-04  1.11191684E+01
  23   23   23     Zn   30  --   9.87602358E+01  2.79497983E+01  1.06226239E-01  1.12014770E+01
  24   24   24     Zn   30  --   9.26748616E+01  2.85288001E+01 -5.84817552E-02  1.10086866E+01
  25   25   25     Zn   30  --   8.68989519E+01  2.75824899E+01 -2.20408052E-02  1.08217921E+01
  26   26   26     Zn   30  --   9.50685691E+01  2.81374703E+01  5.40634761E-02  1.11611513E+01
  27   27   27     Zn   30  --   9.48246169E+01  2.83274257E+01  2.07411702E-03  1.11604766E+01
  28   28   28     Zn   30  --   9.82164359E+01  2.82039779E+01 -5.50877814E-02  1.11642329E+01
  29   29   29     Zn   30  --   9.03985202E+01  2.87407791E+01  6.32977086E-03  1.09789267E+01
  30   30   30     Zn   30  --   8.71226333E+01  2.82451761E+01 -8.06565091E-02  1.08218122E+01
  31   31   31     Zn   30  --   9.34047807E+01  2.97912505E+01 -1.55414400E-01  1.10870471E+01
  32   32   32     Zn   30  --   9.43246115E+01  2.79373188E+01  1.38971734E-01  1.11193096E+01
  33   33   33     Zn   30  --   9.88196262E+01  2.80406421E+01 -7.74569927E-02  1.12016855E+01
  34   34   34     Zn   30  --   9.08526818E+01  2.85056642E+01 -6.96716706E-02  1.09792108E+01
  35   35   35     Zn   30  --   8.69276727E+01  2.75714128E+01  3.55013205E-02  1.08221376E+01
  36   36   36     Zn   30  --   9.62798789E+01  2.84833267E+01  6.12758224E-02  1.12023983E+01
  37   37   37     Se   34  --   2.12119703E+02  3.37165591E+01  9.87895570E-01  6.63194551E+00
  38   38   38     Se   34  --   2.05636824E+02  3.42503901E+01 -4.91768244E-01  6.74055299E+00
  39   39   39     Se   34  --   2.00830176E+02  3.65069731E+01  8.14028790E-02  6.80078041E+00
  40   40   40     Se   34  --   2.00408837E+02  3.54293504E+01 -2.07990969E-01  6.80624922E+00
  41   41   41     Se   34  --   2.13214963E+02  3.37758108E+01  3.05988602E+00  6.63289174E+00
  42   42   42     Se   34  --   2.06799951E+02  3.34013548E+01  2.11889709E+00  6.74579008E+00
  43   43   43     Se   34  --   2.01183062E+02  3.36106533E+01 -7.58508384E-02  6.80447898E+00
  44   44   44     Se   34  --   2.00376425E+02  3.34810548E+01 -1.29490787E-01  6.81478967E+00
  45   45   45     Se   34  --   1.98801652E+02  3.93983121E+01 -9.54959319E-02  6.80536915E+00
  46   46   46     Se   34  --   2.11903375E+02  3.39967898E+01 -1.08635690E+00  6.62831889E+00
  47   47   47     Se   34  --   2.05629268E+02  3.42102265E+01  3.76868095E-01  6.74394385E+00
  48   48   48     Se   34  --   2.00928765E+02  3.39949127E+01 -4.66150941E-02  6.80169488E+00
  49   49   49     Se   34  --   2.13149859E+02  3.50718122E+01 -3.00351581E+00  6.63272020E+00
  50   50   50     Se   34  --   2.06774760E+02  3.38664782E+01 -2.02933176E+00  6.74202357E+00
  51   51   51     Se   34  --   2.00384847E+02  3.34496337E+01  5.35295219E-03  6.81504993E+00
  52   52   52     Se   34  --   1.98861580E+02  3.44568244E+01 -2.76201950E-02  6.80586949E+00
  53   53   53     Sb   51  --   1.64922074E+02  4.85919622E+01 -1.26380811E+00  1.40040669E+01
  54   54   54     Sb   51  --   1.66422189E+02  4.83573049E+01  7.05694765E-01  1.40048763E+01
  55   55   55     Sb   51  --   1.65938938E+02  4.85553378E+01  8.07114101E-01  1.40036175E+01
  56   56   56     Sb   51  --   1.65525477E+02  4.91144879E+01 -1.01493039E+00  1.40054108E+01
------------------------------------------------------------------------------------------------
  Sum                            8.89332820E+03  1.59310171E+03 -3.30659944E-11  5.04000003E+02
```

critic2 took 31.2 s, reading the grids included, with 16 threads (AMD EPYC).

The basins hold 504.000 of the cell's 504 valence electrons, and fill 1317.86 of its 1317.86 Å³. An atom's charge is the valence count that the calculation gives it, less the electrons N in its basin. Its radius is that of a sphere of the basin's volume.

| Site | Atoms | Fractional position | Valence | N | Charge (e) | Volume (Å³) | Radius (Å) |
| --- | --- | --- | --- | --- | --- | --- | --- |
| Zn1 | 1 | 0.335 0.009 0.360 | 12 | 11.161 | +0.839 | 14.06 | 1.50 |
| Zn2 | 1 | 0.298 0.002 0.617 | 12 | 11.158 | +0.842 | 14.52 | 1.51 |
| Zn3 | 1 | 0.996 0.249 0.227 | 12 | 11.008 | +0.992 | 13.64 | 1.48 |
| Zn4 | 1 | 0.418 0.002 0.013 | 12 | 10.822 | +1.178 | 12.91 | 1.46 |
| Zn5 | 1 | 0.933 0.252 0.483 | 12 | 11.120 | +0.880 | 14.10 | 1.50 |
| Zn6 | 1 | 0.101 0.491 0.360 | 12 | 11.119 | +0.881 | 13.98 | 1.49 |
| Zn7 | 1 | 0.040 0.498 0.621 | 12 | 11.201 | +0.799 | 14.63 | 1.52 |
| Zn8 | 1 | 0.744 0.749 0.231 | 12 | 11.009 | +0.991 | 13.73 | 1.49 |
| Zn9 | 1 | 0.168 0.502 0.013 | 12 | 10.822 | +1.178 | 12.88 | 1.45 |
| Zn10 | 1 | 0.680 0.757 0.491 | 12 | 11.161 | +0.839 | 14.09 | 1.50 |
| Zn11 | 1 | 0.835 0.009 0.360 | 12 | 11.161 | +0.839 | 14.05 | 1.50 |
| Zn12 | 1 | 0.780 0.002 0.617 | 12 | 11.164 | +0.836 | 14.55 | 1.51 |
| Zn13 | 1 | 0.490 0.260 0.230 | 12 | 10.979 | +1.021 | 13.40 | 1.47 |
| Zn14 | 1 | 0.919 0.002 0.013 | 12 | 10.822 | +1.178 | 12.91 | 1.46 |
| Zn15 | 1 | 0.438 0.242 0.486 | 12 | 11.087 | +0.913 | 13.84 | 1.49 |
| Zn16 | 1 | 0.587 0.491 0.360 | 12 | 11.119 | +0.881 | 13.98 | 1.49 |
| Zn17 | 1 | 0.539 0.499 0.621 | 12 | 11.202 | +0.798 | 14.64 | 1.52 |
| Zn18 | 1 | 0.249 0.738 0.234 | 12 | 10.979 | +1.021 | 13.46 | 1.48 |
| Zn19 | 1 | 0.668 0.502 0.013 | 12 | 10.822 | +1.178 | 12.88 | 1.45 |
| Zn20 | 1 | 0.184 0.750 0.489 | 12 | 11.202 | +0.798 | 14.27 | 1.50 |
| Sb1 | 1 | 0.251 0.250 0.787 | 15 | 14.004 | +0.996 | 24.44 | 1.80 |
| Sb2 | 1 | 0.000 0.752 0.785 | 15 | 14.005 | +0.995 | 24.66 | 1.81 |
| Sb3 | 1 | 0.751 0.250 0.786 | 15 | 14.004 | +0.996 | 24.59 | 1.80 |
| Sb4 | 1 | 0.501 0.751 0.785 | 15 | 14.005 | +0.995 | 24.53 | 1.80 |
| Se1 | 1 | 0.185 0.000 0.838 | 6 | 6.632 | -0.632 | 31.43 | 1.96 |
| Se2 | 1 | 0.094 0.247 0.684 | 6 | 6.741 | -0.741 | 30.47 | 1.94 |
| Se3 | 1 | 0.104 0.001 0.294 | 6 | 6.801 | -0.801 | 29.76 | 1.92 |
| Se4 | 1 | 0.047 0.005 0.553 | 6 | 6.806 | -0.806 | 29.70 | 1.92 |
| Se5 | 1 | 0.934 0.502 0.837 | 6 | 6.633 | -0.633 | 31.60 | 1.96 |
| Se6 | 1 | 0.838 0.752 0.682 | 6 | 6.746 | -0.746 | 30.64 | 1.94 |
| Se7 | 1 | 0.857 0.495 0.295 | 6 | 6.804 | -0.804 | 29.81 | 1.92 |
| Se8 | 1 | 0.949 0.750 0.423 | 6 | 6.815 | -0.815 | 29.69 | 1.92 |
| Se9 | 1 | 0.800 0.499 0.553 | 6 | 6.805 | -0.805 | 29.46 | 1.92 |
| Se10 | 1 | 0.687 0.000 0.838 | 6 | 6.628 | -0.628 | 31.40 | 1.96 |
| Se11 | 1 | 0.588 0.249 0.684 | 6 | 6.744 | -0.744 | 30.47 | 1.94 |
| Se12 | 1 | 0.602 0.006 0.294 | 6 | 6.802 | -0.802 | 29.77 | 1.92 |
| Se13 | 1 | 0.435 0.501 0.837 | 6 | 6.633 | -0.633 | 31.59 | 1.96 |
| Se14 | 1 | 0.341 0.754 0.682 | 6 | 6.742 | -0.742 | 30.64 | 1.94 |
| Se15 | 1 | 0.450 0.750 0.423 | 6 | 6.815 | -0.815 | 29.69 | 1.92 |
| Se16 | 1 | 0.303 0.494 0.553 | 6 | 6.806 | -0.806 | 29.47 | 1.92 |
| S1 | 1 | 0.201 0.250 0.424 | 6 | 6.935 | -0.935 | 26.51 | 1.85 |
| S2 | 1 | 0.696 0.250 0.424 | 6 | 6.934 | -0.934 | 26.49 | 1.85 |
| S3 | 1 | 0.548 0.003 0.552 | 6 | 6.928 | -0.928 | 26.23 | 1.84 |
| S4 | 1 | 0.356 0.496 0.296 | 6 | 6.925 | -0.925 | 26.33 | 1.85 |
| Cl1 | 1 | 0.258 0.256 0.171 | 7 | 7.606 | -0.606 | 29.24 | 1.91 |
| Cl2 | 1 | 0.156 0.001 0.069 | 7 | 7.586 | -0.586 | 29.48 | 1.92 |
| Cl3 | 1 | 0.307 0.251 0.956 | 7 | 7.606 | -0.606 | 29.36 | 1.91 |
| Cl4 | 1 | 0.012 0.744 0.174 | 7 | 7.608 | -0.608 | 29.56 | 1.92 |
| Cl5 | 1 | 0.905 0.503 0.068 | 7 | 7.586 | -0.586 | 29.14 | 1.91 |
| Cl6 | 1 | 0.057 0.752 0.955 | 7 | 7.605 | -0.605 | 29.25 | 1.91 |
| Cl7 | 1 | 0.753 0.256 0.171 | 7 | 7.606 | -0.606 | 29.24 | 1.91 |
| Cl8 | 1 | 0.657 0.998 0.069 | 7 | 7.585 | -0.585 | 29.49 | 1.92 |
| Cl9 | 1 | 0.807 0.251 0.956 | 7 | 7.606 | -0.606 | 29.36 | 1.91 |
| Cl10 | 1 | 0.508 0.744 0.174 | 7 | 7.608 | -0.608 | 29.57 | 1.92 |
| Cl11 | 1 | 0.405 0.503 0.068 | 7 | 7.585 | -0.585 | 29.02 | 1.91 |
| Cl12 | 1 | 0.556 0.752 0.955 | 7 | 7.605 | -0.605 | 29.25 | 1.91 |

For an error bar the charges were found again in r²SCAN with lighter settings: 500 eV, a 2×2×1 mesh, a grid of 120×120×300 points and no rVV10.

```
* Integrated atomic properties
# Integrable properties 1 to 4
# Id   cp   ncp   Name  Z   mult     Volume            Pop             Lap          electrons
  1    1    1      S    16  --   1.78893125E+02  1.75977090E+01 -5.32099762E-01  6.93565508E+00
  2    2    2      S    16  --   1.78809147E+02  1.69678300E+01  5.23893797E-01  6.93522205E+00
  3    3    3      S    16  --   1.77025153E+02  1.66973365E+01 -8.22763066E-02  6.92895296E+00
  4    4    4      S    16  --   1.77726822E+02  1.66969882E+01 -9.75453144E-02  6.92554684E+00
  5    5    5      Cl   17  --   1.97485713E+02  1.76054361E+01  6.30078236E-01  7.60653463E+00
  6    6    6      Cl   17  --   1.99019518E+02  1.74350575E+01  2.30302096E-01  7.58593059E+00
  7    7    7      Cl   17  --   1.98071680E+02  1.77882690E+01  1.35024805E+00  7.60489861E+00
  8    8    8      Cl   17  --   1.99605990E+02  1.72674221E+01  1.89022357E-01  7.60833753E+00
  9    9    9      Cl   17  --   1.96720642E+02  1.72619383E+01 -1.24424039E-01  7.58602486E+00
  10   10   10     Cl   17  --   1.97339846E+02  1.72460253E+01 -1.61966134E-01  7.60419848E+00
  11   11   11     Cl   17  --   1.97448101E+02  1.75468344E+01  3.67192411E-01  7.60631184E+00
  12   12   12     Cl   17  --   1.99086463E+02  1.72972765E+01  3.00968519E-01  7.58560585E+00
  13   13   13     Cl   17  --   1.98097274E+02  1.77269844E+01  8.61985393E-01  7.60506999E+00
  14   14   14     Cl   17  --   1.99673538E+02  1.75749398E+01  1.71026514E-01  7.60855922E+00
  15   15   15     Cl   17  --   1.95952038E+02  1.74147591E+01 -2.87660548E-02  7.58547634E+00
  16   16   16     Cl   17  --   1.97324541E+02  1.72158462E+01  3.77209429E-01  7.60452383E+00
  17   17   17     Zn   30  --   9.47832394E+01  3.32415971E+01 -9.97098181E-02  1.11580299E+01
  18   18   18     Zn   30  --   9.79086789E+01  2.95777609E+01  1.57263651E-01  1.11556105E+01
  19   19   19     Zn   30  --   9.19899445E+01  2.86450035E+01 -2.37804168E-01  1.10069032E+01
  20   20   20     Zn   30  --   8.70316752E+01  2.94686734E+01 -3.15737219E-01  1.08217134E+01
  21   21   21     Zn   30  --   9.52185246E+01  3.08518884E+01 -7.01179713E-01  1.11189343E+01
  22   22   22     Zn   30  --   9.42811670E+01  3.73123209E+01  1.24974689E+00  1.11175191E+01
  23   23   23     Zn   30  --   9.86215250E+01  2.81809962E+01 -1.75183955E-01  1.11987849E+01
  24   24   24     Zn   30  --   9.25683087E+01  2.84431654E+01 -2.53054966E-01  1.10077685E+01
  25   25   25     Zn   30  --   8.68377581E+01  2.79245895E+01 -1.05448215E-02  1.08221973E+01
  26   26   26     Zn   30  --   9.49808428E+01  2.82136637E+01  1.68349898E+00  1.11583754E+01
  27   27   27     Zn   30  --   9.47464389E+01  3.11271003E+01  2.95937922E-01  1.11579444E+01
  28   28   28     Zn   30  --   9.81105080E+01  2.89155672E+01  1.80448390E-01  1.11619775E+01
  29   29   29     Zn   30  --   9.03839908E+01  3.12984204E+01 -7.31406201E-01  1.09785822E+01
  30   30   30     Zn   30  --   8.70237358E+01  2.92990257E+01 -1.98066114E-01  1.08213548E+01
  31   31   31     Zn   30  --   9.34340175E+01  2.89412710E+01  2.89863340E-01  1.10859880E+01
  32   32   32     Zn   30  --   9.42836564E+01  2.88998283E+01 -1.81074251E-02  1.11175825E+01
  33   33   33     Zn   30  --   9.86602686E+01  2.87194893E+01 -1.57549559E-01  1.11987712E+01
  34   34   34     Zn   30  --   9.07738427E+01  2.78497705E+01 -7.55371878E-01  1.09787277E+01
  35   35   35     Zn   30  --   8.68496890E+01  2.78363756E+01  1.80289539E-01  1.08213257E+01
  36   36   36     Zn   30  --   9.61682655E+01  3.50132622E+01  5.89444450E-01  1.11994069E+01
  37   37   37     Se   34  --   2.12073066E+02  3.35582088E+01 -1.18298999E+00  6.63266260E+00
  38   38   38     Se   34  --   2.05645114E+02  3.41329492E+01 -4.08688395E+00  6.74046076E+00
  39   39   39     Se   34  --   2.00859150E+02  3.41109560E+01  2.57139566E-01  6.80345744E+00
  40   40   40     Se   34  --   2.00477162E+02  3.34925847E+01 -2.26349254E-01  6.80880494E+00
  41   41   41     Se   34  --   2.13156982E+02  3.45130679E+01 -8.17231180E-02  6.63352138E+00
  42   42   42     Se   34  --   2.06811415E+02  3.34492708E+01  3.35838615E-01  6.74582060E+00
  43   43   43     Se   34  --   2.01250294E+02  3.34218206E+01 -1.14595067E+00  6.80708323E+00
  44   44   44     Se   34  --   2.00456254E+02  4.93977475E+01 -1.45565246E+00  6.81793603E+00
  45   45   45     Se   34  --   1.98872400E+02  4.83873317E+01  4.21652884E-01  6.80801435E+00
  46   46   46     Se   34  --   2.11850829E+02  3.33279674E+01 -8.97530067E-01  6.62896834E+00
  47   47   47     Se   34  --   2.05661420E+02  3.37343561E+01  3.50633975E+00  6.74413778E+00
  48   48   48     Se   34  --   2.00967476E+02  3.52608420E+01  2.47460179E-01  6.80440715E+00
  49   49   49     Se   34  --   2.13090445E+02  3.59879492E+01 -2.41048901E-01  6.63333659E+00
  50   50   50     Se   34  --   2.06767103E+02  3.32142090E+01 -3.60699409E-01  6.74184627E+00
  51   51   51     Se   34  --   2.00468188E+02  7.62744785E+01  4.83843286E-02  6.81825093E+00
  52   52   52     Se   34  --   1.98954686E+02  3.37606217E+01 -1.95341584E-01  6.80878252E+00
  53   53   53     Sb   51  --   1.64973019E+02  6.55342770E+01  1.17906127E+01  1.40040819E+01
  54   54   54     Sb   51  --   1.66478546E+02  4.81170988E+01  1.23090770E-01  1.40048673E+01
  55   55   55     Sb   51  --   1.65989452E+02  5.11142877E+01 -1.18100178E+01  1.40036713E+01
  56   56   56     Sb   51  --   1.65589532E+02  4.83621636E+01  6.04188451E-03  1.40055426E+01
------------------------------------------------------------------------------------------------
  Sum                            8.89332820E+03  1.70625261E+03 -1.89397473E-11  5.04000000E+02
```

critic2 took 16.8 s, reading the grids included, with 16 threads (AMD EPYC).

Then they were found with those settings in the hybrid HSE06.

```
       N       E                     dE             d eps       ncg     rms          rms(c)
DAV:   1    -0.215987175575E+03   -0.21599E+03   -0.71147E+00  4544   0.452E+01    0.263E+00
DAV:   2    -0.216260213772E+03   -0.27304E+00   -0.27865E+00  4608   0.732E+00    0.247E+00
DAV:   3    -0.216248759567E+03    0.11454E-01   -0.17136E-01  3912   0.455E+00    0.198E+00
DAV:   4    -0.216246105167E+03    0.26544E-02   -0.53406E-02  3336   0.173E+00    0.149E+00
DAV:   5    -0.216246488180E+03   -0.38301E-03   -0.23633E-02  3952   0.806E-01    0.111E+00
DAV:   6    -0.216246244221E+03    0.24396E-03   -0.16277E-03  1616   0.470E-01    0.842E-01
DAV:   7    -0.216246006909E+03    0.23731E-03   -0.93437E-04  1536   0.401E-01    0.638E-01
DAV:   8    -0.216245908760E+03    0.98149E-04   -0.88466E-04  1536   0.377E-01    0.485E-01
DAV:   9    -0.216245897306E+03    0.11455E-04   -0.87711E-04  1440   0.386E-01    0.370E-01
DAV:  10    -0.216245935519E+03   -0.38214E-04   -0.87612E-04  1392   0.372E-01    0.283E-01
DAV:  11    -0.216245997611E+03   -0.62092E-04   -0.84152E-04  1392   0.380E-01    0.217E-01
DAV:  12    -0.216246068936E+03   -0.71325E-04   -0.79610E-04  1368   0.358E-01    0.168E-01
DAV:  13    -0.216246139722E+03   -0.70785E-04   -0.72799E-04  1368   0.358E-01    0.130E-01
DAV:  14    -0.216246206318E+03   -0.66596E-04   -0.66147E-04  1296   0.330E-01
   1 F= -.21624621E+03 E0= -.21624621E+03  d E =-.453831E-23
```

```
* Integrated atomic properties
# Integrable properties 1 to 4
# Id   cp   ncp   Name  Z   mult     Volume            Pop             Lap          electrons
  1    1    1      S    16  --   1.79639760E+02  1.76096535E+01 -5.61078775E-01  6.94781435E+00
  2    2    2      S    16  --   1.79552343E+02  1.69797226E+01  5.21825028E-01  6.94729867E+00
  3    3    3      S    16  --   1.77772340E+02  1.67099813E+01 -6.80204737E-02  6.94166580E+00
  4    4    4      S    16  --   1.78478442E+02  1.67078195E+01 -2.10122398E-01  6.93704726E+00
  5    5    5      Cl   17  --   1.97941731E+02  1.76111697E+01  6.05848599E-01  7.61278092E+00
  6    6    6      Cl   17  --   1.99484077E+02  1.74397895E+01  2.10646031E-01  7.59122086E+00
  7    7    7      Cl   17  --   1.98394600E+02  1.77938795E+01  1.82775295E+00  7.61102156E+00
  8    8    8      Cl   17  --   2.00071427E+02  1.72733829E+01  1.73652215E-01  7.61475133E+00
  9    9    9      Cl   17  --   1.97180777E+02  1.72667522E+01 -1.20863362E-01  7.59114495E+00
  10   10   10     Cl   17  --   1.97654537E+02  1.72517153E+01 -2.34911527E-01  7.61018955E+00
  11   11   11     Cl   17  --   1.97906190E+02  1.75526278E+01  3.63707981E-01  7.61258642E+00
  12   12   12     Cl   17  --   1.99549407E+02  1.73020079E+01  2.63811339E-01  7.59089148E+00
  13   13   13     Cl   17  --   1.98418571E+02  1.77328745E+01  8.55917034E-01  7.61083502E+00
  14   14   14     Cl   17  --   2.00141665E+02  1.75809399E+01  1.42286384E-01  7.61501329E+00
  15   15   15     Cl   17  --   1.96406690E+02  1.74195490E+01 -6.87822181E-03  7.59056608E+00
  16   16   16     Cl   17  --   1.97641270E+02  1.72215980E+01  3.29202548E-01  7.61033140E+00
  17   17   17     Zn   30  --   9.38099312E+01  3.32279873E+01 -6.89022715E-02  1.11448980E+01
  18   18   18     Zn   30  --   9.66945199E+01  2.95617878E+01  1.73854629E-01  1.11396294E+01
  19   19   19     Zn   30  --   9.09843533E+01  2.86318336E+01 -2.16408302E-01  1.09937875E+01
  20   20   20     Zn   30  --   8.60080155E+01  2.94588299E+01 -3.05484676E-01  1.08101717E+01
  21   21   21     Zn   30  --   9.41705587E+01  3.08375920E+01 -7.01551554E-01  1.11046880E+01
  22   22   22     Zn   30  --   9.32987861E+01  3.72987425E+01  1.22046649E+00  1.11042052E+01
  23   23   23     Zn   30  --   9.74329082E+01  2.81653556E+01 -2.73367164E-01  1.11833167E+01
  24   24   24     Zn   30  --   9.15264083E+01  2.84295226E+01 -8.44444043E-02  1.09943105E+01
  25   25   25     Zn   30  --   8.58117572E+01  2.79146652E+01  2.42407996E-03  1.08105928E+01
  26   26   26     Zn   30  --   9.40015628E+01  2.82004409E+01  1.58584799E+00  1.11453491E+01
  27   27   27     Zn   30  --   9.37817163E+01  3.11134767E+01  2.44721606E-01  1.11448661E+01
  28   28   28     Zn   30  --   9.69219804E+01  2.88997171E+01  1.62335247E-01  1.11464200E+01
  29   29   29     Zn   30  --   8.93915863E+01  3.12864136E+01 -7.58650350E-01  1.09661953E+01
  30   30   30     Zn   30  --   8.60077751E+01  2.92887551E+01 -2.08222496E-01  1.08100907E+01
  31   31   31     Zn   30  --   9.24623734E+01  2.89279445E+01  2.96008306E-01  1.10729062E+01
  32   32   32     Zn   30  --   9.33129858E+01  2.88864787E+01 -1.18433199E-02  1.11043309E+01
  33   33   33     Zn   30  --   9.74731094E+01  2.87038335E+01 -1.32366202E-01  1.11833357E+01
  34   34   34     Zn   30  --   8.97718818E+01  2.78375228E+01 -4.21847178E-01  1.09659239E+01
  35   35   35     Zn   30  --   8.58180066E+01  2.78257121E+01  1.92979426E-01  1.08105826E+01
  36   36   36     Zn   30  --   9.51709080E+01  3.49992262E+01  6.81970281E-01  1.11859478E+01
  37   37   37     Se   34  --   2.13131045E+02  3.35794053E+01 -1.17193812E+00  6.65347888E+00
  38   38   38     Se   34  --   2.06795912E+02  3.41526750E+01 -4.17867125E+00  6.75977483E+00
  39   39   39     Se   34  --   2.02039279E+02  3.41252518E+01  9.99832171E-02  6.81773375E+00
  40   40   40     Se   34  --   2.01687270E+02  3.35088330E+01 -2.06776179E-01  6.82473490E+00
  41   41   41     Se   34  --   2.14224967E+02  3.45341884E+01  5.84157808E-02  6.65431942E+00
  42   42   42     Se   34  --   2.07994414E+02  3.34691711E+01  2.69485723E-01  6.76525995E+00
  43   43   43     Se   34  --   2.02447694E+02  3.34362200E+01 -1.11617627E+00  6.82144089E+00
  44   44   44     Se   34  --   2.01579095E+02  4.94121070E+01 -1.54715342E+00  6.83218181E+00
  45   45   45     Se   34  --   2.00026601E+02  4.84029167E+01  4.07299552E-01  6.82341596E+00
  46   46   46     Se   34  --   2.12895971E+02  3.33488666E+01 -4.70681396E-01  6.64951211E+00
  47   47   47     Se   34  --   2.06832445E+02  3.37541462E+01  3.46008950E+00  6.76344697E+00
  48   48   48     Se   34  --   2.02145579E+02  3.52750118E+01  2.33828833E-01  6.81852115E+00
  49   49   49     Se   34  --   2.14159686E+02  3.60091523E+01  2.12466701E-01  6.65418541E+00
  50   50   50     Se   34  --   2.07924953E+02  3.32339959E+01 -6.98797601E-01  6.76124858E+00
  51   51   51     Se   34  --   2.01586990E+02  7.62885034E+01  1.01927626E-02  6.83249479E+00
  52   52   52     Se   34  --   2.00106830E+02  3.37762868E+01 -1.39585009E-01  6.82395516E+00
  53   53   53     Sb   51  --   1.63642866E+02  6.55011643E+01  9.87481981E+00  1.39715173E+01
  54   54   54     Sb   51  --   1.65127153E+02  4.80838841E+01  2.05945882E-01  1.39721943E+01
  55   55   55     Sb   51  --   1.64649235E+02  5.10810788E+01 -1.08031601E+01  1.39709674E+01
  56   56   56     Sb   51  --   1.64245266E+02  4.83289735E+01  3.01160866E-02  1.39729096E+01
------------------------------------------------------------------------------------------------
  Sum                            8.89332820E+03  1.70625113E+03 -4.04987467E-11  5.04000000E+02
```

The error bar is the root of the sum of the squares of the two changes in each element's mean. It covers the settings and the choice between these two functionals, and not the choice of how to divide space.

| Element | First run (e) | Lighter settings (e) | HSE06 (e) | ± |
| --- | --- | --- | --- | --- |
| Zn | +0.944 | +0.946 | +0.959 | 0.013 |
| Sb | +0.996 | +0.995 | +1.028 | 0.033 |
| Se | -0.747 | -0.749 | -0.766 | 0.017 |
| S | -0.931 | -0.931 | -0.943 | 0.012 |
| Cl | -0.599 | -0.599 | -0.605 | 0.006 |

Hirshfeld's rule divides space otherwise. It shares the density at each point among the atoms in proportion to their free, neutral densities, and usually gives smaller charges. Here it was applied to the smooth valence density of the first run.

```
* Integrated atomic properties
# Integrable properties 1 to 4
# Id   cp   ncp   Name  Z   mult     Volume            Pop             Lap          electrons
  1    1    1      S    16  --   1.37895686E+02  1.59870156E+01 -2.17947055E-01  6.22951924E+00
  2    2    2      S    16  --   1.37848104E+02  1.59612614E+01 -2.15107566E-01  6.22921895E+00
  3    3    3      S    16  --   1.37112396E+02  1.61540328E+01 -2.10132216E-01  6.22681230E+00
  4    4    4      S    16  --   1.37668015E+02  1.59335166E+01 -1.61870882E-01  6.22358877E+00
  5    5    5      Cl   17  --   1.64803211E+02  1.68339546E+01 -6.03297846E-01  7.18605196E+00
  6    6    6      Cl   17  --   1.67195696E+02  1.70640769E+01 -5.47654973E-01  7.17063589E+00
  7    7    7      Cl   17  --   1.63087598E+02  1.74004741E+01 -6.63965393E-01  7.16283635E+00
  8    8    8      Cl   17  --   1.66484883E+02  1.69857677E+01 -6.07646022E-01  7.18862368E+00
  9    9    9      Cl   17  --   1.65300048E+02  1.68265313E+01 -5.45228554E-01  7.17063598E+00
  10   10   10     Cl   17  --   1.62715573E+02  1.78299495E+01 -6.59043891E-01  7.16305005E+00
  11   11   11     Cl   17  --   1.64781735E+02  1.68238609E+01 -6.02665209E-01  7.18582906E+00
  12   12   12     Cl   17  --   1.67307743E+02  1.69793080E+01 -5.45316938E-01  7.17078637E+00
  13   13   13     Cl   17  --   1.63157908E+02  1.74448431E+01 -6.62113179E-01  7.16300421E+00
  14   14   14     Cl   17  --   1.66526129E+02  1.70623707E+01 -6.07340976E-01  7.18891059E+00
  15   15   15     Cl   17  --   1.64832997E+02  1.68917126E+01 -5.40946762E-01  7.17107476E+00
  16   16   16     Cl   17  --   1.62666720E+02  1.80121293E+01 -6.60322714E-01  7.16286714E+00
  17   17   17     Zn   30  --   1.31718079E+02  2.92526157E+01  1.28447465E-01  1.17722411E+01
  18   18   18     Zn   30  --   1.35251136E+02  2.94867558E+01  1.43336800E-01  1.17630375E+01
  19   19   19     Zn   30  --   1.41564084E+02  2.85336326E+01  6.10145869E-01  1.17111572E+01
  20   20   20     Zn   30  --   1.50667104E+02  2.92043235E+01  1.07656133E+00  1.16471240E+01
  21   21   21     Zn   30  --   1.34116136E+02  3.07552814E+01  1.84944447E-01  1.17586894E+01
  22   22   22     Zn   30  --   1.33069766E+02  2.85669159E+01  1.74263310E-01  1.17609424E+01
  23   23   23     Zn   30  --   1.34421202E+02  2.85470643E+01  1.13025001E-01  1.17747432E+01
  24   24   24     Zn   30  --   1.42197225E+02  2.92422538E+01  5.99392846E-01  1.17091826E+01
  25   25   25     Zn   30  --   1.50149465E+02  2.84098542E+01  1.07740961E+00  1.16481512E+01
  26   26   26     Zn   30  --   1.32038886E+02  2.87672752E+01  1.36627571E-01  1.17722647E+01
  27   27   27     Zn   30  --   1.31701455E+02  2.89578991E+01  1.30708762E-01  1.17722638E+01
  28   28   28     Zn   30  --   1.35734868E+02  2.88247069E+01  1.51102436E-01  1.17664297E+01
  29   29   29     Zn   30  --   1.40594170E+02  2.94802942E+01  6.03019628E-01  1.17109200E+01
  30   30   30     Zn   30  --   1.50643411E+02  2.90714473E+01  1.07706941E+00  1.16471201E+01
  31   31   31     Zn   30  --   1.33708166E+02  3.04691771E+01  1.94608777E-01  1.17571336E+01
  32   32   32     Zn   30  --   1.33057172E+02  2.85919643E+01  1.73614401E-01  1.17609970E+01
  33   33   33     Zn   30  --   1.34435025E+02  2.86376479E+01  1.16467602E-01  1.17747048E+01
  34   34   34     Zn   30  --   1.41046378E+02  2.92433196E+01  6.09575495E-01  1.17093954E+01
  35   35   35     Zn   30  --   1.50149314E+02  2.83984452E+01  1.07691903E+00  1.16481906E+01
  36   36   36     Zn   30  --   1.31570026E+02  2.90862856E+01  9.60101788E-02  1.17807611E+01
  37   37   37     Se   34  --   1.86879985E+02  3.32591865E+01 -5.52439742E-01  6.19040698E+00
  38   38   38     Se   34  --   1.72269363E+02  3.37053779E+01 -3.83947024E-01  6.21595852E+00
  39   39   39     Se   34  --   1.65826490E+02  3.59113302E+01 -7.51053178E-02  6.22995447E+00
  40   40   40     Se   34  --   1.64927607E+02  3.48324190E+01 -1.28423364E-01  6.23272307E+00
  41   41   41     Se   34  --   1.87479254E+02  3.33168936E+01 -5.59045916E-01  6.18983456E+00
  42   42   42     Se   34  --   1.72689921E+02  3.28534974E+01 -3.88666632E-01  6.21825044E+00
  43   43   43     Se   34  --   1.65849789E+02  3.30140006E+01 -6.74949014E-02  6.23217638E+00
  44   44   44     Se   34  --   1.64354894E+02  3.28786062E+01 -1.08968328E-01  6.23649806E+00
  45   45   45     Se   34  --   1.63872760E+02  3.88020830E+01 -1.51883422E-01  6.23301252E+00
  46   46   46     Se   34  --   1.86842902E+02  3.35398395E+01 -5.52785949E-01  6.18730835E+00
  47   47   47     Se   34  --   1.71917926E+02  3.36624723E+01 -3.89935994E-01  6.21675538E+00
  48   48   48     Se   34  --   1.65899709E+02  3.33992568E+01 -5.15731299E-02  6.23084015E+00
  49   49   49     Se   34  --   1.87443056E+02  3.46130205E+01 -5.66239883E-01  6.18978302E+00
  50   50   50     Se   34  --   1.73056095E+02  3.33214164E+01 -3.86698169E-01  6.21712966E+00
  51   51   51     Se   34  --   1.64345819E+02  3.28469888E+01 -1.08825864E-01  6.23653645E+00
  52   52   52     Se   34  --   1.63892425E+02  3.38604921E+01 -1.10487220E-01  6.23347406E+00
  53   53   53     Sb   51  --   2.08947414E+02  4.93308033E+01  1.04318280E+00  1.47190083E+01
  54   54   54     Sb   51  --   2.10287203E+02  4.90924610E+01  1.03388649E+00  1.47162852E+01
  55   55   55     Sb   51  --   2.09947657E+02  4.92922189E+01  1.04225613E+00  1.47166582E+01
  56   56   56     Sb   51  --   2.09380424E+02  4.98513833E+01  1.04054564E+00  1.47185149E+01
------------------------------------------------------------------------------------------------
  Sum                            8.89332820E+03  1.59310171E+03  1.59420632E-09  5.04000003E+02
```

critic2 took 29.4 s, reading the grids included, with 16 threads (AMD EPYC).

| Element | Valence | Mean N | Hirshfeld charge (e) | Bader charge (e) |
| --- | --- | --- | --- | --- |
| Zn | 12 | 11.732 | +0.268 | +0.944 |
| Sb | 15 | 14.718 | +0.282 | +0.996 |
| Se | 6 | 6.218 | -0.218 | -0.747 |
| S | 6 | 6.227 | -0.227 | -0.931 |
| Cl | 7 | 7.174 | -0.174 | -0.599 |

The nominal charges are oxidation states that were assumed with the composition, and not calculated, so they need not be this structure's. Against them the mean Bader charges are Zn +0.94 for +2 (47%), Sb +1.00 for +3 (33%), Se -0.75 for -2 (37%), S -0.93 for -2 (47%) and Cl -0.60 for -1 (60%).

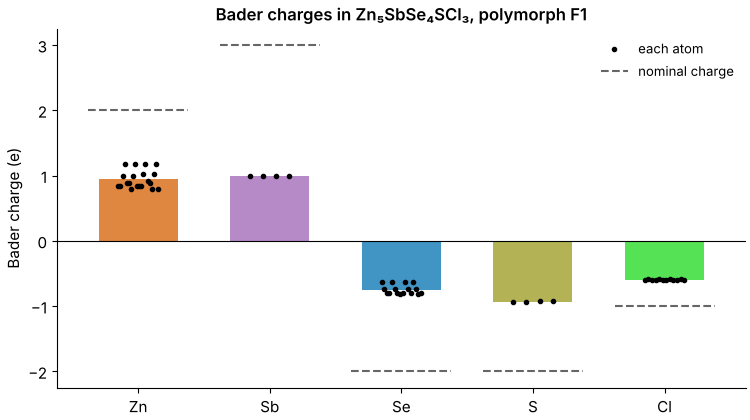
Ordering F1-54 (P1). The Bader charge of each atom (dots) and each element's mean (bars), with the assumed nominal charges (dashed).

Neighbours are pairs with no third atom in the sphere that they span, and within 1.2 times either atom's nearest distance, with each distance scaled by the two covalent radii. A contact with under a fifth of the density of the densest one between the same elements is left out, as is one whose line dips twice. Along each pair's straight line the density of all electrons was interpolated, and its least value found. That lies close to the bond critical point of an unbent bond. It is low where closed shells touch, and higher where electrons are shared. Its place divides the distance into two radii.

| Pair | Distance (Å) | In the cell | Least density (e/Å³) | First radius (Å) | Second radius (Å) |
| --- | --- | --- | --- | --- | --- |
| Zn18–S4 | 2.312 | 1 | 0.504 | 1.04 | 1.27 |
| Zn13–S4 | 2.316 | 1 | 0.500 | 1.04 | 1.27 |
| Zn1–S1 | 2.323 | 1 | 0.493 | 1.05 | 1.28 |
| Zn11–S2 | 2.323 | 1 | 0.493 | 1.05 | 1.28 |
| Zn10–S3 | 2.324 | 1 | 0.491 | 1.05 | 1.28 |
| Zn2–S3 | 2.325 | 1 | 0.492 | 1.05 | 1.28 |
| Zn6–S1 | 2.335 | 1 | 0.481 | 1.05 | 1.28 |
| Zn16–S2 | 2.335 | 1 | 0.481 | 1.05 | 1.28 |
| Zn15–S3 | 2.339 | 1 | 0.478 | 1.05 | 1.29 |
| Zn6–S4 | 2.349 | 1 | 0.466 | 1.06 | 1.29 |
| Zn16–S4 | 2.350 | 1 | 0.466 | 1.06 | 1.29 |
| Zn5–S2 | 2.357 | 1 | 0.460 | 1.06 | 1.30 |
| Zn15–S1 | 2.363 | 1 | 0.454 | 1.06 | 1.30 |
| Zn5–S1 | 2.366 | 1 | 0.452 | 1.06 | 1.30 |
| Zn15–S2 | 2.369 | 1 | 0.449 | 1.07 | 1.30 |
| Zn12–S3 | 2.392 | 1 | 0.427 | 1.08 | 1.32 |
| Sb1–Se2 | 2.640 | 1 | 0.462 | 1.27 | 1.37 |
| Sb3–Se11 | 2.641 | 1 | 0.461 | 1.27 | 1.37 |
| Sb2–Se10 | 2.643 | 1 | 0.461 | 1.27 | 1.37 |
| Sb3–Se10 | 2.644 | 1 | 0.461 | 1.27 | 1.37 |
| Sb2–Se5 | 2.645 | 1 | 0.459 | 1.27 | 1.38 |
| Sb4–Se14 | 2.645 | 1 | 0.458 | 1.27 | 1.38 |
| Sb2–Se6 | 2.646 | 1 | 0.457 | 1.27 | 1.38 |
| Sb4–Se1 | 2.646 | 1 | 0.459 | 1.27 | 1.38 |
| Sb4–Se13 | 2.646 | 1 | 0.459 | 1.27 | 1.38 |
| Sb1–Se1 | 2.647 | 1 | 0.458 | 1.27 | 1.38 |
| Sb1–Se5 | 2.647 | 1 | 0.458 | 1.27 | 1.38 |
| Sb3–Se13 | 2.647 | 1 | 0.458 | 1.27 | 1.38 |
| Zn19–Cl11 | 2.296 | 1 | 0.471 | 1.03 | 1.26 |
| Zn9–Cl11 | 2.297 | 1 | 0.471 | 1.03 | 1.26 |
| Zn9–Cl5 | 2.298 | 1 | 0.470 | 1.03 | 1.26 |
| Zn19–Cl5 | 2.298 | 1 | 0.469 | 1.03 | 1.26 |
| Zn4–Cl8 | 2.300 | 1 | 0.468 | 1.03 | 1.26 |
| Zn4–Cl2 | 2.300 | 1 | 0.467 | 1.03 | 1.26 |
| Zn14–Cl8 | 2.300 | 1 | 0.468 | 1.03 | 1.26 |
| Zn14–Cl2 | 2.301 | 1 | 0.467 | 1.04 | 1.27 |
| Zn9–Cl6 | 2.305 | 1 | 0.463 | 1.04 | 1.27 |
| Zn19–Cl12 | 2.305 | 1 | 0.462 | 1.04 | 1.27 |
| Zn4–Cl3 | 2.307 | 1 | 0.460 | 1.04 | 1.27 |
| Zn14–Cl9 | 2.307 | 1 | 0.460 | 1.04 | 1.27 |
| Zn19–Cl9 | 2.308 | 1 | 0.459 | 1.04 | 1.27 |
| Zn4–Cl12 | 2.309 | 1 | 0.459 | 1.04 | 1.27 |
| Zn9–Cl3 | 2.309 | 1 | 0.458 | 1.04 | 1.27 |
| Zn14–Cl6 | 2.309 | 1 | 0.459 | 1.04 | 1.27 |
| Zn3–Cl1 | 2.324 | 1 | 0.444 | 1.05 | 1.28 |
| Zn3–Cl7 | 2.325 | 1 | 0.442 | 1.05 | 1.28 |
| Zn13–Cl7 | 2.327 | 1 | 0.441 | 1.05 | 1.28 |
| Zn8–Cl10 | 2.330 | 1 | 0.439 | 1.05 | 1.28 |
| Zn13–Cl1 | 2.330 | 1 | 0.438 | 1.05 | 1.28 |
| Zn8–Cl4 | 2.331 | 1 | 0.437 | 1.05 | 1.28 |
| Zn18–Cl4 | 2.332 | 1 | 0.436 | 1.05 | 1.28 |
| Zn18–Cl10 | 2.334 | 1 | 0.434 | 1.05 | 1.28 |
| Zn13–Se12 | 2.410 | 1 | 0.463 | 1.08 | 1.33 |
| Zn18–Se3 | 2.413 | 1 | 0.460 | 1.09 | 1.33 |
| Zn3–Se3 | 2.414 | 1 | 0.459 | 1.09 | 1.33 |
| Zn3–Se7 | 2.414 | 1 | 0.459 | 1.09 | 1.33 |
| Zn8–Se12 | 2.415 | 1 | 0.458 | 1.09 | 1.33 |
| Zn8–Se7 | 2.415 | 1 | 0.459 | 1.09 | 1.33 |
| Zn7–Se16 | 2.416 | 1 | 0.458 | 1.09 | 1.33 |
| Zn20–Se4 | 2.416 | 1 | 0.457 | 1.09 | 1.33 |
| Zn17–Se9 | 2.417 | 1 | 0.457 | 1.09 | 1.33 |
| Zn10–Se9 | 2.418 | 1 | 0.455 | 1.09 | 1.33 |
| Zn7–Se2 | 2.421 | 1 | 0.451 | 1.09 | 1.33 |
| Zn17–Se11 | 2.421 | 1 | 0.450 | 1.09 | 1.33 |
| Zn20–Se16 | 2.421 | 1 | 0.453 | 1.09 | 1.33 |
| Zn7–Se6 | 2.425 | 1 | 0.447 | 1.09 | 1.33 |
| Zn17–Se14 | 2.425 | 1 | 0.447 | 1.09 | 1.33 |
| Zn20–Se8 | 2.426 | 1 | 0.448 | 1.09 | 1.33 |
| Zn1–Se15 | 2.428 | 1 | 0.447 | 1.09 | 1.34 |
| Zn11–Se8 | 2.428 | 1 | 0.447 | 1.09 | 1.34 |
| Zn12–Se4 | 2.429 | 1 | 0.447 | 1.09 | 1.34 |
| Zn20–Se15 | 2.432 | 1 | 0.443 | 1.07 | 1.36 |
| Zn11–Se3 | 2.433 | 1 | 0.442 | 1.07 | 1.36 |
| Zn12–Se11 | 2.433 | 1 | 0.440 | 1.09 | 1.34 |
| Zn1–Se3 | 2.434 | 1 | 0.441 | 1.07 | 1.36 |
| Zn1–Se12 | 2.435 | 1 | 0.440 | 1.07 | 1.36 |
| Zn2–Se2 | 2.435 | 1 | 0.439 | 1.10 | 1.34 |
| Zn15–Se16 | 2.435 | 1 | 0.441 | 1.07 | 1.36 |
| Zn11–Se12 | 2.436 | 1 | 0.440 | 1.07 | 1.36 |
| Zn12–Se6 | 2.437 | 1 | 0.437 | 1.10 | 1.34 |
| Zn2–Se14 | 2.438 | 1 | 0.436 | 1.10 | 1.34 |
| Zn5–Se9 | 2.438 | 1 | 0.438 | 1.07 | 1.37 |
| Zn16–Se15 | 2.438 | 1 | 0.438 | 1.07 | 1.37 |
| Zn5–Se4 | 2.439 | 1 | 0.438 | 1.07 | 1.37 |
| Zn6–Se8 | 2.439 | 1 | 0.437 | 1.07 | 1.37 |
| Zn10–Se15 | 2.439 | 1 | 0.437 | 1.07 | 1.37 |
| Zn10–Se8 | 2.443 | 1 | 0.432 | 1.07 | 1.37 |
| Zn16–Se7 | 2.448 | 1 | 0.430 | 1.08 | 1.37 |
| Zn6–Se7 | 2.449 | 1 | 0.429 | 1.08 | 1.37 |
| Zn17–Se16 | 2.475 | 1 | 0.406 | 1.09 | 1.39 |
| Zn7–Se9 | 2.476 | 1 | 0.405 | 1.09 | 1.39 |
| Zn2–Se4 | 2.498 | 1 | 0.389 | 1.10 | 1.40 |

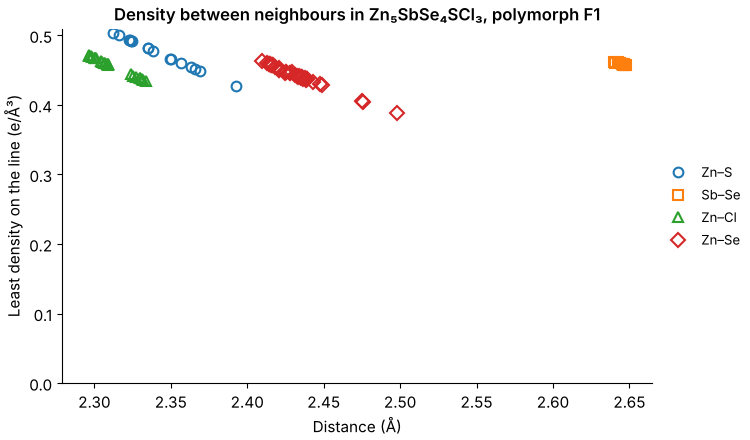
Ordering F1-54 (P1). The least electron density on the straight line between each pair of neighbours, against their distance.

This is the density in e/Å³ along the densest contact of each pair of elements, against the share of the way from the first atom to the second.

| Share | Zn–S, 2.31 Å | Sb–Se, 2.64 Å | Zn–Cl, 2.30 Å | Zn–Se, 2.41 Å |
| --- | --- | --- | --- | --- |
| 0.15 | 29.6 | 24.2 | 30.2 | 26.3 |
| 0.20 | 10.9 | 10.2 | 11.3 | 9.19 |
| 0.25 | 3.95 | 3.63 | 4.08 | 3.23 |
| 0.30 | 1.6 | 1.46 | 1.64 | 1.32 |
| 0.35 | 0.818 | 0.773 | 0.811 | 0.697 |
| 0.40 | 0.56 | 0.539 | 0.532 | 0.501 |
| 0.45 | 0.504 | 0.471 | 0.471 | 0.463 |
| 0.50 | 0.544 | 0.468 | 0.52 | 0.504 |
| 0.55 | 0.653 | 0.516 | 0.655 | 0.604 |
| 0.60 | 0.818 | 0.618 | 0.875 | 0.759 |
| 0.65 | 1.02 | 0.785 | 1.18 | 0.982 |
| 0.70 | 1.25 | 1.05 | 1.57 | 1.36 |
| 0.75 | 1.5 | 1.67 | 1.95 | 2.39 |
| 0.80 | 2.4 | 4.24 | 2.64 | 6.71 |
| 0.85 | 8.74 | 17.4 | 7.88 | 25.8 |

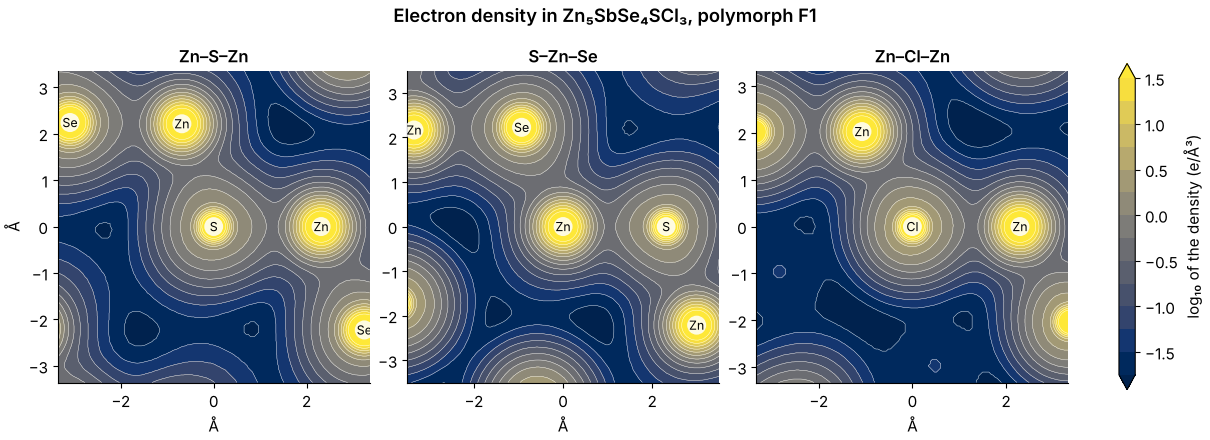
Ordering F1-54 (P1). The density of all electrons in planes through Zn–S–Zn, S–Zn–Se and Zn–Cl–Zn, with contours a quarter of a decade apart. Atoms within 0.35 Å of a plane are labelled.

The electron localisation function, ELF, is near 1 where electrons pair, 0.5 in a uniform gas, and near 0 between closed shells. It was found from the smooth valence orbitals on a grid of 48×54×140 points, so it is only qualitative near a nucleus, and means nothing inside the cores. These are its values along the same lines.

| Share | Zn–S | Sb–Se | Zn–Cl | Zn–Se |
| --- | --- | --- | --- | --- |
| 0.25 | 0.09 | 0.21 | 0.07 | 0.10 |
| 0.30 | 0.16 | 0.35 | 0.14 | 0.17 |
| 0.35 | 0.20 | 0.41 | 0.17 | 0.20 |
| 0.40 | 0.22 | 0.43 | 0.17 | 0.23 |
| 0.45 | 0.33 | 0.52 | 0.24 | 0.38 |
| 0.50 | 0.59 | 0.67 | 0.47 | 0.65 |
| 0.55 | 0.80 | 0.76 | 0.72 | 0.82 |
| 0.60 | 0.88 | 0.82 | 0.84 | 0.88 |
| 0.65 | 0.90 | 0.84 | 0.86 | 0.89 |
| 0.70 | 0.89 | 0.83 | 0.86 | 0.88 |
| 0.75 | 0.83 | 0.80 | 0.81 | 0.84 |

| Pair | Mean ELF where the density is least |
| --- | --- |
| Zn–S | 0.32 |
| Sb–Se | 0.61 |
| Zn–Cl | 0.24 |
| Zn–Se | 0.35 |

Its maxima above 0.6 that lie over 0.45 Å from every nucleus mark bonding pairs, lone pairs, or the closed outer shell of an anion or a cation. One this close to a heavy atom can lie inside its core. In a void with almost no density the function is unreliable. Those over 0.5 Å beyond the nearest atom's covalent radius aren't listed. This is the highest beside each site.

| Nearest site | ELF | Fractional position | Distance (Å) | Next nearest | Its distance (Å) |
| --- | --- | --- | --- | --- | --- |
| Se10 | 0.93 | 0.708 0.000 0.879 | 0.91 | Sb3 | 3.01 |
| Se1 | 0.93 | 0.208 0.000 0.879 | 0.91 | Sb1 | 3.01 |
| Se13 | 0.93 | 0.458 0.500 0.879 | 0.93 | Sb3 | 3.02 |
| Se5 | 0.93 | 0.958 0.500 0.879 | 0.93 | Sb1 | 3.00 |
| Se14 | 0.92 | 0.229 0.759 0.693 | 0.87 | Sb2 | 2.58 |
| Se6 | 0.92 | 0.729 0.759 0.693 | 0.84 | Sb4 | 2.59 |
| Se2 | 0.92 | 0.979 0.259 0.693 | 0.87 | Sb3 | 2.60 |
| Se11 | 0.92 | 0.479 0.259 0.700 | 0.86 | Sb1 | 2.50 |
| Cl2 | 0.91 | 0.188 0.926 0.093 | 0.78 | Zn14 | 2.67 |
| Cl5 | 0.91 | 0.938 0.426 0.093 | 0.80 | Zn19 | 2.68 |
| Cl8 | 0.91 | 0.688 0.926 0.093 | 0.77 | Zn4 | 2.67 |
| Cl11 | 0.91 | 0.438 0.426 0.093 | 0.81 | Zn9 | 2.68 |
| Cl6 | 0.91 | 0.979 0.759 0.936 | 0.75 | Zn14 | 2.59 |
| Cl12 | 0.91 | 0.479 0.759 0.936 | 0.75 | Zn4 | 2.59 |
| Cl9 | 0.91 | 0.729 0.259 0.936 | 0.75 | Zn19 | 2.59 |
| Cl3 | 0.91 | 0.229 0.259 0.936 | 0.75 | Zn9 | 2.59 |
| Cl4 | 0.91 | 0.062 0.667 0.150 | 0.80 | Zn18 | 2.68 |
| Cl1 | 0.91 | 0.229 0.333 0.150 | 0.75 | Zn13 | 2.64 |
| Cl10 | 0.91 | 0.479 0.815 0.150 | 0.76 | Zn8 | 2.68 |
| Cl7 | 0.91 | 0.729 0.315 0.143 | 0.76 | Zn13 | 2.73 |
| S3 | 0.90 | 0.625 0.019 0.571 | 0.82 | Zn12 | 1.59 |
| S1 | 0.90 | 0.104 0.259 0.443 | 0.81 | Zn5 | 1.56 |
| S4 | 0.90 | 0.438 0.500 0.314 | 0.79 | Zn16 | 1.56 |
| S2 | 0.90 | 0.604 0.241 0.443 | 0.84 | Zn15 | 1.54 |
| Se4 | 0.90 | 0.125 0.000 0.579 | 0.84 | Zn2 | 1.66 |
| Se9 | 0.90 | 0.896 0.481 0.571 | 0.83 | Zn7 | 1.67 |
| Se16 | 0.90 | 0.396 0.481 0.571 | 0.82 | Zn17 | 1.67 |
| Se3 | 0.89 | 0.188 0.000 0.314 | 0.82 | Zn1 | 1.62 |
| Se12 | 0.89 | 0.688 0.000 0.314 | 0.82 | Zn11 | 1.62 |
| Se8 | 0.89 | 0.854 0.741 0.443 | 0.86 | Zn10 | 1.60 |
| Se7 | 0.89 | 0.938 0.481 0.321 | 0.85 | Zn6 | 1.62 |
| Se15 | 0.89 | 0.542 0.741 0.443 | 0.84 | Zn10 | 1.62 |
| Sb2 | 0.65 | 0.167 0.741 0.793 | 1.30 | Se13 | 2.44 |
| Sb1 | 0.65 | 0.396 0.259 0.807 | 1.29 | Se13 | 2.38 |
| Sb3 | 0.65 | 0.917 0.241 0.793 | 1.29 | Se1 | 2.45 |
| Sb4 | 0.64 | 0.646 0.759 0.800 | 1.24 | Se10 | 2.44 |

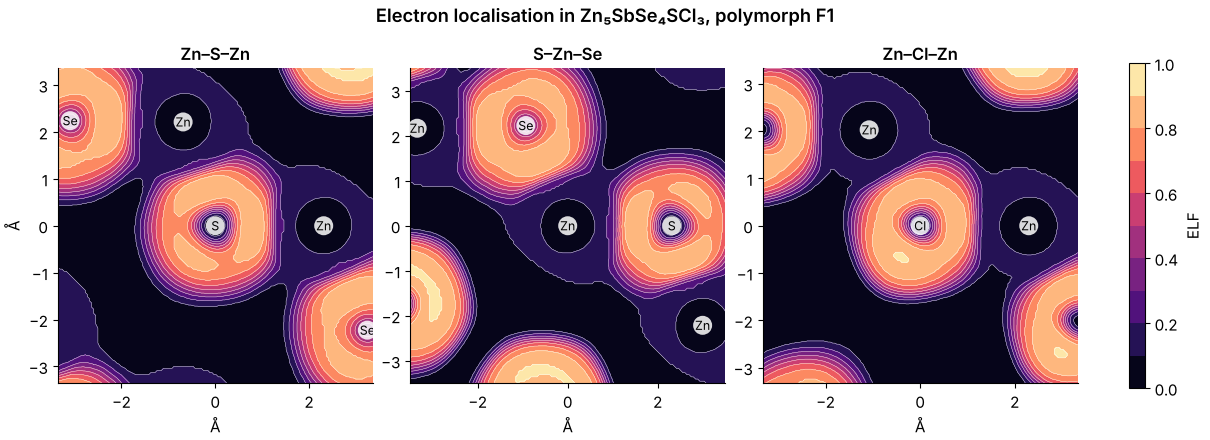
Ordering F1-54 (P1). The electron localisation function of the valence electrons in planes through Zn–S–Zn, S–Zn–Se and Zn–Cl–Zn. Atoms within 0.35 Å of a plane are labelled, and values inside their cores mean nothing. Any specks or ragged edges where the density is low are numerical noise.

VASP averages an electron's electrostatic energy in the smooth density over a small sphere round each nucleus. Between atoms of one element, a lower energy tends to bind the core electrons more tightly. It isn't a core level, which also feels exchange and correlation, and the true shape of the atom's own shells inside its sphere. So calculated core levels can split by more or less. These are VASP's values in eV, with the atoms in order of atomic number.

```
 average (electrostatic) potential at core
       1-141.5491       2-141.5510       3-141.4803       4-141.6169       5-150.8689
       6-151.0806       7-151.1683       8-150.8414       9-151.0750      10-151.1503
      11-150.8711      12-151.0755      13-151.1657      14-150.8391      15-151.0621
      16-151.1528      17 -70.7678      18 -70.7139      19 -70.8733      20 -71.2287
      21 -70.7899      22 -70.8397      23 -70.6515      24 -70.8825      25 -71.2285
      26 -70.7092      27 -70.7709      28 -70.6895      29 -70.9069      30 -71.2147
      31 -70.8055      32 -70.8406      33 -70.6485      34 -70.9068      35 -71.2120
      36 -70.6516      37 -59.2095      38 -59.1430      39 -59.2825      40 -59.1658
      41 -59.2273      42 -59.1460      43 -59.2874      44 -59.1996      45 -59.1426
      46 -59.2358      47 -59.1514      48 -59.2757      49 -59.2264      50 -59.1381
      51 -59.2001      52 -59.1411      53 -89.7337      54 -89.7513      55 -89.7486
      56 -89.7368
```

| Site | Energy at the core (eV) | Below the element's mean (eV) | Madelung potential of the Bader charges (V) | Of the nominal charges (V) |
| --- | --- | --- | --- | --- |
| Zn1 | -70.768 | -0.10 | -7.21 | -18.87 |
| Zn2 | -70.714 | -0.15 | -7.44 | -18.21 |
| Zn3 | -70.873 | +0.01 | -9.31 | -19.22 |
| Zn4 | -71.229 | +0.36 | -11.43 | -19.88 |
| Zn5 | -70.790 | -0.08 | -7.82 | -18.88 |
| Zn6 | -70.840 | -0.03 | -7.66 | -19.00 |
| Zn7 | -70.651 | -0.22 | -6.96 | -18.06 |
| Zn8 | -70.882 | +0.02 | -9.25 | -19.24 |
| Zn9 | -71.228 | +0.36 | -11.44 | -19.89 |
| Zn10 | -70.709 | -0.16 | -7.42 | -18.79 |
| Zn11 | -70.771 | -0.10 | -7.21 | -18.86 |
| Zn12 | -70.689 | -0.18 | -7.36 | -18.11 |
| Zn13 | -70.907 | +0.04 | -9.64 | -19.21 |
| Zn14 | -71.215 | +0.35 | -11.43 | -19.90 |
| Zn15 | -70.805 | -0.06 | -8.26 | -18.92 |
| Zn16 | -70.841 | -0.03 | -7.66 | -19.00 |
| Zn17 | -70.648 | -0.22 | -6.96 | -18.05 |
| Zn18 | -70.907 | +0.04 | -9.59 | -19.24 |
| Zn19 | -71.212 | +0.35 | -11.44 | -19.90 |
| Zn20 | -70.652 | -0.21 | -6.95 | -18.67 |
| Sb1 | -89.734 | -0.01 | -7.33 | -21.02 |
| Sb2 | -89.751 | +0.01 | -7.29 | -20.92 |
| Sb3 | -89.749 | +0.01 | -7.31 | -20.98 |
| Sb4 | -89.737 | -0.01 | -7.30 | -20.95 |
| Se1 | -59.209 | +0.01 | +5.13 | +17.54 |
| Se2 | -59.143 | -0.06 | +7.80 | +21.10 |
| Se3 | -59.282 | +0.08 | +8.88 | +19.75 |
| Se4 | -59.166 | -0.03 | +8.53 | +19.95 |
| Se5 | -59.227 | +0.03 | +5.18 | +17.68 |
| Se6 | -59.146 | -0.05 | +7.86 | +21.30 |
| Se7 | -59.287 | +0.09 | +8.93 | +19.68 |
| Se8 | -59.200 | 0.00 | +8.86 | +19.95 |
| Se9 | -59.143 | -0.06 | +8.53 | +19.97 |
| Se10 | -59.236 | +0.04 | +5.12 | +17.58 |
| Se11 | -59.151 | -0.05 | +7.85 | +21.26 |
| Se12 | -59.276 | +0.08 | +8.87 | +19.71 |
| Se13 | -59.226 | +0.03 | +5.18 | +17.67 |
| Se14 | -59.138 | -0.06 | +7.81 | +21.14 |
| Se15 | -59.200 | 0.00 | +8.86 | +19.94 |
| Se16 | -59.141 | -0.06 | +8.52 | +20.03 |
| S1 | -141.549 | 0.00 | +10.23 | +21.24 |
| S2 | -141.551 | 0.00 | +10.23 | +21.26 |
| S3 | -141.480 | -0.07 | +9.92 | +21.43 |
| S4 | -141.617 | +0.07 | +10.35 | +21.15 |
| Cl1 | -150.869 | -0.16 | +4.43 | +7.91 |
| Cl2 | -151.081 | +0.05 | +4.48 | +7.57 |
| Cl3 | -151.168 | +0.14 | +4.96 | +7.40 |
| Cl4 | -150.841 | -0.19 | +4.43 | +7.83 |
| Cl5 | -151.075 | +0.05 | +4.48 | +7.60 |
| Cl6 | -151.150 | +0.12 | +4.92 | +7.30 |
| Cl7 | -150.871 | -0.16 | +4.43 | +7.91 |
| Cl8 | -151.076 | +0.05 | +4.47 | +7.55 |
| Cl9 | -151.166 | +0.14 | +4.94 | +7.37 |
| Cl10 | -150.839 | -0.19 | +4.43 | +7.83 |
| Cl11 | -151.062 | +0.03 | +4.44 | +7.54 |
| Cl12 | -151.153 | +0.12 | +4.92 | +7.32 |

The Madelung potentials are Ewald sums over point charges at the other nuclei. A higher one binds electrons more tightly, but it leaves out the atom's own charge and the shapes of its neighbours, so it need not follow small shifts. Their energy, E = ½ Σ qV, is -3.22 eV per atom with the Bader charges and -16.97 with the nominal ones.

### Ordering F1-1 (Pm)

The cell has 14 atoms, and these vectors in Å, which fix the axes x, y and z and all fractional coordinates: a₁ = (0.0000, -3.9067, 0.0000); a₂ = (-3.9274, 0.0000, 0.0049); a₃ = (1.7506, 0.0000, -21.3923). The density is that of r²SCAN+rVV10 in VASP at 600 eV, on a 6×6×1 mesh of k-points, and is tabulated on a grid of 72×72×360 points.

```
       N       E                     dE             d eps       ncg     rms          rms(c)
DAV:   1    -0.162187082927E+03   -0.16219E+03   -0.36425E+00  4632   0.303E+01    0.244E+00
DAV:   2    -0.162086592082E+03    0.10049E+00   -0.71868E-01  3848   0.276E+01    0.112E+00
DAV:   3    -0.162100207968E+03   -0.13616E-01   -0.15564E-01  4196   0.934E+00    0.591E-01
DAV:   4    -0.162099524606E+03    0.68336E-03   -0.38421E-02  4016   0.860E+00    0.249E-01
DAV:   5    -0.162100772155E+03   -0.12475E-02   -0.16246E-02  4720   0.180E+00    0.111E-01
DAV:   6    -0.162100482147E+03    0.29001E-03   -0.17618E-03  4112   0.167E+00    0.414E-02
DAV:   7    -0.162100564855E+03   -0.82708E-04   -0.10078E-03  4468   0.500E-01    0.191E-02
DAV:   8    -0.162100558819E+03    0.60365E-05   -0.10801E-04  4192   0.190E-01    0.128E-02
DAV:   9    -0.162100564901E+03   -0.60822E-05   -0.13075E-05  2336   0.928E-02    0.736E-03
DAV:  10    -0.162100568016E+03   -0.31152E-05   -0.39017E-06  1792   0.887E-02
   1 F= -.16210057E+03 E0= -.16210057E+03  d E =-.337212E-17
```

This is critic2's table, with the atoms in order of atomic number. Volumes are in bohr³, each of 0.14818 Å³. The last column has the valence electrons in each basin, and the columns cp, ncp and mult, which label the sites, aren't used. Nor are Pop and Lap, the sums of the whole density and its Laplacian, which the cusps spoil.

```
* Integrated atomic properties
# Integrable properties 1 to 4
# Id   cp   ncp   Name  Z   mult     Volume            Pop             Lap          electrons
  1    1    1      S    16  --   1.78072742E+02  1.76799804E+01 -2.76908937E-01  6.92635590E+00
  2    2    2      Cl   17  --   1.96820316E+02  1.77457049E+01  1.05483552E-01  7.60746363E+00
  3    3    3      Cl   17  --   1.96559861E+02  1.76031185E+01  2.15872041E-01  7.58458381E+00
  4    4    4      Cl   17  --   1.96450871E+02  1.75438767E+01  2.49160039E-01  7.60628039E+00
  5    5    5      Zn   30  --   9.38210084E+01  2.90857872E+01  1.69758770E-01  1.11241445E+01
  6    6    6      Zn   30  --   9.92094332E+01  3.12675959E+01 -4.03984092E-01  1.11970625E+01
  7    7    7      Zn   30  --   8.89016121E+01  2.88643681E+01 -1.17963170E-01  1.09458822E+01
  8    8    8      Zn   30  --   8.69235668E+01  3.11335086E+01 -2.00366475E-01  1.08210937E+01
  9    9    9      Zn   30  --   9.72138922E+01  2.90689891E+01 -1.29475756E-01  1.11899063E+01
  10   10   10     Se   34  --   2.10861627E+02  3.48364135E+01 -2.84382737E-01  6.63851150E+00
  11   11   11     Se   34  --   2.05877958E+02  3.60023672E+01  2.25359575E-01  6.74074833E+00
  12   12   12     Se   34  --   2.00428660E+02  3.62704083E+01  1.96315884E-01  6.81372766E+00
  13   13   13     Se   34  --   1.99710026E+02  3.44322035E+01  4.07449594E-01  6.80449947E+00
  14   14   14     Sb   51  --   1.63930954E+02  5.05542980E+01 -1.56318289E-01  1.39997398E+01
------------------------------------------------------------------------------------------------
  Sum                            2.21478253E+03  4.12088620E+02  3.66034980E-12  1.26000000E+02
```

critic2 took 5.8 s, reading the grids included, with 16 threads (AMD EPYC).

The basins hold 126.000 of the cell's 126 valence electrons, and fill 328.20 of its 328.20 Å³. An atom's charge is the valence count that the calculation gives it, less the electrons N in its basin. Its radius is that of a sphere of the basin's volume.

| Site | Atoms | Fractional position | Valence | N | Charge (e) | Volume (Å³) | Radius (Å) |
| --- | --- | --- | --- | --- | --- | --- | --- |
| Zn1 | 1 | 0.500 0.318 0.352 | 12 | 11.124 | +0.876 | 13.90 | 1.49 |
| Zn2 | 1 | 0.500 0.420 0.622 | 12 | 11.197 | +0.803 | 14.70 | 1.52 |
| Zn3 | 1 | 0.000 0.764 0.232 | 12 | 10.946 | +1.054 | 13.17 | 1.47 |
| Zn4 | 1 | 0.500 0.165 0.014 | 12 | 10.821 | +1.179 | 12.88 | 1.45 |
| Zn5 | 1 | 0.000 0.882 0.486 | 12 | 11.190 | +0.810 | 14.41 | 1.51 |
| Sb | 1 | 0.000 0.246 0.789 | 15 | 14.000 | +1.000 | 24.29 | 1.80 |
| Se1 | 1 | 0.500 0.633 0.839 | 6 | 6.638 | -0.638 | 31.25 | 1.95 |
| Se2 | 1 | 0.000 0.565 0.686 | 6 | 6.741 | -0.741 | 30.51 | 1.94 |
| Se3 | 1 | 0.000 0.350 0.419 | 6 | 6.814 | -0.814 | 29.70 | 1.92 |
| Se4 | 1 | 0.500 0.898 0.554 | 6 | 6.804 | -0.804 | 29.59 | 1.92 |
| S | 1 | 0.500 0.791 0.291 | 6 | 6.926 | -0.926 | 26.39 | 1.85 |
| Cl1 | 1 | 0.000 0.238 0.174 | 7 | 7.607 | -0.607 | 29.17 | 1.91 |
| Cl2 | 1 | 0.500 0.690 0.070 | 7 | 7.585 | -0.585 | 29.13 | 1.91 |
| Cl3 | 1 | 0.000 0.138 0.957 | 7 | 7.606 | -0.606 | 29.11 | 1.91 |

For an error bar the charges were found again in r²SCAN with lighter settings: 500 eV, a 3×3×1 mesh, a grid of 54×54×300 points and no rVV10.

```
* Integrated atomic properties
# Integrable properties 1 to 4
# Id   cp   ncp   Name  Z   mult     Volume            Pop             Lap          electrons
  1    1    1      S    16  --   1.78282251E+02  1.67473337E+01 -1.48321710E-01  6.93504861E+00
  2    2    2      Cl   17  --   1.97105610E+02  1.83957823E+01 -7.88245219E-02  7.60873208E+00
  3    3    3      Cl   17  --   1.96668651E+02  1.86260085E+01  1.09542404E-01  7.58638191E+00
  4    4    4      Cl   17  --   1.96776617E+02  1.75474097E+01  3.16213232E-01  7.60794690E+00
  5    5    5      Zn   30  --   9.34491279E+01  2.82708420E+01  4.58084401E-02  1.11136517E+01
  6    6    6      Zn   30  --   9.86914180E+01  2.80347763E+01 -2.94945596E-02  1.11853772E+01
  7    7    7      Zn   30  --   8.85733346E+01  2.84413527E+01  6.62717978E-02  1.09393811E+01
  8    8    8      Zn   30  --   8.66867769E+01  2.92464551E+01 -4.07082718E-02  1.08181501E+01
  9    9    9      Zn   30  --   9.68260312E+01  2.90516161E+01  4.05939087E-02  1.11765846E+01
  10   10   10     Se   34  --   2.10693312E+02  3.39489775E+01  1.18736268E-01  6.64061074E+00
  11   11   11     Se   34  --   2.06392024E+02  3.34409421E+01 -1.98803093E-02  6.74435354E+00
  12   12   12     Se   34  --   2.00832039E+02  3.54134861E+01 -4.93039709E-02  6.82767857E+00
  13   13   13     Se   34  --   2.00123984E+02  3.38310133E+01 -1.18316244E-02  6.81831563E+00
  14   14   14     Sb   51  --   1.63681352E+02  4.92164734E+01 -3.18801083E-01  1.39977950E+01
------------------------------------------------------------------------------------------------
  Sum                            2.21478253E+03  4.00212469E+02 -1.32359124E-11  1.26000008E+02
```

critic2 took 1.9 s, reading the grids included, with 16 threads (AMD EPYC).

Then they were found with those settings in the hybrid HSE06.

```
       N       E                     dE             d eps       ncg     rms          rms(c)
DAV:   1    -0.537355318893E+02   -0.53736E+02   -0.17298E+00  1204   0.425E+01    0.132E+00
DAV:   2    -0.537973276781E+02   -0.61796E-01   -0.64024E-01  1208   0.626E+00    0.126E+00
DAV:   3    -0.537939164672E+02    0.34112E-02   -0.33005E-02  1016   0.335E+00    0.103E+00
DAV:   4    -0.537931306115E+02    0.78586E-03   -0.11700E-02   984   0.164E+00    0.755E-01
DAV:   5    -0.537930289263E+02    0.10169E-03   -0.25970E-03   696   0.646E-01    0.571E-01
DAV:   6    -0.537929382630E+02    0.90663E-04   -0.50574E-04   488   0.374E-01    0.430E-01
DAV:   7    -0.537928884409E+02    0.49822E-04   -0.27765E-04   404   0.383E-01    0.326E-01
DAV:   8    -0.537928715195E+02    0.16921E-04   -0.24505E-04   380   0.379E-01    0.246E-01
DAV:   9    -0.537928783573E+02   -0.68378E-05   -0.28172E-04   388   0.369E-01    0.187E-01
DAV:  10    -0.537928932837E+02   -0.14926E-04   -0.23787E-04   380   0.366E-01    0.142E-01
DAV:  11    -0.537929119676E+02   -0.18684E-04   -0.22389E-04   388   0.359E-01    0.109E-01
DAV:  12    -0.537929322786E+02   -0.20311E-04   -0.21100E-04   376   0.347E-01    0.829E-02
DAV:  13    -0.537929513521E+02   -0.19073E-04   -0.18961E-04   360   0.335E-01    0.637E-02
DAV:  14    -0.537929691225E+02   -0.17770E-04   -0.17191E-04   352   0.317E-01
   1 F= -.53792969E+02 E0= -.53792969E+02  d E =-.288577E-21
```

```
* Integrated atomic properties
# Integrable properties 1 to 4
# Id   cp   ncp   Name  Z   mult     Volume            Pop             Lap          electrons
  1    1    1      S    16  --   1.79047244E+02  1.67587268E+01 -1.85199192E-01  6.94620050E+00
  2    2    2      Cl   17  --   1.97602956E+02  1.84015244E+01 -8.29416886E-02  7.61447609E+00
  3    3    3      Cl   17  --   1.97174804E+02  1.86313146E+01  1.11755596E-01  7.59219454E+00
  4    4    4      Cl   17  --   1.97112743E+02  1.75532731E+01  3.15571599E-01  7.61425795E+00
  5    5    5      Zn   30  --   9.25251452E+01  2.82580060E+01  3.72602471E-02  1.11007838E+01
  6    6    6      Zn   30  --   9.74598581E+01  2.80186636E+01 -3.27536380E-02  1.11695926E+01
  7    7    7      Zn   30  --   8.76384433E+01  2.84299959E+01  8.47656352E-02  1.09279089E+01
  8    8    8      Zn   30  --   8.56381792E+01  2.92350358E+01 -6.40247849E-02  1.08069414E+01
  9    9    9      Zn   30  --   9.57748488E+01  2.90372601E+01  4.08578162E-02  1.11624905E+01
  10   10   10     Se   34  --   2.11766359E+02  3.39706946E+01  1.67744028E-01  6.66158458E+00
  11   11   11     Se   34  --   2.07551286E+02  3.34606375E+01 -8.47200299E-03  6.76356071E+00
  12   12   12     Se   34  --   2.01931205E+02  3.54275854E+01 -4.30239914E-02  6.84158546E+00
  13   13   13     Se   34  --   2.01241524E+02  3.38465425E+01 -6.67505801E-03  6.83362785E+00
  14   14   14     Sb   51  --   1.62317931E+02  4.91832856E+01 -3.34864566E-01  1.39648028E+01
------------------------------------------------------------------------------------------------
  Sum                            2.21478253E+03  4.00212546E+02 -7.87525600E-12  1.26000008E+02
```

The error bar is the root of the sum of the squares of the two changes in each element's mean. It covers the settings and the choice between these two functionals, and not the choice of how to divide space.

| Element | First run (e) | Lighter settings (e) | HSE06 (e) | ± |
| --- | --- | --- | --- | --- |
| Zn | +0.944 | +0.953 | +0.966 | 0.016 |
| Sb | +1.000 | +1.002 | +1.035 | 0.033 |
| Se | -0.749 | -0.758 | -0.775 | 0.019 |
| S | -0.926 | -0.935 | -0.946 | 0.014 |
| Cl | -0.599 | -0.601 | -0.607 | 0.006 |

Hirshfeld's rule divides space otherwise. It shares the density at each point among the atoms in proportion to their free, neutral densities, and usually gives smaller charges. Here it was applied to the smooth valence density of the first run.

```
* Integrated atomic properties
# Integrable properties 1 to 4
# Id   cp   ncp   Name  Z   mult     Volume            Pop             Lap          electrons
  1    1    1      S    16  --   1.38330236E+02  1.69790267E+01 -1.67190916E-01  6.22765071E+00
  2    2    2      Cl   17  --   1.64726903E+02  1.73258332E+01 -5.99244380E-01  7.18806879E+00
  3    3    3      Cl   17  --   1.65485208E+02  1.71873848E+01 -5.35336010E-01  7.16936024E+00
  4    4    4      Cl   17  --   1.61832453E+02  1.70992947E+01 -6.58830746E-01  7.16211319E+00
  5    5    5      Zn   30  --   1.32044677E+02  2.97408651E+01  1.67941121E-01  1.17657852E+01
  6    6    6      Zn   30  --   1.35170225E+02  3.18654563E+01  9.03661802E-02  1.17712034E+01
  7    7    7      Zn   30  --   1.39906934E+02  2.96300906E+01  6.33766173E-01  1.17098461E+01
  8    8    8      Zn   30  --   1.49878315E+02  3.19612529E+01  1.05885479E+00  1.16477975E+01
  9    9    9      Zn   30  --   1.33318296E+02  2.96722095E+01  1.13941253E-01  1.17690493E+01
  10   10   10     Se   34  --   1.84985402E+02  3.43735551E+01 -5.65986996E-01  6.19175323E+00
  11   11   11     Se   34  --   1.72399847E+02  3.54567795E+01 -3.80967555E-01  6.21554840E+00
  12   12   12     Se   34  --   1.64397614E+02  3.56664524E+01 -1.09766958E-01  6.23407266E+00
  13   13   13     Se   34  --   1.64445538E+02  3.38340324E+01 -1.02632356E-01  6.23007483E+00
  14   14   14     Sb   51  --   2.07860880E+02  5.12963869E+01  1.05508640E+00  1.47176762E+01
------------------------------------------------------------------------------------------------
  Sum                            2.21478253E+03  4.12088620E+02 -5.87685012E-10  1.26000000E+02
```

critic2 took 9.4 s, reading the grids included, with 16 threads (AMD EPYC).

| Element | Valence | Mean N | Hirshfeld charge (e) | Bader charge (e) |
| --- | --- | --- | --- | --- |
| Zn | 12 | 11.733 | +0.267 | +0.944 |
| Sb | 15 | 14.718 | +0.282 | +1.000 |
| Se | 6 | 6.218 | -0.218 | -0.749 |
| S | 6 | 6.228 | -0.228 | -0.926 |
| Cl | 7 | 7.173 | -0.173 | -0.599 |

The nominal charges are oxidation states that were assumed with the composition, and not calculated, so they need not be this structure's. Against them the mean Bader charges are Zn +0.94 for +2 (47%), Sb +1.00 for +3 (33%), Se -0.75 for -2 (37%), S -0.93 for -2 (46%) and Cl -0.60 for -1 (60%).

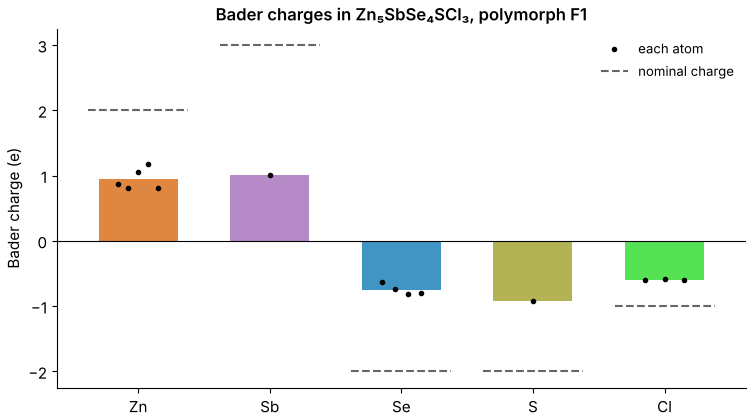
Ordering F1-1 (Pm). The Bader charge of each atom (dots) and each element's mean (bars), with the assumed nominal charges (dashed).

Neighbours are pairs with no third atom in the sphere that they span, and within 1.2 times either atom's nearest distance, with each distance scaled by the two covalent radii. A contact with under a fifth of the density of the densest one between the same elements is left out, as is one whose line dips twice. Along each pair's straight line the density of all electrons was interpolated, and its least value found. That lies close to the bond critical point of an unbent bond. It is low where closed shells touch, and higher where electrons are shared. Its place divides the distance into two radii.

| Pair | Distance (Å) | In the cell | Least density (e/Å³) | First radius (Å) | Second radius (Å) |
| --- | --- | --- | --- | --- | --- |
| Zn3–S | 2.325 | 2 | 0.492 | 1.05 | 1.28 |
| Zn1–S | 2.352 | 1 | 0.465 | 1.06 | 1.29 |
| Zn1–S | 2.353 | 1 | 0.464 | 1.06 | 1.29 |
| Sb–Se2 | 2.638 | 1 | 0.463 | 1.27 | 1.37 |
| Sb–Se1 | 2.644 | 2 | 0.460 | 1.27 | 1.37 |
| Zn4–Cl2 | 2.296 | 1 | 0.471 | 1.03 | 1.26 |
| Zn4–Cl2 | 2.297 | 1 | 0.471 | 1.03 | 1.26 |
| Zn4–Cl3 | 2.307 | 2 | 0.459 | 1.04 | 1.27 |
| Zn3–Cl1 | 2.324 | 1 | 0.443 | 1.05 | 1.28 |
| Zn3–Cl1 | 2.325 | 1 | 0.443 | 1.05 | 1.28 |
| Zn2–Se4 | 2.419 | 1 | 0.456 | 1.09 | 1.33 |
| Zn1–Se3 | 2.424 | 2 | 0.450 | 1.09 | 1.33 |
| Zn5–Se4 | 2.425 | 2 | 0.449 | 1.09 | 1.33 |
| Zn2–Se2 | 2.428 | 2 | 0.445 | 1.09 | 1.34 |
| Zn5–Se3 | 2.434 | 1 | 0.441 | 1.07 | 1.36 |
| Zn5–Se3 | 2.440 | 1 | 0.435 | 1.07 | 1.37 |
| Zn2–Se4 | 2.478 | 1 | 0.403 | 1.09 | 1.39 |

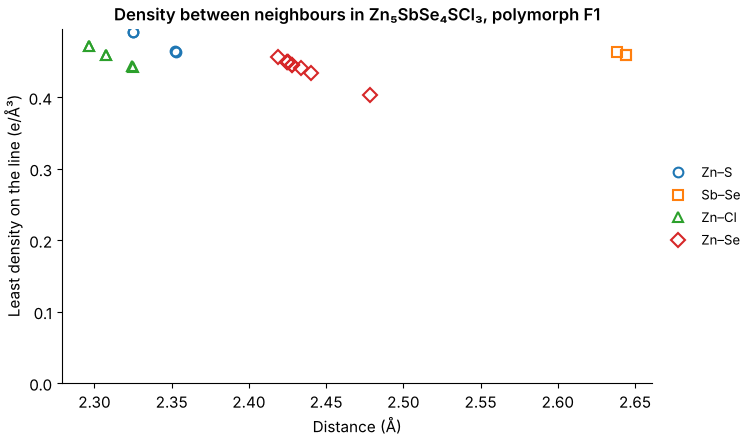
Ordering F1-1 (Pm). The least electron density on the straight line between each pair of neighbours, against their distance.

This is the density in e/Å³ along the densest contact of each pair of elements, against the share of the way from the first atom to the second.

| Share | Zn–S, 2.32 Å | Sb–Se, 2.64 Å | Zn–Cl, 2.30 Å | Zn–Se, 2.42 Å |
| --- | --- | --- | --- | --- |
| 0.15 | 29.2 | 24.3 | 30.2 | 26 |
| 0.20 | 10.7 | 10.2 | 11.3 | 9.02 |
| 0.25 | 3.84 | 3.64 | 4.08 | 3.16 |
| 0.30 | 1.56 | 1.47 | 1.64 | 1.29 |
| 0.35 | 0.796 | 0.774 | 0.811 | 0.684 |
| 0.40 | 0.546 | 0.541 | 0.532 | 0.493 |
| 0.45 | 0.492 | 0.471 | 0.471 | 0.456 |
| 0.50 | 0.532 | 0.468 | 0.52 | 0.496 |
| 0.55 | 0.64 | 0.517 | 0.655 | 0.594 |
| 0.60 | 0.804 | 0.62 | 0.875 | 0.747 |
| 0.65 | 1.01 | 0.787 | 1.18 | 0.967 |
| 0.70 | 1.24 | 1.06 | 1.57 | 1.34 |
| 0.75 | 1.48 | 1.68 | 1.95 | 2.35 |
| 0.80 | 2.35 | 4.25 | 2.64 | 6.59 |
| 0.85 | 8.51 | 17.5 | 7.88 | 25.4 |

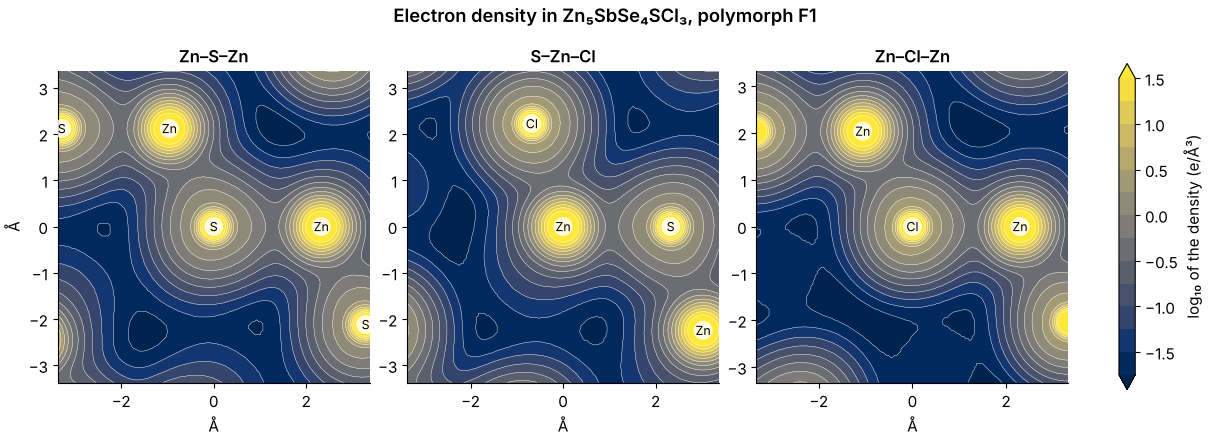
Ordering F1-1 (Pm). The density of all electrons in planes through Zn–S–Zn, S–Zn–Cl and Zn–Cl–Zn, with contours a quarter of a decade apart. Atoms within 0.35 Å of a plane are labelled.

The electron localisation function, ELF, is near 1 where electrons pair, 0.5 in a uniform gas, and near 0 between closed shells. It was found from the smooth valence orbitals on a grid of 24×24×140 points, so it is only qualitative near a nucleus, and means nothing inside the cores. These are its values along the same lines.

| Share | Zn–S | Sb–Se | Zn–Cl | Zn–Se |
| --- | --- | --- | --- | --- |
| 0.25 | 0.09 | 0.21 | 0.07 | 0.10 |
| 0.30 | 0.16 | 0.35 | 0.14 | 0.17 |
| 0.35 | 0.19 | 0.40 | 0.17 | 0.20 |
| 0.40 | 0.21 | 0.43 | 0.17 | 0.23 |
| 0.45 | 0.33 | 0.52 | 0.24 | 0.38 |
| 0.50 | 0.59 | 0.66 | 0.47 | 0.65 |
| 0.55 | 0.80 | 0.76 | 0.72 | 0.82 |
| 0.60 | 0.88 | 0.82 | 0.84 | 0.88 |
| 0.65 | 0.90 | 0.84 | 0.86 | 0.89 |
| 0.70 | 0.89 | 0.83 | 0.86 | 0.88 |
| 0.75 | 0.83 | 0.80 | 0.81 | 0.83 |

| Pair | Mean ELF where the density is least |
| --- | --- |
| Zn–S | 0.32 |
| Sb–Se | 0.60 |
| Zn–Cl | 0.24 |
| Zn–Se | 0.36 |

Its maxima above 0.6 that lie over 0.45 Å from every nucleus mark bonding pairs, lone pairs, or the closed outer shell of an anion or a cation. One this close to a heavy atom can lie inside its core. In a void with almost no density the function is unreliable. Those over 0.5 Å beyond the nearest atom's covalent radius aren't listed. This is the highest beside each site.

| Nearest site | ELF | Fractional position | Distance (Å) | Next nearest | Its distance (Å) |
| --- | --- | --- | --- | --- | --- |
| Se1 | 0.93 | 0.500 0.583 0.879 | 0.89 | Sb | 2.97 |
| Se2 | 0.92 | 0.000 0.792 0.700 | 0.92 | Sb | 2.51 |
| Cl2 | 0.91 | 0.333 0.708 0.093 | 0.81 | Zn4 | 2.64 |
| Cl3 | 0.91 | 0.000 0.292 0.936 | 0.79 | Zn4 | 2.66 |
| Cl1 | 0.91 | 0.167 0.250 0.157 | 0.75 | Zn3 | 2.56 |
| S | 0.90 | 0.500 0.958 0.314 | 0.79 | Zn1 | 1.57 |
| Se4 | 0.90 | 0.500 0.708 0.571 | 0.87 | Zn2 | 1.63 |
| Se3 | 0.89 | 0.000 0.542 0.443 | 0.88 | Zn5 | 1.56 |
| Sb | 0.64 | 0.000 0.958 0.814 | 1.29 | Se1 | 2.42 |

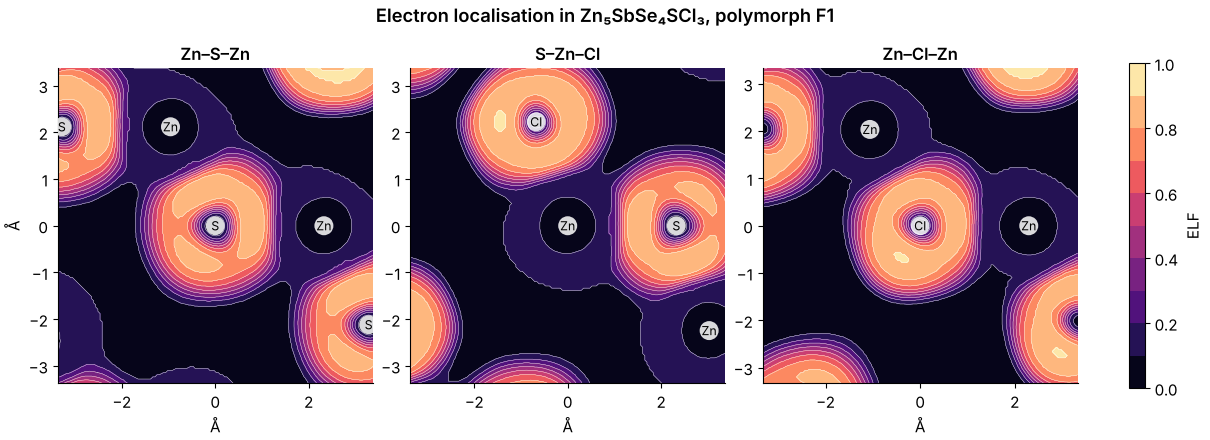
Ordering F1-1 (Pm). The electron localisation function of the valence electrons in planes through Zn–S–Zn, S–Zn–Cl and Zn–Cl–Zn. Atoms within 0.35 Å of a plane are labelled, and values inside their cores mean nothing. Any specks or ragged edges where the density is low are numerical noise.

VASP averages an electron's electrostatic energy in the smooth density over a small sphere round each nucleus. Between atoms of one element, a lower energy tends to bind the core electrons more tightly. It isn't a core level, which also feels exchange and correlation, and the true shape of the atom's own shells inside its sphere. So calculated core levels can split by more or less. These are VASP's values in eV, with the atoms in order of atomic number.

```
 average (electrostatic) potential at core
       1-141.5557       2-150.8246       3-151.0531       4-151.1473       5 -70.7804
       6 -70.6253       7 -70.8974       8 -71.2029       9 -70.6725      10 -59.1917
      11 -59.1111      12 -59.1904      13 -59.1258      14 -89.7054
```

| Site | Energy at the core (eV) | Below the element's mean (eV) | Madelung potential of the Bader charges (V) | Of the nominal charges (V) |
| --- | --- | --- | --- | --- |
| Zn1 | -70.780 | -0.06 | -7.65 | -19.00 |
| Zn2 | -70.625 | -0.21 | -7.03 | -18.46 |
| Zn3 | -70.897 | +0.06 | -10.09 | -19.18 |
| Zn4 | -71.203 | +0.37 | -11.38 | -19.57 |
| Zn5 | -70.672 | -0.16 | -7.04 | -19.09 |
| Sb | -89.705 | 0.00 | -7.42 | -21.18 |
| Se1 | -59.192 | +0.04 | +5.29 | +17.92 |
| Se2 | -59.111 | -0.04 | +7.74 | +20.85 |
| Se3 | -59.190 | +0.04 | +8.88 | +19.80 |
| Se4 | -59.126 | -0.03 | +8.48 | +19.70 |
| S | -141.556 | 0.00 | +10.23 | +21.03 |
| Cl1 | -150.825 | -0.18 | +4.47 | +8.04 |
| Cl2 | -151.053 | +0.04 | +4.51 | +7.81 |
| Cl3 | -151.147 | +0.14 | +5.05 | +7.82 |

The Madelung potentials are Ewald sums over point charges at the other nuclei. A higher one binds electrons more tightly, but it leaves out the atom's own charge and the shapes of its neighbours, so it need not follow small shifts. Their energy, E = ½ Σ qV, is -3.23 eV per atom with the Bader charges and -17.01 with the nominal ones.

### Means over the orderings

The weights are scaled to add to one: 0.566 and 0.434. The spread is the weighted standard deviation.

| Element | Bader charge (e) | Spread between orderings (e) | Volume (Å³) |
| --- | --- | --- | --- |
| Zn | +0.944 | 0.000 | 13.82 |
| Sb | +0.998 | 0.002 | 24.44 |
| Se | -0.748 | 0.001 | 30.31 |
| S | -0.929 | 0.002 | 26.39 |
| Cl | -0.599 | 0.000 | 29.24 |

| Pair | Distance (Å) | Least density (e/Å³) | Orderings that have it |
| --- | --- | --- | --- |
| Zn–S | 2.341 | 0.476 | F1-54 (P1) and F1-1 (Pm) |
| Sb–Se | 2.644 | 0.460 | F1-54 (P1) and F1-1 (Pm) |
| Zn–Cl | 2.311 | 0.457 | F1-54 (P1) and F1-1 (Pm) |
| Zn–Se | 2.433 | 0.442 | F1-54 (P1) and F1-1 (Pm) |

## Thermal expansion and heat capacity of polymorph F1

The phonons here are calculated in the learned interatomic potential that was used for the structure search.

A harmonic crystal doesn't expand. A real one does because its frequencies change with strain, so that straining it can lower the phonons' free energy at the cost of some elastic energy. Two routes are taken. The first expands to first order about the static structure, which gives every direction. The second finds the least of the free energy over several volumes, which also gives the bulk modulus against temperature, but it keeps the static shape of the cell at each volume. Neither includes the change of frequency that the phonons' own amplitudes bring.

Polymorph F1 is an ensemble of orderings. The values are for ordering F1-54 (P1, 56 atoms) and ordering F1-1 (Pm, 14 atoms), which stand for 54% and 41% of its weight at 300 K, each for itself and for any uncalculated orderings that are assigned to it. Its values are their averages with those weights, scaled to add up to one, at every temperature, and a spread is their weighted standard deviation. Each is a periodic ordering, so disorder within a crystal isn't included.

### Ordering F1-54

The ordering (P1, 56 atoms) was taken from DFT and relaxed again in the learned potential, since phonons need a structure at rest in the forces that are used. Its volume went from 23.533 to 23.506 Å³ per atom, a change of −0.1%, and the furthest that an atom moved within the cell was 0.072 Å. The conventional cell is then a = 7.831, b = 8.727 and c = 21.622 Å, with α = 88.0°, β = 85.4° and γ = 63.3°.

The force constants come from moving each of the 56 atoms of the primitive cell by ±0.02 Å along three axes, in a supercell of 1848 atoms whose shortest repeat is 36.7 Å. On a mesh of 10×10×4 wave vectors, which avoids Γ, the frequencies reach 10.10 THz and average 4.90 THz. The lowest is 0.10 THz, so none is imaginary.

The mesh's modes are spread as follows, per atom of the crystal. Each mode is divided among the elements by their shares of its kinetic energy.

| Frequency (THz) | All | Zn | Sb | Se | Cl | S |
| --- | --- | --- | --- | --- | --- | --- |
| 0.00 to 0.34 | 0.0015 | 0.0005 | 0.0002 | 0.0005 | 0.0002 | 0.0001 |
| 0.34 to 0.67 | 0.0067 | 0.0024 | 0.0010 | 0.0025 | 0.0006 | 0.0002 |
| 0.67 to 1.01 | 0.0212 | 0.0077 | 0.0031 | 0.0070 | 0.0030 | 0.0005 |
| 1.01 to 1.35 | 0.0720 | 0.0257 | 0.0114 | 0.0210 | 0.0129 | 0.0011 |
| 1.35 to 1.68 | 0.1375 | 0.0523 | 0.0209 | 0.0390 | 0.0234 | 0.0019 |
| 1.68 to 2.02 | 0.2185 | 0.0912 | 0.0228 | 0.0682 | 0.0327 | 0.0035 |
| 2.02 to 2.36 | 0.2427 | 0.1016 | 0.0197 | 0.0683 | 0.0475 | 0.0055 |
| 2.36 to 2.69 | 0.2240 | 0.0886 | 0.0179 | 0.0644 | 0.0468 | 0.0063 |
| 2.69 to 3.03 | 0.1954 | 0.0718 | 0.0215 | 0.0471 | 0.0506 | 0.0043 |
| 3.03 to 3.37 | 0.1375 | 0.0482 | 0.0142 | 0.0322 | 0.0407 | 0.0021 |
| 3.37 to 3.70 | 0.0620 | 0.0310 | 0.0004 | 0.0037 | 0.0258 | 0.0011 |
| 3.70 to 4.04 | 0.0432 | 0.0153 | 0.0007 | 0.0070 | 0.0193 | 0.0008 |
| 4.04 to 4.38 | 0.0469 | 0.0191 | 0.0007 | 0.0069 | 0.0193 | 0.0009 |
| 4.38 to 4.71 | 0.0310 | 0.0163 | 0.0011 | 0.0107 | 0.0019 | 0.0010 |
| 4.71 to 5.05 | 0.0472 | 0.0241 | 0.0020 | 0.0180 | 0.0019 | 0.0012 |
| 5.05 to 5.39 | 0.1085 | 0.0401 | 0.0160 | 0.0482 | 0.0025 | 0.0018 |
| 5.39 to 5.73 | 0.0870 | 0.0394 | 0.0110 | 0.0339 | 0.0013 | 0.0013 |
| 5.73 to 6.06 | 0.0704 | 0.0204 | 0.0155 | 0.0337 | 0.0004 | 0.0004 |
| 6.06 to 6.40 | 0.1019 | 0.0220 | 0.0149 | 0.0620 | 0.0022 | 0.0008 |
| 6.40 to 6.74 | 0.1960 | 0.0690 | 0.0100 | 0.1074 | 0.0082 | 0.0013 |
| 6.74 to 7.07 | 0.2520 | 0.0893 | 0.0067 | 0.1034 | 0.0513 | 0.0013 |
| 7.07 to 7.41 | 0.1758 | 0.0703 | 0.0021 | 0.0572 | 0.0447 | 0.0015 |
| 7.41 to 7.75 | 0.0859 | 0.0336 | 0.0003 | 0.0088 | 0.0423 | 0.0009 |
| 7.75 to 8.08 | 0.0615 | 0.0181 | 0.0001 | 0.0016 | 0.0414 | 0.0004 |
| 8.08 to 8.42 | 0.0883 | 0.0227 | 0.0001 | 0.0011 | 0.0608 | 0.0036 |
| 8.42 to 8.76 | 0.0293 | 0.0060 | 0.0001 | 0.0007 | 0.0038 | 0.0188 |
| 8.76 to 9.09 | 0.0504 | 0.0088 | 0.0001 | 0.0004 | 0.0256 | 0.0155 |
| 9.09 to 9.43 | 0.1029 | 0.0181 | 0.0000 | 0.0010 | 0.0295 | 0.0543 |
| 9.43 to 9.77 | 0.0681 | 0.0117 | 0.0000 | 0.0008 | 0.0019 | 0.0536 |
| 9.77 to 10.10 | 0.0349 | 0.0061 | 0.0000 | 0.0003 | 0.0004 | 0.0280 |

#### Heat capacity and entropy

With x = hν/kT, a mode adds k·x²eˣ/(eˣ − 1)² to the heat capacity, k[x/(eˣ − 1) − ln(1 − e⁻ˣ)] to the entropy, and hν/2 + kT ln(1 − e⁻ˣ) to the free energy. These are averaged over the mesh, and given per atom. The mean square frequency is 30.70 THz², which corresponds to a Debye temperature of (h/k)·√(5⟨ν²⟩/3) = 343 K.

| T (K) | Free energy (meV) | Energy (meV) | Entropy (k) | Cv (k) | Cv (J/(g K)) |
| --- | --- | --- | --- | --- | --- |
| 0 | 30.39 | 30.39 | 0.0000 | 0.0000 | 0.0000 |
| 30 | 30.23 | 30.82 | 0.2280 | 0.5230 | 0.0674 |
| 40 | 29.95 | 31.39 | 0.4159 | 0.7908 | 0.1019 |
| 50 | 29.51 | 32.17 | 0.6185 | 1.0293 | 0.1327 |
| 75 | 27.62 | 34.96 | 1.1359 | 1.5378 | 0.1982 |
| 100 | 24.63 | 38.71 | 1.6341 | 1.9233 | 0.2479 |
| 125 | 20.60 | 43.16 | 2.0945 | 2.1968 | 0.2832 |
| 150 | 15.63 | 48.11 | 2.5129 | 2.3875 | 0.3078 |
| 200 | 3.20 | 58.95 | 3.2350 | 2.6185 | 0.3376 |
| 250 | −12.07 | 70.53 | 3.8340 | 2.7431 | 0.3536 |
| 300 | −29.71 | 82.52 | 4.3412 | 2.8165 | 0.3631 |
| 350 | −49.38 | 94.76 | 4.7791 | 2.8628 | 0.3690 |
| 400 | −70.81 | 107.17 | 5.1635 | 2.8937 | 0.3730 |
| 450 | −93.81 | 119.68 | 5.5056 | 2.9153 | 0.3758 |
| 500 | −118.21 | 132.28 | 5.8136 | 2.9310 | 0.3778 |
| 600 | −170.69 | 157.64 | 6.3500 | 2.9517 | 0.3805 |
| 700 | −227.42 | 183.13 | 6.8061 | 2.9644 | 0.3821 |
| 800 | −287.81 | 208.71 | 7.2025 | 2.9726 | 0.3832 |
| 900 | −351.42 | 234.36 | 7.5529 | 2.9783 | 0.3839 |
| 1000 | −417.88 | 260.04 | 7.8670 | 2.9824 | 0.3845 |

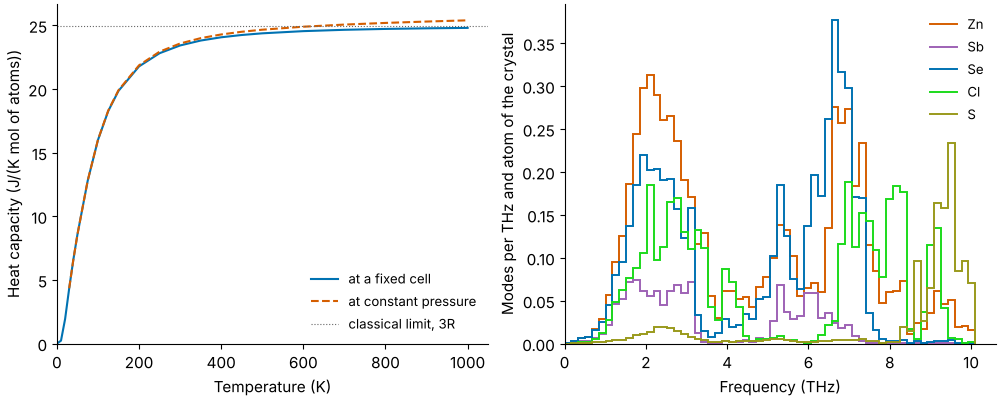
The lattice's heat capacity in ordering F1-54 (left), and the density of the phonons from which it comes, divided among the elements by their shares of each mode's kinetic energy (right).

#### Stiffness

The cell was strained by ±0.6% in each of the six Voigt directions, with shears as engineering strains, and its atoms were relaxed each time. x, y and z are the Cartesian axes in which the conventional cell's unit vectors are a = (1.000, 0.000, 0.000), b = (0.449, 0.894, 0.000), c = (0.080, 0.000, 0.997). Stresses are in GPa, and positive in tension.

| Strain | xx | yy | zz | yz | xz | xy | Energy (meV/atom) | Largest shift (Å) |
| --- | --- | --- | --- | --- | --- | --- | --- | --- |
| +xx | 0.474 | 0.110 | 0.141 | 0.000 | −0.006 | 0.000 | 0.210 | 0.016 |
| −xx | −0.490 | −0.116 | −0.149 | 0.000 | 0.007 | 0.000 | 0.217 | 0.016 |
| +yy | 0.111 | 0.481 | 0.141 | 0.000 | 0.004 | 0.000 | 0.213 | 0.019 |
| −yy | −0.116 | −0.497 | −0.150 | 0.000 | −0.002 | 0.000 | 0.220 | 0.018 |
| +zz | 0.138 | 0.139 | 0.197 | 0.000 | −0.002 | 0.000 | 0.090 | 0.030 |
| −zz | −0.152 | −0.153 | −0.216 | 0.000 | 0.002 | 0.000 | 0.096 | 0.029 |
| +yz | −0.001 | −0.001 | −0.004 | 0.119 | 0.000 | −0.001 | 0.055 | 0.024 |
| −yz | −0.002 | −0.002 | −0.004 | −0.119 | 0.000 | 0.001 | 0.052 | 0.024 |
| +xz | −0.007 | 0.000 | −0.005 | 0.000 | 0.116 | 0.000 | 0.053 | 0.019 |
| −xz | 0.005 | −0.006 | −0.001 | 0.000 | −0.114 | 0.000 | 0.052 | 0.019 |
| +xy | 0.001 | 0.000 | −0.001 | −0.001 | 0.000 | 0.096 | 0.042 | 0.006 |
| −xy | 0.001 | 0.000 | −0.001 | 0.001 | 0.000 | −0.096 | 0.044 | 0.006 |

Each column of the stiffness is the difference between two such stresses over 0.012. So C₁₁ = (0.474 − (−0.490))/0.012 = 80.3 GPa. Making the matrix symmetric and giving it the relaxed structure's symmetry changes no entry by more than 0.1 GPa.

| C (GPa) | xx | yy | zz | yz | xz | xy |
| --- | --- | --- | --- | --- | --- | --- |
| xx | 80.3 | 18.8 | 24.1 | 0.0 | −1.1 | 0.0 |
| yy | 18.8 | 81.6 | 24.3 | 0.1 | 0.5 | 0.0 |
| zz | 24.1 | 24.3 | 34.4 | 0.0 | −0.3 | 0.0 |
| yz | 0.0 | 0.1 | 0.0 | 19.8 | 0.0 | −0.2 |
| xz | −1.1 | 0.5 | −0.3 | 0.0 | 19.1 | 0.0 |
| xy | 0.0 | 0.0 | 0.0 | −0.2 | 0.0 | 15.9 |

Its least eigenvalue is 15.9 GPa, so it resists every strain. Its inverse is the compliance S, and one over the sum of S's upper left nine entries is the static bulk modulus under even pressure, 31.5 GPa.

#### Grüneisen parameters

The force constants were calculated again in each of the twelve strained cells. A mode with eigenvector e and angular frequency ω then has γᵢ = −⟨e|∂D/∂εᵢ|e⟩/(2ω²) = −∂ln ω/∂εᵢ, where D is the dynamical matrix, and its volume parameter is the mean of γ along x, y and z. The optical modes at Γ are these. Modes within 0.005 THz share their mean. No separate long-range electric term is added to the phonons, so the splitting of longitudinal from transverse optical modes is missing at Γ and rough near it.

| Mode | THz | Mostly | γ xx | γ yy | γ zz | γ volume |
| --- | --- | --- | --- | --- | --- | --- |
| 4 | 0.91 | Se 36% | 1.01 | 1.29 | 3.52 | 1.94 |
| 5 | 0.91 | Zn 43% | 1.01 | 1.29 | 3.52 | 1.94 |
| 6 | 1.00 | Zn 50% | 1.85 | 4.35 | 5.77 | 3.99 |
| 7 | 1.07 | Zn 37% | 2.17 | 0.94 | 3.77 | 2.30 |
| 8 | 1.27 | Zn 50% | 5.58 | 5.09 | 8.79 | 6.48 |
| 9 | 1.40 | Zn 52% | −0.96 | −2.19 | 0.03 | −1.04 |
| 10 | 1.51 | Se 41% | 1.22 | 1.54 | 1.92 | 1.56 |
| 11 | 1.53 | Se 37% | 0.63 | −0.59 | 1.96 | 0.67 |
| 12 | 1.54 | Zn 45% | 0.44 | 1.26 | 2.04 | 1.25 |
| 13 | 1.57 | Zn 51% | −0.82 | −0.38 | −1.40 | −0.87 |
| 14 | 1.59 | Sb 37% | −0.18 | −0.44 | 0.15 | −0.16 |
| 15 | 1.62 | Sb 53% | 0.13 | 0.54 | 1.50 | 0.72 |
| 16 | 1.63 | Zn 66% | 0.13 | 0.54 | 1.50 | 0.72 |
| 17 | 1.66 | Sb 53% | 0.43 | 0.82 | 0.82 | 0.69 |
| 18 | 1.73 | Se 35% | −0.52 | −0.53 | −0.37 | −0.48 |
| 19 | 1.80 | Zn 44% | −0.68 | −0.94 | 0.04 | −0.53 |
| 20 | 1.83 | Zn 56% | −1.01 | −1.75 | −0.02 | −0.93 |
| 21 | 1.86 | Zn 53% | −0.44 | −0.59 | 0.29 | −0.25 |
| 22 | 1.90 | Zn 39% | −0.36 | 0.41 | −0.49 | −0.15 |
| 23 | 1.91 | Zn 49% | 0.42 | 0.48 | 0.23 | 0.38 |
| 24 | 1.93 | Zn 39% | 0.55 | 0.60 | −0.18 | 0.33 |
| 25 | 1.95 | Zn 70% | −0.08 | −0.23 | 1.74 | 0.48 |
| 26 | 1.98 | Sb 35% | −0.12 | −0.01 | 0.03 | −0.03 |
| 27 | 2.00 | Zn 59% | −0.26 | −0.24 | −0.42 | −0.31 |
| 28 | 2.01 | Zn 65% | −0.23 | −0.18 | −0.42 | −0.28 |
| 29 | 2.05 | Zn 54% | −0.19 | −0.36 | −0.33 | −0.30 |
| 30 | 2.07 | Cl 50% | 1.39 | 0.55 | 0.43 | 0.79 |
| 31 | 2.09 | Zn 55% | 0.26 | 0.09 | 0.73 | 0.36 |
| 32 | 2.12 | Zn 50% | 0.30 | 0.40 | 0.71 | 0.47 |
| 33 | 2.14 | Se 54% | −0.04 | 0.66 | 0.30 | 0.30 |
| 34 | 2.18 | Zn 41% | 0.63 | 0.25 | 0.40 | 0.43 |
| 35 | 2.21 | Zn 49% | 0.01 | −0.12 | 0.05 | −0.02 |
| 36 | 2.24 | Se 48% | 0.54 | 0.47 | 0.29 | 0.43 |
| 37 | 2.26 | Zn 34% | 0.63 | 1.23 | 0.74 | 0.87 |
| 38 | 2.26 | Zn 36% | 0.63 | 1.23 | 0.74 | 0.87 |
| 39 | 2.28 | Se 42% | 1.05 | 0.79 | 0.68 | 0.84 |
| 40 | 2.31 | Zn 56% | −0.19 | −0.09 | 0.07 | −0.07 |
| 41 | 2.33 | Zn 57% | −0.12 | −0.44 | −0.02 | −0.19 |
| 42 | 2.36 | Zn 43% | 0.73 | 0.30 | 0.02 | 0.35 |
| 43 | 2.42 | Zn 53% | −0.02 | 0.10 | 0.29 | 0.12 |
| 44 | 2.43 | Se 61% | 0.06 | 1.02 | −0.63 | 0.15 |
| 45 | 2.45 | Cl 74% | −1.12 | −1.01 | −0.98 | −1.04 |
| 46 | 2.49 | Zn 56% | −0.64 | 0.16 | −0.22 | −0.23 |
| 47 | 2.52 | Cl 98% | −0.38 | −0.36 | 0.96 | 0.07 |
| 48 | 2.57 | Zn 57% | −0.15 | 0.20 | −0.06 | 0.00 |
| 49 | 2.59 | Zn 42% | −0.05 | 0.72 | 0.39 | 0.35 |
| 50 | 2.64 | Zn 37% | 0.17 | 0.76 | 0.47 | 0.47 |
| 51 | 2.65 | Zn 45% | 0.35 | 0.65 | 0.54 | 0.51 |
| 52 | 2.67 | Se 43% | 0.53 | 0.65 | 0.37 | 0.52 |
| 53 | 2.68 | Zn 43% | 0.40 | 0.36 | 0.23 | 0.33 |
| 54 | 2.69 | Cl 67% | −0.02 | −0.07 | 0.44 | 0.12 |
| 55 | 2.73 | Zn 37% | 0.56 | 0.51 | 0.52 | 0.53 |
| 56 | 2.76 | Zn 60% | −0.07 | 0.42 | 0.39 | 0.25 |
| 57 | 2.79 | Zn 37% | 1.06 | 1.00 | 0.81 | 0.95 |
| 58 | 2.84 | Cl 44% | 0.31 | 1.18 | 0.86 | 0.78 |
| 59 | 2.87 | Zn 38% | 0.61 | 0.67 | 1.43 | 0.91 |
| 60 | 2.87 | Cl 59% | 0.61 | 0.67 | 1.43 | 0.91 |
| 61 | 2.91 | Zn 45% | 0.02 | 0.77 | 0.44 | 0.41 |
| 62 | 2.96 | Zn 41% | 0.39 | 0.63 | 0.47 | 0.50 |
| 63 | 2.98 | Zn 35% | 0.46 | 0.89 | 0.35 | 0.57 |
| 64 | 2.99 | Zn 40% | 0.56 | 0.66 | 0.38 | 0.53 |
| 65 | 3.06 | Cl 42% | 0.67 | 0.84 | 0.70 | 0.73 |
| 66 | 3.09 | Cl 42% | 0.93 | 0.96 | 1.00 | 0.96 |
| 67 | 3.10 | Cl 50% | 1.00 | 0.83 | 1.06 | 0.96 |
| 68 | 3.10 | Cl 33% | 0.72 | 0.68 | 0.81 | 0.73 |
| 69 | 3.11 | Cl 36% | 0.72 | 0.68 | 0.81 | 0.73 |
| 70 | 3.12 | Cl 37% | 0.39 | 0.65 | 0.84 | 0.63 |
| 71 | 3.21 | Se 52% | 2.28 | 0.28 | 0.55 | 1.03 |
| 72 | 3.40 | Cl 65% | 0.40 | 1.65 | 0.67 | 0.91 |
| 73 | 3.52 | Zn 56% | 0.90 | 0.28 | 0.68 | 0.62 |
| 74 | 3.61 | Zn 63% | 0.71 | 0.26 | 0.60 | 0.52 |
| 75 | 3.82 | Se 47% | 0.52 | 1.21 | 0.51 | 0.74 |
| 76 | 4.10 | Cl 72% | 0.55 | 0.06 | −0.01 | 0.20 |
| 77 | 4.13 | Cl 72% | 0.60 | 0.16 | 0.17 | 0.31 |
| 78 | 4.42 | Cl 63% | 0.21 | 0.55 | 0.19 | 0.32 |
| 79 | 4.64 | Zn 52% | 0.51 | 0.77 | 0.43 | 0.57 |
| 80 | 4.77 | Se 45% | 0.56 | 1.04 | 0.44 | 0.68 |
| 81 | 4.80 | Zn 45% | 0.58 | 0.84 | 0.36 | 0.60 |
| 82 | 4.92 | Zn 55% | 0.74 | 0.40 | 0.36 | 0.50 |
| 83 | 5.06 | Se 61% | −0.75 | 2.70 | 0.60 | 0.85 |
| 84 | 5.10 | Zn 56% | 0.73 | 0.44 | 0.39 | 0.52 |
| 85 | 5.19 | Zn 65% | 0.54 | 0.81 | 0.39 | 0.58 |
| 86 | 5.26 | Se 65% | −0.20 | 2.03 | 0.62 | 0.82 |
| 87 | 5.27 | Se 61% | −0.02 | 1.80 | 0.63 | 0.80 |
| 88 | 5.31 | Zn 74% | 0.31 | 1.07 | 0.42 | 0.60 |
| 89 | 5.34 | Zn 76% | 0.28 | 1.08 | 0.43 | 0.60 |
| 90 | 5.39 | Se 51% | 0.34 | 1.20 | 0.41 | 0.65 |
| 91 | 5.46 | Zn 66% | 0.15 | 1.23 | 0.57 | 0.65 |
| 92 | 5.46 | Se 47% | 0.15 | 1.23 | 0.57 | 0.65 |
| 93 | 5.50 | Zn 65% | 0.77 | 0.13 | 0.23 | 0.38 |
| 94 | 5.53 | Zn 49% | 0.77 | 0.85 | 0.39 | 0.67 |
| 95 | 5.75 | Zn 55% | 0.59 | 0.87 | 0.37 | 0.61 |
| 96 | 5.95 | Se 64% | 1.07 | 0.67 | 0.50 | 0.75 |
| 97 | 5.98 | Se 45% | 0.27 | 0.35 | 0.51 | 0.37 |
| 98 | 6.00 | Se 67% | 0.14 | 0.79 | 0.38 | 0.43 |
| 99 | 6.07 | Se 68% | 0.05 | 1.03 | 0.36 | 0.48 |
| 100 | 6.13 | Se 50% | 0.20 | 1.54 | 0.22 | 0.65 |
| 101 | 6.20 | Se 60% | 0.96 | 0.65 | 0.49 | 0.70 |
| 102 | 6.28 | Se 66% | 1.22 | 0.87 | 0.47 | 0.85 |
| 103 | 6.34 | Se 62% | −0.63 | 1.29 | 0.08 | 0.25 |
| 104 | 6.46 | Se 53% | 0.99 | 0.56 | 0.65 | 0.73 |
| 105 | 6.48 | Se 56% | 0.54 | 0.53 | 0.67 | 0.58 |
| 106 | 6.52 | Se 59% | 0.33 | 0.76 | 0.53 | 0.54 |
| 107 | 6.53 | Se 45% | 1.21 | 0.75 | 0.64 | 0.87 |
| 108 | 6.55 | Se 53% | 1.03 | 0.72 | 0.61 | 0.79 |
| 109 | 6.57 | Se 53% | 0.72 | 0.57 | 0.60 | 0.63 |
| 110 | 6.58 | Se 58% | 0.72 | 0.57 | 0.60 | 0.63 |
| 111 | 6.61 | Se 52% | 0.79 | 0.63 | 0.59 | 0.67 |
| 112 | 6.62 | Se 56% | 0.86 | 0.70 | 0.48 | 0.68 |
| 113 | 6.65 | Se 56% | 0.45 | 0.82 | 0.65 | 0.64 |
| 114 | 6.68 | Se 56% | 0.72 | 0.80 | 0.63 | 0.72 |
| 115 | 6.69 | Se 56% | 0.84 | 0.81 | 0.59 | 0.74 |
| 116 | 6.72 | Se 55% | 1.11 | 0.63 | 0.54 | 0.76 |
| 117 | 6.73 | Se 54% | 0.98 | 1.07 | 0.62 | 0.89 |
| 118 | 6.76 | Se 54% | 1.08 | 1.20 | 0.60 | 0.96 |
| 119 | 6.78 | Se 52% | 1.02 | 0.93 | 0.55 | 0.84 |
| 120 | 6.81 | Cl 83% | 1.42 | 1.45 | 0.86 | 1.24 |
| 121 | 6.83 | Zn 46% | 0.78 | 1.36 | 0.65 | 0.93 |
| 122 | 6.88 | Se 53% | 0.74 | 1.21 | 0.63 | 0.86 |
| 123 | 6.93 | Se 49% | 0.49 | 1.06 | 0.57 | 0.71 |
| 124 | 6.94 | Cl 63% | 0.86 | 2.46 | 0.74 | 1.35 |
| 125 | 6.95 | Se 50% | 1.03 | 1.48 | 0.60 | 1.04 |
| 126 | 6.97 | Se 54% | 0.61 | 1.26 | 0.67 | 0.85 |
| 127 | 6.98 | Cl 71% | 0.89 | 2.60 | 0.86 | 1.45 |
| 128 | 7.04 | Se 56% | 0.66 | 1.14 | 0.69 | 0.83 |
| 129 | 7.06 | Se 50% | 0.84 | 1.26 | 0.48 | 0.86 |
| 130 | 7.09 | Se 52% | 0.76 | 1.14 | 0.49 | 0.80 |
| 131 | 7.11 | Cl 72% | 2.45 | 0.42 | 0.56 | 1.14 |
| 132 | 7.19 | Se 51% | 0.80 | 1.23 | 0.49 | 0.84 |
| 133 | 7.25 | Se 49% | 0.84 | 1.09 | 0.44 | 0.79 |
| 134 | 7.27 | Se 49% | 0.96 | 1.27 | 0.56 | 0.93 |
| 135 | 7.28 | Cl 44% | 1.62 | 1.08 | 1.06 | 1.25 |
| 136 | 7.29 | Zn 40% | 1.62 | 1.08 | 1.06 | 1.25 |
| 137 | 7.36 | Zn 46% | 1.23 | 1.13 | 0.39 | 0.92 |
| 138 | 7.37 | Cl 64% | 2.03 | 0.83 | 1.33 | 1.40 |
| 139 | 7.46 | Zn 44% | 1.05 | 1.18 | 0.42 | 0.88 |
| 140 | 7.48 | Cl 59% | 2.18 | 0.55 | 0.79 | 1.17 |
| 141 | 7.57 | Cl 61% | 2.21 | 0.63 | 0.91 | 1.25 |
| 142 | 7.76 | Cl 55% | 0.50 | 1.92 | 0.65 | 1.02 |
| 143 | 7.79 | Cl 60% | 2.11 | 0.40 | 0.60 | 1.04 |
| 144 | 7.80 | Cl 59% | 2.18 | 0.39 | 0.61 | 1.06 |
| 145 | 7.89 | Zn 44% | 1.26 | 0.83 | 0.31 | 0.80 |
| 146 | 7.99 | Cl 74% | 0.64 | 1.89 | 1.49 | 1.34 |
| 147 | 8.10 | Cl 78% | 1.27 | 1.88 | 1.24 | 1.46 |
| 148 | 8.12 | Cl 79% | 1.39 | 1.90 | 1.31 | 1.53 |
| 149 | 8.14 | Cl 73% | 2.00 | 0.90 | 1.74 | 1.55 |
| 150 | 8.16 | Cl 73% | 2.15 | 0.84 | 1.23 | 1.41 |
| 151 | 8.24 | Cl 75% | 2.21 | 0.89 | 1.25 | 1.45 |
| 152 | 8.28 | Cl 74% | 2.03 | 0.88 | 1.94 | 1.62 |
| 153 | 8.38 | S 76% | 1.48 | 0.58 | 0.72 | 0.93 |
| 154 | 8.46 | Cl 48% | 1.45 | 1.05 | 0.43 | 0.98 |
| 155 | 8.66 | S 78% | 1.32 | 0.70 | 0.54 | 0.86 |
| 156 | 8.78 | Cl 89% | 0.41 | 1.86 | 0.77 | 1.01 |
| 157 | 9.07 | Cl 89% | 1.16 | 0.71 | 0.94 | 0.94 |
| 158 | 9.11 | Cl 71% | 1.26 | 0.62 | 0.91 | 0.93 |
| 159 | 9.11 | S 65% | 1.26 | 0.50 | 0.65 | 0.80 |
| 160 | 9.17 | S 85% | 1.56 | 0.64 | 0.46 | 0.89 |
| 161 | 9.23 | S 82% | 1.01 | 1.10 | 0.55 | 0.89 |
| 162 | 9.36 | S 79% | 0.81 | 1.21 | 0.59 | 0.87 |
| 163 | 9.47 | S 81% | 0.70 | 1.26 | 0.58 | 0.85 |
| 164 | 9.51 | S 82% | 0.55 | 1.24 | 0.61 | 0.80 |
| 165 | 9.55 | S 82% | 0.68 | 1.08 | 0.53 | 0.76 |
| 166 | 9.73 | S 75% | 0.90 | 1.07 | 0.42 | 0.80 |
| 167 | 9.78 | S 80% | 0.95 | 1.05 | 0.49 | 0.83 |
| 168 | 9.87 | S 84% | 0.62 | 1.01 | 0.55 | 0.72 |

Over the whole mesh, with the branches numbered by frequency at each wave vector:

| Branch | Range (THz) | Mean γ | Its standard deviation | Heat capacity at 300 K (k) | Mostly |
| --- | --- | --- | --- | --- | --- |
| 1 | 0.10 to 1.23 | 0.67 | 0.88 | 0.998 | Se 38% |
| 2 | 0.20 to 1.27 | 0.86 | 0.72 | 0.998 | Se 36% |
| 3 | 0.32 to 1.35 | 1.33 | 0.78 | 0.997 | Zn 37% |
| 4 | 0.71 to 1.39 | 1.34 | 0.77 | 0.997 | Zn 38% |
| 5 | 0.73 to 1.45 | 1.41 | 0.76 | 0.997 | Zn 36% |
| 6 | 1.01 to 1.52 | 1.26 | 1.13 | 0.996 | Zn 37% |
| 7 | 1.11 to 1.55 | 1.08 | 0.94 | 0.996 | Zn 36% |
| 8 | 1.21 to 1.62 | 1.08 | 1.15 | 0.996 | Zn 35% |
| 9 | 1.30 to 1.65 | 0.51 | 0.71 | 0.995 | Zn 34% |
| 10 | 1.31 to 1.69 | 0.62 | 0.65 | 0.995 | Zn 37% |
| 11 | 1.32 to 1.73 | 0.55 | 0.52 | 0.995 | Zn 37% |
| 12 | 1.37 to 1.75 | 0.51 | 0.57 | 0.994 | Zn 38% |
| 13 | 1.42 to 1.78 | 0.44 | 0.44 | 0.994 | Zn 39% |
| 14 | 1.49 to 1.79 | 0.42 | 0.56 | 0.994 | Zn 41% |
| 15 | 1.56 to 1.82 | 0.41 | 0.54 | 0.994 | Zn 40% |
| 16 | 1.58 to 1.83 | 0.27 | 0.43 | 0.994 | Zn 43% |
| 17 | 1.61 to 1.87 | 0.36 | 0.47 | 0.993 | Zn 41% |
| 18 | 1.65 to 1.90 | 0.26 | 0.44 | 0.993 | Zn 42% |
| 19 | 1.66 to 1.93 | 0.28 | 0.39 | 0.993 | Zn 41% |
| 20 | 1.71 to 1.95 | 0.22 | 0.38 | 0.993 | Zn 44% |
| 21 | 1.76 to 1.97 | 0.18 | 0.37 | 0.992 | Zn 43% |
| 22 | 1.79 to 2.01 | 0.19 | 0.31 | 0.992 | Zn 42% |
| 23 | 1.87 to 2.03 | 0.17 | 0.32 | 0.992 | Zn 43% |
| 24 | 1.88 to 2.05 | 0.22 | 0.36 | 0.992 | Zn 41% |
| 25 | 1.90 to 2.09 | 0.23 | 0.34 | 0.992 | Zn 40% |
| 26 | 1.93 to 2.09 | 0.23 | 0.32 | 0.991 | Zn 42% |
| 27 | 1.96 to 2.12 | 0.25 | 0.33 | 0.991 | Zn 41% |
| 28 | 1.97 to 2.13 | 0.32 | 0.37 | 0.991 | Zn 43% |
| 29 | 1.99 to 2.15 | 0.31 | 0.30 | 0.991 | Zn 42% |
| 30 | 2.02 to 2.17 | 0.35 | 0.27 | 0.991 | Zn 41% |
| 31 | 2.04 to 2.19 | 0.33 | 0.26 | 0.990 | Zn 42% |
| 32 | 2.07 to 2.22 | 0.35 | 0.27 | 0.990 | Zn 42% |
| 33 | 2.10 to 2.24 | 0.40 | 0.32 | 0.990 | Zn 42% |
| 34 | 2.13 to 2.28 | 0.42 | 0.32 | 0.990 | Zn 42% |
| 35 | 2.16 to 2.31 | 0.39 | 0.35 | 0.989 | Zn 42% |
| 36 | 2.18 to 2.35 | 0.32 | 0.31 | 0.989 | Zn 44% |
| 37 | 2.20 to 2.37 | 0.42 | 0.28 | 0.989 | Zn 40% |
| 38 | 2.22 to 2.40 | 0.49 | 0.43 | 0.989 | Zn 42% |
| 39 | 2.28 to 2.42 | 0.46 | 0.37 | 0.988 | Zn 43% |
| 40 | 2.30 to 2.45 | 0.37 | 0.31 | 0.988 | Zn 42% |
| 41 | 2.32 to 2.49 | 0.36 | 0.28 | 0.988 | Zn 42% |
| 42 | 2.34 to 2.53 | 0.36 | 0.28 | 0.988 | Zn 41% |
| 43 | 2.35 to 2.54 | 0.31 | 0.32 | 0.987 | Zn 45% |
| 44 | 2.39 to 2.56 | 0.30 | 0.30 | 0.987 | Zn 41% |
| 45 | 2.44 to 2.59 | 0.29 | 0.28 | 0.987 | Zn 43% |
| 46 | 2.46 to 2.64 | 0.35 | 0.25 | 0.986 | Zn 40% |
| 47 | 2.48 to 2.67 | 0.32 | 0.19 | 0.986 | Zn 38% |
| 48 | 2.50 to 2.69 | 0.38 | 0.21 | 0.986 | Zn 39% |
| 49 | 2.53 to 2.71 | 0.37 | 0.21 | 0.986 | Zn 38% |
| 50 | 2.56 to 2.73 | 0.41 | 0.22 | 0.985 | Zn 40% |
| 51 | 2.59 to 2.75 | 0.47 | 0.24 | 0.985 | Zn 38% |
| 52 | 2.59 to 2.77 | 0.52 | 0.25 | 0.985 | Zn 37% |
| 53 | 2.63 to 2.79 | 0.48 | 0.23 | 0.984 | Zn 38% |
| 54 | 2.64 to 2.81 | 0.47 | 0.20 | 0.984 | Zn 37% |
| 55 | 2.67 to 2.84 | 0.52 | 0.22 | 0.984 | Zn 34% |
| 56 | 2.72 to 2.90 | 0.52 | 0.20 | 0.984 | Zn 36% |
| 57 | 2.75 to 2.94 | 0.57 | 0.17 | 0.983 | Zn 35% |
| 58 | 2.77 to 2.98 | 0.53 | 0.23 | 0.983 | Zn 36% |
| 59 | 2.81 to 2.99 | 0.50 | 0.17 | 0.982 | Zn 37% |
| 60 | 2.84 to 3.01 | 0.55 | 0.19 | 0.982 | Zn 36% |
| 61 | 2.86 to 3.04 | 0.53 | 0.17 | 0.982 | Zn 36% |
| 62 | 2.90 to 3.05 | 0.53 | 0.15 | 0.981 | Zn 36% |
| 63 | 2.95 to 3.08 | 0.51 | 0.17 | 0.981 | Zn 38% |
| 64 | 2.96 to 3.12 | 0.57 | 0.17 | 0.980 | Zn 35% |
| 65 | 3.02 to 3.14 | 0.59 | 0.19 | 0.980 | Zn 32% |
| 66 | 3.06 to 3.25 | 0.71 | 0.32 | 0.979 | Se 36% |
| 67 | 3.08 to 3.26 | 0.65 | 0.26 | 0.979 | Zn 31% |
| 68 | 3.10 to 3.28 | 0.59 | 0.21 | 0.978 | Cl 36% |
| 69 | 3.12 to 3.45 | 0.60 | 0.19 | 0.978 | Zn 39% |
| 70 | 3.16 to 3.50 | 0.71 | 0.20 | 0.977 | Cl 44% |
| 71 | 3.20 to 3.56 | 0.70 | 0.21 | 0.976 | Cl 46% |
| 72 | 3.35 to 3.60 | 0.73 | 0.32 | 0.975 | Cl 48% |
| 73 | 3.39 to 3.74 | 0.54 | 0.17 | 0.974 | Zn 53% |
| 74 | 3.44 to 3.77 | 0.43 | 0.18 | 0.973 | Zn 52% |
| 75 | 3.75 to 4.02 | 0.50 | 0.25 | 0.968 | Zn 37% |
| 76 | 3.83 to 4.09 | 0.40 | 0.12 | 0.967 | Cl 55% |
| 77 | 3.88 to 4.24 | 0.37 | 0.19 | 0.965 | Cl 54% |
| 78 | 3.99 to 4.41 | 0.41 | 0.18 | 0.963 | Cl 42% |
| 79 | 4.10 to 4.63 | 0.50 | 0.14 | 0.961 | Zn 45% |
| 80 | 4.23 to 4.77 | 0.58 | 0.06 | 0.958 | Zn 52% |
| 81 | 4.39 to 4.85 | 0.62 | 0.06 | 0.955 | Zn 51% |
| 82 | 4.52 to 5.04 | 0.61 | 0.05 | 0.952 | Zn 52% |
| 83 | 4.84 to 5.11 | 0.62 | 0.06 | 0.949 | Zn 53% |
| 84 | 4.94 to 5.15 | 0.65 | 0.10 | 0.947 | Zn 44% |
| 85 | 5.02 to 5.22 | 0.66 | 0.09 | 0.946 | Zn 44% |
| 86 | 5.08 to 5.28 | 0.63 | 0.08 | 0.944 | Zn 51% |
| 87 | 5.20 to 5.41 | 0.65 | 0.09 | 0.943 | Se 42% |
| 88 | 5.25 to 5.43 | 0.73 | 0.05 | 0.942 | Se 59% |
| 89 | 5.29 to 5.50 | 0.66 | 0.07 | 0.941 | Se 46% |
| 90 | 5.31 to 5.54 | 0.63 | 0.10 | 0.940 | Se 46% |
| 91 | 5.33 to 5.56 | 0.64 | 0.04 | 0.939 | Se 47% |
| 92 | 5.35 to 5.67 | 0.63 | 0.04 | 0.938 | Zn 47% |
| 93 | 5.46 to 5.71 | 0.64 | 0.04 | 0.936 | Zn 50% |
| 94 | 5.53 to 5.76 | 0.63 | 0.02 | 0.935 | Zn 51% |
| 95 | 5.66 to 5.89 | 0.62 | 0.03 | 0.933 | Zn 47% |
| 96 | 5.79 to 5.96 | 0.56 | 0.07 | 0.930 | Se 44% |
| 97 | 5.89 to 6.01 | 0.58 | 0.08 | 0.928 | Se 48% |
| 98 | 5.96 to 6.08 | 0.59 | 0.07 | 0.926 | Se 56% |
| 99 | 6.05 to 6.10 | 0.62 | 0.07 | 0.925 | Se 58% |
| 100 | 6.09 to 6.18 | 0.59 | 0.04 | 0.924 | Se 60% |
| 101 | 6.12 to 6.22 | 0.56 | 0.08 | 0.923 | Se 61% |
| 102 | 6.16 to 6.31 | 0.65 | 0.12 | 0.921 | Se 61% |
| 103 | 6.25 to 6.44 | 0.58 | 0.09 | 0.919 | Se 62% |
| 104 | 6.31 to 6.48 | 0.65 | 0.09 | 0.918 | Se 61% |
| 105 | 6.37 to 6.51 | 0.70 | 0.06 | 0.916 | Se 58% |
| 106 | 6.41 to 6.52 | 0.58 | 0.09 | 0.915 | Se 59% |
| 107 | 6.45 to 6.54 | 0.68 | 0.08 | 0.915 | Se 57% |
| 108 | 6.50 to 6.59 | 0.71 | 0.07 | 0.914 | Se 56% |
| 109 | 6.51 to 6.61 | 0.75 | 0.05 | 0.913 | Se 54% |
| 110 | 6.57 to 6.64 | 0.77 | 0.07 | 0.912 | Se 53% |
| 111 | 6.59 to 6.66 | 0.77 | 0.08 | 0.911 | Se 53% |
| 112 | 6.62 to 6.68 | 0.81 | 0.10 | 0.911 | Se 54% |
| 113 | 6.65 to 6.69 | 0.83 | 0.07 | 0.910 | Se 53% |
| 114 | 6.68 to 6.73 | 0.78 | 0.08 | 0.909 | Se 53% |
| 115 | 6.69 to 6.75 | 0.81 | 0.07 | 0.909 | Se 52% |
| 116 | 6.73 to 6.79 | 0.83 | 0.04 | 0.908 | Se 51% |
| 117 | 6.73 to 6.81 | 0.84 | 0.06 | 0.907 | Se 49% |
| 118 | 6.76 to 6.83 | 0.92 | 0.10 | 0.907 | Se 41% |
| 119 | 6.79 to 6.86 | 0.92 | 0.07 | 0.906 | Se 44% |
| 120 | 6.80 to 6.88 | 0.93 | 0.11 | 0.906 | Se 41% |
| 121 | 6.83 to 6.92 | 0.87 | 0.06 | 0.905 | Se 43% |
| 122 | 6.88 to 6.94 | 0.92 | 0.10 | 0.904 | Se 37% |
| 123 | 6.90 to 6.96 | 0.95 | 0.12 | 0.904 | Se 38% |
| 124 | 6.92 to 6.97 | 0.95 | 0.11 | 0.903 | Se 39% |
| 125 | 6.95 to 6.98 | 0.97 | 0.08 | 0.903 | Se 42% |
| 126 | 6.97 to 7.02 | 0.92 | 0.06 | 0.902 | Se 42% |
| 127 | 6.99 to 7.05 | 0.95 | 0.18 | 0.902 | Se 37% |
| 128 | 7.00 to 7.09 | 0.94 | 0.17 | 0.901 | Se 38% |
| 129 | 7.03 to 7.12 | 0.95 | 0.20 | 0.900 | Se 36% |
| 130 | 7.04 to 7.15 | 0.93 | 0.12 | 0.899 | Se 40% |
| 131 | 7.06 to 7.23 | 1.05 | 0.14 | 0.898 | Zn 37% |
| 132 | 7.13 to 7.27 | 1.09 | 0.18 | 0.897 | Zn 37% |
| 133 | 7.16 to 7.28 | 1.01 | 0.10 | 0.896 | Zn 39% |
| 134 | 7.16 to 7.34 | 1.04 | 0.13 | 0.895 | Zn 40% |
| 135 | 7.22 to 7.35 | 1.03 | 0.18 | 0.894 | Zn 41% |
| 136 | 7.23 to 7.37 | 1.08 | 0.19 | 0.894 | Zn 42% |
| 137 | 7.26 to 7.38 | 1.07 | 0.13 | 0.893 | Zn 42% |
| 138 | 7.27 to 7.45 | 1.07 | 0.14 | 0.892 | Zn 41% |
| 139 | 7.31 to 7.49 | 1.08 | 0.15 | 0.891 | Zn 40% |
| 140 | 7.36 to 7.58 | 1.10 | 0.18 | 0.889 | Cl 40% |
| 141 | 7.39 to 7.68 | 1.11 | 0.14 | 0.888 | Cl 45% |
| 142 | 7.44 to 7.76 | 1.02 | 0.14 | 0.886 | Cl 46% |
| 143 | 7.46 to 7.78 | 1.11 | 0.12 | 0.884 | Cl 53% |
| 144 | 7.53 to 7.85 | 1.08 | 0.08 | 0.883 | Cl 52% |
| 145 | 7.72 to 7.96 | 1.18 | 0.13 | 0.878 | Cl 61% |
| 146 | 7.88 to 8.07 | 1.38 | 0.08 | 0.874 | Cl 75% |
| 147 | 7.90 to 8.15 | 1.36 | 0.07 | 0.872 | Cl 72% |
| 148 | 7.91 to 8.19 | 1.40 | 0.07 | 0.871 | Cl 74% |
| 149 | 7.95 to 8.27 | 1.42 | 0.09 | 0.870 | Cl 73% |
| 150 | 8.16 to 8.39 | 1.36 | 0.08 | 0.866 | Cl 71% |
| 151 | 8.25 to 8.41 | 1.25 | 0.12 | 0.864 | Cl 68% |
| 152 | 8.28 to 8.43 | 1.25 | 0.12 | 0.863 | Cl 62% |
| 153 | 8.40 to 8.70 | 0.93 | 0.12 | 0.856 | S 70% |
| 154 | 8.47 to 8.96 | 0.91 | 0.06 | 0.851 | S 67% |
| 155 | 8.66 to 9.07 | 0.92 | 0.06 | 0.846 | Cl 41% |
| 156 | 8.79 to 9.14 | 0.93 | 0.04 | 0.844 | Cl 68% |
| 157 | 8.96 to 9.16 | 0.91 | 0.02 | 0.841 | Cl 56% |
| 158 | 9.05 to 9.25 | 0.92 | 0.09 | 0.839 | Cl 59% |
| 159 | 9.08 to 9.28 | 0.89 | 0.10 | 0.838 | S 49% |
| 160 | 9.15 to 9.32 | 0.90 | 0.04 | 0.837 | S 53% |
| 161 | 9.20 to 9.34 | 0.91 | 0.03 | 0.835 | S 62% |
| 162 | 9.33 to 9.42 | 0.84 | 0.03 | 0.832 | S 78% |
| 163 | 9.36 to 9.51 | 0.82 | 0.02 | 0.829 | S 80% |
| 164 | 9.50 to 9.54 | 0.81 | 0.03 | 0.827 | S 80% |
| 165 | 9.52 to 9.59 | 0.79 | 0.02 | 0.826 | S 79% |
| 166 | 9.61 to 9.77 | 0.79 | 0.01 | 0.822 | S 77% |
| 167 | 9.76 to 9.89 | 0.76 | 0.03 | 0.817 | S 81% |
| 168 | 9.88 to 10.10 | 0.69 | 0.02 | 0.812 | S 80% |

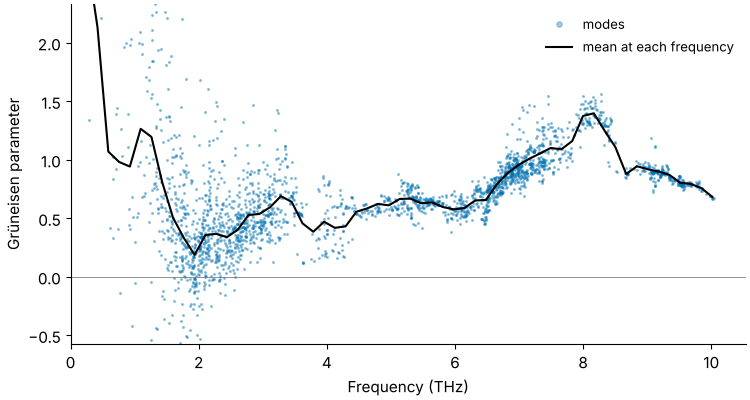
The volume Grüneisen parameters of 2,500 modes of ordering F1-54 picked at random from the mesh, of which 28 lie outside the plot. A positive one softens as the crystal swells. Modes with a negative one hold 3.9% of the heat capacity at 300 K.

#### Expansion to first order

Warming at a fixed cell builds up a thermal pressure, positive in compression, whose slope with temperature is Σ c·γᵢ/V over the modes, where c is a mode's heat capacity. Letting the cell yield turns that into α = S·Σ c·γ/V. At 300 K, Cv = 2.8165 k per atom and V = 23.506 Å³ per atom, so Cv/V = 1.6543 MPa/K.

| Direction | γ, weighted by heat capacity | Thermal pressure's slope (MPa/K) | α (10⁻⁶/K) |
| --- | --- | --- | --- |
| xx | 0.701 | 1.159 | 6.88 |
| yy | 0.732 | 1.210 | 7.49 |
| zz | 0.612 | 1.012 | 19.32 |
| yz | 0.013 | 0.022 | 1.03 |
| xz | 0.000 | −0.001 | 0.49 |
| xy | 0.003 | 0.004 | 0.26 |

The first three add up to a volume coefficient of 33.7×10⁻⁶/K, and the shears are engineering strains. The tensor's principal values are 6.9, 7.5, 19.3×10⁻⁶/K. Zero-point motion alone swells the static cell by 0.46% in volume. The heat capacity at constant pressure adds T·V·α·C·α, which is 0.0187 k per atom at 300 K.

| T (K) | γ = αBV/Cv | α along a (10⁻⁶/K) | along b | along c | α volume | Volume over the static one (%) | Cp (J/(K mol of atoms)) |
| --- | --- | --- | --- | --- | --- | --- | --- |
| 30 | 0.644 | −0.03 | −0.11 | 6.55 | 6.28 | 0.465 | 4.349 |
| 40 | 0.602 | 0.23 | 0.14 | 8.66 | 8.88 | 0.472 | 6.576 |
| 50 | 0.588 | 0.60 | 0.59 | 10.25 | 11.30 | 0.483 | 8.561 |
| 75 | 0.593 | 1.90 | 2.14 | 13.05 | 17.02 | 0.518 | 12.796 |
| 100 | 0.607 | 3.22 | 3.63 | 14.96 | 21.79 | 0.567 | 16.013 |
| 125 | 0.618 | 4.27 | 4.77 | 16.28 | 25.34 | 0.626 | 18.301 |
| 150 | 0.626 | 5.05 | 5.59 | 17.20 | 27.86 | 0.693 | 19.903 |
| 200 | 0.634 | 6.02 | 6.60 | 18.32 | 30.98 | 0.841 | 21.858 |
| 250 | 0.639 | 6.56 | 7.15 | 18.92 | 32.68 | 1.000 | 22.929 |
| 300 | 0.641 | 6.88 | 7.47 | 19.28 | 33.68 | 1.166 | 23.573 |
| 350 | 0.643 | 7.08 | 7.68 | 19.50 | 34.32 | 1.336 | 23.991 |
| 400 | 0.644 | 7.22 | 7.81 | 19.65 | 34.75 | 1.509 | 24.281 |
| 450 | 0.644 | 7.32 | 7.91 | 19.76 | 35.05 | 1.684 | 24.493 |
| 500 | 0.645 | 7.39 | 7.98 | 19.83 | 35.26 | 1.859 | 24.655 |
| 600 | 0.646 | 7.48 | 8.07 | 19.93 | 35.55 | 2.214 | 24.890 |
| 700 | 0.646 | 7.53 | 8.13 | 19.99 | 35.72 | 2.570 | 25.057 |
| 800 | 0.646 | 7.57 | 8.17 | 20.03 | 35.84 | 2.928 | 25.187 |
| 900 | 0.646 | 7.60 | 8.19 | 20.06 | 35.92 | 3.287 | 25.296 |
| 1000 | 0.647 | 7.61 | 8.21 | 20.08 | 35.97 | 3.646 | 25.391 |

Under 30 K the mesh is too coarse for the few modes that count.

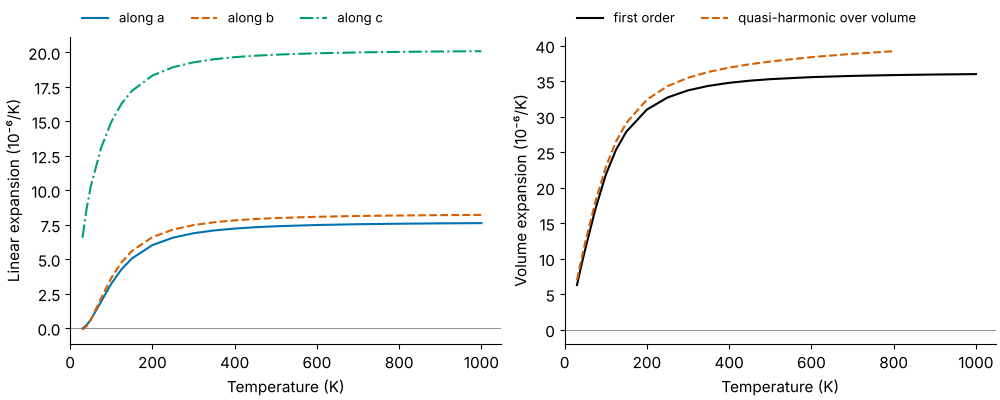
The coefficients of thermal expansion of ordering F1-54, along the conventional cell's axes to first order (left) and of its volume (right). The quasi-harmonic curve ends where its least free energy leaves the volumes in the fit, or at 1,000 K.

#### The quasi-harmonic approximation over volume

At each of these volumes the cell's shape and the atoms were relaxed in the static potential, and the phonons were calculated again. Energies are in meV per atom, the static one being measured from the static minimum.

| Change (%) | Volume (Å³/atom) | Static energy | Static pressure (GPa) | Lowest mode (THz) | Mean (THz) | Phonons' free energy at 0 K | 300 K | 600 K | 900 K | In the fit |
| --- | --- | --- | --- | --- | --- | --- | --- | --- | --- | --- |
| −3.5 | 22.683 | 3.27 | 1.359 | 0.10 | 5.038 | 31.25 | −27.62 | −166.75 | −345.58 | yes |
| −2.0 | 23.035 | 1.01 | 0.714 | 0.10 | 4.974 | 30.86 | −28.55 | −168.48 | −348.15 | yes |
| −1.0 | 23.270 | 0.24 | 0.336 | 0.11 | 4.935 | 30.61 | −29.13 | −169.59 | −349.79 | yes |
| 0.0 | 23.506 | 0.00 | 0.000 | 0.10 | 4.899 | 30.39 | −29.71 | −170.68 | −351.42 | yes |
| 1.0 | 23.741 | 0.22 | −0.294 | 0.10 | 4.867 | 30.19 | −30.20 | −171.62 | −352.81 | yes |
| 2.0 | 23.976 | 0.84 | −0.545 | 0.08 | 4.838 | 30.01 | −30.70 | −172.57 | −354.22 | yes |
| 3.5 | 24.328 | 2.38 | −0.839 | 0.06 | 4.800 | 29.78 | −31.41 | −173.94 | −356.25 | yes |
| 5.0 | 24.681 | 4.45 | −1.025 | 0.11i | 4.772 | 29.60 | −32.06 | −175.19 | −358.11 | no |
| 7.0 | 25.151 | 7.54 | −1.007 | 0.25i | 4.769 | 29.58 | −32.21 | −175.47 | −358.52 | no |
| 9.5 | 25.739 | 10.11 | −0.616 | 0.20i | 4.813 | 29.86 | −31.40 | −173.92 | −356.21 | no |

Modes that are imaginary or under 0.1 THz are left out of the sums, and take their entropy with them. So the fit uses the longest run of volumes round the static one in which a real lowest mode keeps a third of its frequency, the share that is left out changes by under 0.05%, the cell relaxed, and the results lie on smooth curves.

The static energy is fitted by a third-order Birch–Murnaghan curve, which gives the calculated pressures within 0.02 GPa, and the phonons' free energy by a parabola, which misses it at 300 K by at most 0.022 meV per atom. Their sum F is least at the equilibrium volume. There B = V·∂²F/∂V², α = (∂s/∂V)/B with s the entropy, and Cp = Cv + T·V·B·α².

| T (K) | Volume (Å³/atom) | B (GPa) | α volume (10⁻⁶/K) | The same to first order | Cp (J/(K mol of atoms)) |
| --- | --- | --- | --- | --- | --- |
| 0 | 23.6129 | 30.7 | 0.0 | 0.0 | 0.000 |
| 50 | 23.6195 | 30.5 | 12.2 | 11.3 | 8.584 |
| 75 | 23.6285 | 30.3 | 18.1 | 17.0 | 12.831 |
| 100 | 23.6404 | 30.1 | 22.9 | 21.8 | 16.053 |
| 125 | 23.6553 | 29.9 | 26.5 | 25.3 | 18.342 |
| 150 | 23.6717 | 29.7 | 29.1 | 27.9 | 19.942 |
| 200 | 23.7083 | 29.3 | 32.4 | 31.0 | 21.891 |
| 250 | 23.7478 | 28.9 | 34.3 | 32.7 | 22.956 |
| 300 | 23.7894 | 28.5 | 35.5 | 33.7 | 23.594 |
| 350 | 23.8321 | 28.1 | 36.3 | 34.3 | 24.008 |
| 400 | 23.8757 | 27.6 | 36.9 | 34.7 | 24.293 |
| 450 | 23.9202 | 27.2 | 37.4 | 35.0 | 24.501 |
| 500 | 23.9650 | 26.8 | 37.7 | 35.3 | 24.660 |
| 600 | 24.0567 | 26.1 | 38.4 | 35.5 | 24.887 |
| 700 | 24.1497 | 25.3 | 38.8 | 35.7 | 25.045 |
| 800 | 24.2439 | 24.6 | 39.2 | 35.8 | 25.165 |

By 900 K the least free energy has left the volumes in the fit, and no value is given.

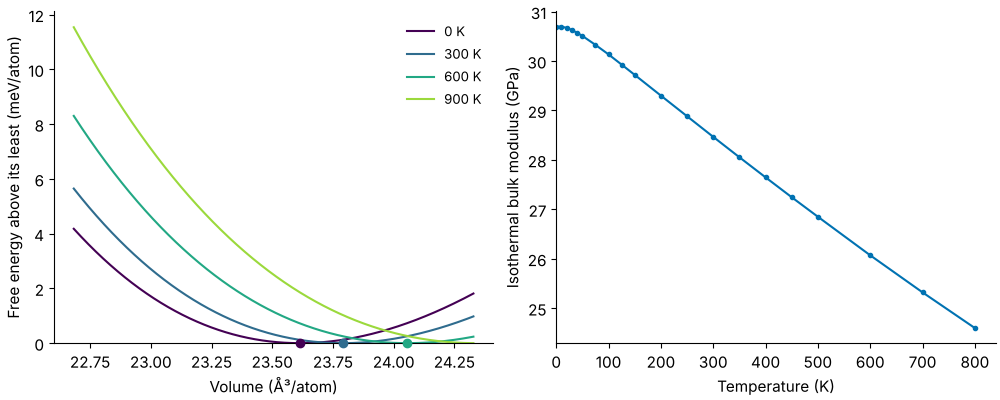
The fitted quasi-harmonic free energy of ordering F1-54 against volume, each curve measured from its own lowest value, with a dot on each minimum that lies inside the range (left). The bulk modulus is the curvature at the minimum (right).

#### Error bars

The first-order calculation was repeated with a supercell of 672 atoms, a mesh of 8×6×2 and strains of ±1.0%. Its lowest mode is 0.22 THz. At 300 K the two runs give the following.

| Run | α along a (10⁻⁶/K) | along b | along c | α volume | γ = αBV/Cv | Static B (GPa) | Cp (J/(K mol of atoms)) | Entropy (J/(K mol of atoms)) |
| --- | --- | --- | --- | --- | --- | --- | --- | --- |
| Main | 6.88 | 7.47 | 19.28 | 33.68 | 0.64 | 31.49 | 23.57 | 36.09 |
| Repeated | 7.35 | 7.32 | 19.63 | 34.46 | 0.66 | 31.48 | 23.58 | 36.10 |

The fit over volume was repeated without an outer volume.

| Fit | B (GPa) | α volume (10⁻⁶/K) |
| --- | --- | --- |
| All volumes | 28.47 | 35.46 |
| Without the smallest | 28.41 | 35.54 |
| Without the largest | 29.31 | 33.92 |

| Value | Source | Arithmetic | Change |
| --- | --- | --- | --- |
| Volume expansion, first order (10⁻⁶/K) | supercell, mesh and strain | 34.46 − 33.68 | 0.78 |
| Volume expansion, first order (10⁻⁶/K) | the two theories | 35.46 − 33.68 | 1.78 |
| Volume expansion, quasi-harmonic over volume (10⁻⁶/K) | the two theories | 33.68 − 35.46 | −1.78 |
| Volume expansion, quasi-harmonic over volume (10⁻⁶/K) | the fit's range | 33.92 − 35.46 | −1.54 |
| Grüneisen parameter, αBV/Cv | supercell, mesh and strain | 0.66 − 0.64 | 0.02 |
| Grüneisen parameter, αBV/Cv | the two theories | 1.78 × 0.0190, which is BV/Cv in 10⁶ K | 0.03 |
| Cp (J/(K mol of atoms)) | supercell, mesh and strain | 23.58 − 23.57 | 0.01 |
| Cp (J/(K mol of atoms)) | the expansion's bar | 2 × 1.94/33.68 × 0.16, which is Cp − Cv | 0.02 |
| Vibrational entropy (J/(K mol of atoms)) | supercell, mesh and strain | 36.10 − 36.09 | 0.01 |
| Static bulk modulus (GPa) | supercell, mesh and strain | 31.48 − 31.49 | −0.01 |
| Bulk modulus, quasi-harmonic over volume (GPa) | the fit's range | 29.31 − 28.47 | 0.84 |

A value's bar is the root of the sum of the squares of its changes, and at least one in the last place that is printed.

### Ordering F1-1

The ordering (Pm, 14 atoms) was taken from DFT and relaxed again in the learned potential, since phonons need a structure at rest in the forces that are used. Its volume went from 23.443 to 23.506 Å³ per atom, a change of 0.3%, and the furthest that an atom moved within the cell was 0.057 Å. The conventional cell is then a = 3.918, b = 3.898 and c = 21.620 Å, with α = 90.0°, β = 94.6° and γ = 90.0°.

The force constants come from moving each of the 14 atoms of the primitive cell by ±0.02 Å along three axes, in a supercell of 1764 atoms whose shortest repeat is 37.3 Å. On a mesh of 18×18×4 wave vectors, which avoids Γ, the frequencies reach 10.20 THz and average 4.90 THz. The lowest is 0.15 THz, so none is imaginary.

The mesh's modes are spread as follows, per atom of the crystal. Each mode is divided among the elements by their shares of its kinetic energy.

| Frequency (THz) | All | S | Cl | Zn | Se | Sb |
| --- | --- | --- | --- | --- | --- | --- |
| 0.00 to 0.34 | 0.0013 | 0.0000 | 0.0001 | 0.0005 | 0.0005 | 0.0002 |
| 0.34 to 0.68 | 0.0065 | 0.0002 | 0.0005 | 0.0023 | 0.0025 | 0.0010 |
| 0.68 to 1.02 | 0.0224 | 0.0005 | 0.0030 | 0.0080 | 0.0075 | 0.0034 |
| 1.02 to 1.36 | 0.0771 | 0.0012 | 0.0132 | 0.0277 | 0.0228 | 0.0121 |
| 1.36 to 1.70 | 0.1421 | 0.0026 | 0.0239 | 0.0547 | 0.0397 | 0.0213 |
| 1.70 to 2.04 | 0.2173 | 0.0048 | 0.0321 | 0.0919 | 0.0664 | 0.0221 |
| 2.04 to 2.38 | 0.2478 | 0.0067 | 0.0482 | 0.1033 | 0.0699 | 0.0198 |
| 2.38 to 2.72 | 0.2244 | 0.0063 | 0.0510 | 0.0889 | 0.0599 | 0.0184 |
| 2.72 to 3.06 | 0.2039 | 0.0041 | 0.0541 | 0.0720 | 0.0501 | 0.0236 |
| 3.06 to 3.40 | 0.1248 | 0.0020 | 0.0393 | 0.0476 | 0.0248 | 0.0111 |
| 3.40 to 3.74 | 0.0558 | 0.0004 | 0.0218 | 0.0276 | 0.0056 | 0.0004 |
| 3.74 to 4.08 | 0.0517 | 0.0005 | 0.0226 | 0.0184 | 0.0094 | 0.0008 |
| 4.08 to 4.42 | 0.0492 | 0.0005 | 0.0169 | 0.0206 | 0.0102 | 0.0010 |
| 4.42 to 4.76 | 0.0280 | 0.0006 | 0.0009 | 0.0131 | 0.0122 | 0.0012 |
| 4.76 to 5.10 | 0.0578 | 0.0008 | 0.0013 | 0.0263 | 0.0270 | 0.0024 |
| 5.10 to 5.44 | 0.1075 | 0.0012 | 0.0014 | 0.0312 | 0.0553 | 0.0183 |
| 5.44 to 5.78 | 0.0776 | 0.0009 | 0.0011 | 0.0401 | 0.0267 | 0.0088 |
| 5.78 to 6.12 | 0.0947 | 0.0003 | 0.0002 | 0.0230 | 0.0524 | 0.0188 |
| 6.12 to 6.46 | 0.0916 | 0.0005 | 0.0010 | 0.0241 | 0.0527 | 0.0134 |
| 6.46 to 6.80 | 0.2066 | 0.0006 | 0.0104 | 0.0792 | 0.1080 | 0.0083 |
| 6.80 to 7.14 | 0.2453 | 0.0007 | 0.0559 | 0.0868 | 0.0957 | 0.0061 |
| 7.14 to 7.48 | 0.1626 | 0.0012 | 0.0463 | 0.0671 | 0.0466 | 0.0014 |
| 7.48 to 7.82 | 0.0852 | 0.0012 | 0.0409 | 0.0343 | 0.0084 | 0.0004 |
| 7.82 to 8.16 | 0.0743 | 0.0034 | 0.0508 | 0.0191 | 0.0009 | 0.0000 |
| 8.16 to 8.50 | 0.0608 | 0.0024 | 0.0409 | 0.0168 | 0.0006 | 0.0001 |
| 8.50 to 8.84 | 0.0159 | 0.0084 | 0.0039 | 0.0034 | 0.0001 | 0.0000 |
| 8.84 to 9.18 | 0.0887 | 0.0303 | 0.0443 | 0.0139 | 0.0002 | 0.0000 |
| 9.18 to 9.52 | 0.0890 | 0.0604 | 0.0137 | 0.0146 | 0.0002 | 0.0000 |
| 9.52 to 9.86 | 0.0429 | 0.0330 | 0.0021 | 0.0076 | 0.0003 | 0.0000 |
| 9.86 to 10.20 | 0.0475 | 0.0386 | 0.0012 | 0.0073 | 0.0005 | 0.0000 |

#### Heat capacity and entropy

With x = hν/kT, a mode adds k·x²eˣ/(eˣ − 1)² to the heat capacity, k[x/(eˣ − 1) − ln(1 − e⁻ˣ)] to the entropy, and hν/2 + kT ln(1 − e⁻ˣ) to the free energy. These are averaged over the mesh, and given per atom. The mean square frequency is 30.82 THz², which corresponds to a Debye temperature of (h/k)·√(5⟨ν²⟩/3) = 344 K.

| T (K) | Free energy (meV) | Energy (meV) | Entropy (k) | Cv (k) | Cv (J/(g K)) |
| --- | --- | --- | --- | --- | --- |
| 0 | 30.42 | 30.42 | 0.0000 | 0.0000 | 0.0000 |
| 30 | 30.26 | 30.85 | 0.2277 | 0.5227 | 0.0674 |
| 40 | 29.98 | 31.42 | 0.4156 | 0.7911 | 0.1020 |
| 50 | 29.54 | 32.20 | 0.6183 | 1.0300 | 0.1328 |
| 75 | 27.65 | 34.99 | 1.1360 | 1.5382 | 0.1983 |
| 100 | 24.66 | 38.74 | 1.6342 | 1.9229 | 0.2479 |
| 125 | 20.63 | 43.19 | 2.0944 | 2.1959 | 0.2831 |
| 150 | 15.66 | 48.14 | 2.5126 | 2.3865 | 0.3077 |
| 200 | 3.23 | 58.98 | 3.2345 | 2.6176 | 0.3374 |
| 250 | −12.03 | 70.55 | 3.8333 | 2.7424 | 0.3535 |
| 300 | −29.67 | 82.54 | 4.3403 | 2.8159 | 0.3630 |
| 350 | −49.33 | 94.78 | 4.7781 | 2.8623 | 0.3690 |
| 400 | −70.77 | 107.18 | 5.1625 | 2.8933 | 0.3730 |
| 450 | −93.76 | 119.70 | 5.5046 | 2.9150 | 0.3758 |
| 500 | −118.15 | 132.29 | 5.8126 | 2.9308 | 0.3778 |
| 600 | −170.62 | 157.65 | 6.3489 | 2.9516 | 0.3805 |
| 700 | −227.35 | 183.14 | 6.8050 | 2.9643 | 0.3821 |
| 800 | −287.73 | 208.72 | 7.2014 | 2.9725 | 0.3832 |
| 900 | −351.33 | 234.36 | 7.5518 | 2.9783 | 0.3839 |
| 1000 | −417.78 | 260.05 | 7.8658 | 2.9824 | 0.3845 |

#### Stiffness

The cell was strained by ±0.6% in each of the six Voigt directions, with shears as engineering strains, and its atoms were relaxed each time. x, y and z are the Cartesian axes in which the conventional cell's unit vectors are a = (−1.000, 0.000, 0.000), b = (0.000, 1.000, 0.000), c = (0.080, 0.000, −0.997). Stresses are in GPa, and positive in tension.

| Strain | xx | yy | zz | yz | xz | xy | Energy (meV/atom) | Largest shift (Å) |
| --- | --- | --- | --- | --- | --- | --- | --- | --- |
| +xx | 0.474 | 0.109 | 0.141 | 0.000 | 0.006 | 0.000 | 0.209 | 0.016 |
| −xx | −0.489 | −0.116 | −0.148 | 0.000 | −0.006 | 0.000 | 0.215 | 0.016 |
| +yy | 0.109 | 0.483 | 0.141 | 0.000 | −0.003 | 0.000 | 0.214 | 0.018 |
| −yy | −0.116 | −0.499 | −0.150 | 0.000 | 0.003 | 0.000 | 0.219 | 0.018 |
| +zz | 0.138 | 0.138 | 0.197 | 0.000 | 0.002 | 0.000 | 0.088 | 0.029 |
| −zz | −0.153 | −0.152 | −0.215 | 0.000 | −0.001 | 0.000 | 0.093 | 0.028 |
| +yz | −0.004 | −0.002 | −0.004 | 0.118 | 0.000 | 0.002 | 0.052 | 0.023 |
| −yz | −0.004 | −0.002 | −0.004 | −0.118 | 0.000 | −0.002 | 0.052 | 0.023 |
| +xz | 0.005 | −0.006 | −0.001 | 0.000 | 0.113 | 0.000 | 0.050 | 0.019 |
| −xz | −0.007 | 0.000 | −0.005 | 0.000 | −0.114 | 0.000 | 0.050 | 0.019 |
| +xy | 0.000 | 0.000 | −0.001 | 0.002 | 0.000 | 0.096 | 0.042 | 0.006 |
| −xy | 0.000 | 0.000 | −0.001 | −0.002 | 0.000 | −0.096 | 0.042 | 0.006 |

Each column of the stiffness is the difference between two such stresses over 0.012. So C₁₁ = (0.474 − (−0.489))/0.012 = 80.2 GPa. Making the matrix symmetric and giving it the relaxed structure's symmetry changes no entry by more than 0.1 GPa.

| C (GPa) | xx | yy | zz | yz | xz | xy |
| --- | --- | --- | --- | --- | --- | --- |
| xx | 80.2 | 18.8 | 24.2 | 0.0 | 1.0 | 0.0 |
| yy | 18.8 | 81.9 | 24.2 | 0.0 | −0.5 | 0.0 |
| zz | 24.2 | 24.2 | 34.3 | 0.0 | 0.3 | 0.0 |
| yz | 0.0 | 0.0 | 0.0 | 19.7 | 0.0 | 0.3 |
| xz | 1.0 | −0.5 | 0.3 | 0.0 | 19.0 | 0.0 |
| xy | 0.0 | 0.0 | 0.0 | 0.3 | 0.0 | 16.0 |

Its least eigenvalue is 16.0 GPa, so it resists every strain. Its inverse is the compliance S, and one over the sum of S's upper left nine entries is the static bulk modulus under even pressure, 31.5 GPa.

#### Grüneisen parameters

The force constants were calculated again in each of the twelve strained cells. A mode with eigenvector e and angular frequency ω then has γᵢ = −⟨e|∂D/∂εᵢ|e⟩/(2ω²) = −∂ln ω/∂εᵢ, where D is the dynamical matrix, and its volume parameter is the mean of γ along x, y and z. The optical modes at Γ are these. Each tensor is given the relaxed structure's symmetry, since a supercell can have less. Modes within 0.005 THz share their mean. No separate long-range electric term is added to the phonons, so the splitting of longitudinal from transverse optical modes is missing at Γ and rough near it.

| Mode | THz | Mostly | γ xx | γ yy | γ zz | γ volume |
| --- | --- | --- | --- | --- | --- | --- |
| 4 | 0.91 | Zn 44% | 1.08 | 1.37 | 3.55 | 2.00 |
| 5 | 0.92 | Se 30% | 1.08 | 1.37 | 3.55 | 2.00 |
| 6 | 1.00 | Zn 47% | 1.37 | 3.97 | 5.46 | 3.60 |
| 7 | 1.07 | Zn 38% | 2.23 | 0.73 | 3.62 | 2.19 |
| 8 | 1.27 | Zn 50% | 5.80 | 4.59 | 8.87 | 6.42 |
| 9 | 1.50 | Zn 52% | 0.41 | 1.79 | 2.22 | 1.47 |
| 10 | 1.54 | Zn 37% | 0.55 | −0.83 | 1.86 | 0.53 |
| 11 | 1.57 | Zn 30% | 1.72 | 1.85 | 2.02 | 1.86 |
| 12 | 1.86 | Zn 54% | −0.89 | −1.25 | −0.01 | −0.72 |
| 13 | 1.88 | Zn 60% | −0.95 | −0.59 | 0.23 | −0.43 |
| 14 | 2.20 | Zn 53% | −0.73 | −0.86 | 0.07 | −0.51 |
| 15 | 2.43 | Se 65% | 0.40 | 0.10 | 0.36 | 0.28 |
| 16 | 2.51 | Zn 80% | −0.14 | −0.61 | 0.36 | −0.13 |
| 17 | 2.54 | Cl 63% | −1.30 | −1.06 | −0.96 | −1.11 |
| 18 | 2.69 | Cl 66% | 0.06 | −0.04 | 0.40 | 0.14 |
| 19 | 2.74 | Se 38% | 0.95 | 1.01 | 1.08 | 1.01 |
| 20 | 2.88 | Cl 87% | 0.58 | 1.37 | 2.88 | 1.61 |
| 21 | 3.70 | Se 55% | 0.72 | 1.16 | 0.51 | 0.80 |
| 22 | 4.72 | Se 54% | 0.48 | 1.12 | 0.46 | 0.69 |
| 23 | 5.08 | Se 61% | −1.08 | 2.59 | 0.87 | 0.79 |
| 24 | 5.77 | Zn 61% | 0.79 | 0.58 | 0.41 | 0.59 |
| 25 | 6.26 | Se 57% | 0.03 | 0.72 | 0.58 | 0.44 |
| 26 | 6.40 | Se 49% | −0.21 | 1.28 | 0.39 | 0.49 |
| 27 | 6.50 | Se 52% | 1.02 | 0.67 | 0.70 | 0.80 |
| 28 | 6.56 | Se 51% | 0.49 | 0.48 | 0.75 | 0.57 |
| 29 | 6.70 | Se 51% | 0.67 | 0.95 | 0.77 | 0.80 |
| 30 | 6.71 | Se 50% | 1.04 | 0.65 | 0.27 | 0.66 |
| 31 | 6.80 | Se 53% | 0.63 | 0.94 | 0.79 | 0.78 |
| 32 | 6.83 | Cl 86% | 1.31 | 1.52 | 0.91 | 1.25 |
| 33 | 7.30 | Cl 56% | 2.10 | 0.87 | 1.31 | 1.43 |
| 34 | 7.31 | Zn 46% | 1.26 | 0.96 | 0.31 | 0.84 |
| 35 | 7.58 | Se 46% | 0.75 | 0.98 | 0.39 | 0.71 |
| 36 | 7.99 | Cl 74% | 0.62 | 1.88 | 1.48 | 1.33 |
| 37 | 8.00 | Zn 46% | 1.70 | 0.78 | 0.31 | 0.93 |
| 38 | 8.24 | Cl 73% | 2.04 | 0.86 | 1.87 | 1.59 |
| 39 | 8.44 | Zn 46% | 1.27 | 1.08 | 0.22 | 0.86 |
| 40 | 8.89 | S 70% | 1.16 | 0.61 | 0.75 | 0.84 |
| 41 | 9.28 | S 77% | 0.33 | 1.20 | 0.80 | 0.78 |
| 42 | 9.83 | S 73% | 1.03 | 1.09 | 0.18 | 0.77 |

Over the whole mesh, with the branches numbered by frequency at each wave vector:

| Branch | Range (THz) | Mean γ | Its standard deviation | Heat capacity at 300 K (k) | Mostly |
| --- | --- | --- | --- | --- | --- |
| 1 | 0.15 to 1.90 | 0.17 | 0.89 | 0.996 | Se 40% |
| 2 | 0.27 to 1.94 | 0.44 | 0.90 | 0.995 | Zn 36% |
| 3 | 0.41 to 2.08 | 0.35 | 0.88 | 0.994 | Zn 45% |
| 4 | 0.72 to 2.15 | 0.38 | 0.72 | 0.994 | Zn 42% |
| 5 | 0.80 to 2.28 | 0.28 | 0.71 | 0.993 | Zn 48% |
| 6 | 1.05 to 2.31 | 0.36 | 0.79 | 0.992 | Zn 44% |
| 7 | 1.12 to 2.38 | 0.34 | 0.73 | 0.991 | Zn 42% |
| 8 | 1.23 to 2.43 | 0.43 | 0.85 | 0.991 | Zn 43% |
| 9 | 1.46 to 2.59 | 0.32 | 0.55 | 0.990 | Zn 44% |
| 10 | 1.51 to 2.68 | 0.57 | 0.51 | 0.989 | Zn 42% |
| 11 | 1.66 to 2.81 | 0.52 | 0.50 | 0.988 | Zn 39% |
| 12 | 1.87 to 2.89 | 0.49 | 0.42 | 0.986 | Zn 42% |
| 13 | 1.91 to 3.06 | 0.50 | 0.36 | 0.985 | Zn 41% |
| 14 | 2.21 to 3.11 | 0.42 | 0.27 | 0.984 | Zn 33% |
| 15 | 2.43 to 3.30 | 0.55 | 0.37 | 0.983 | Cl 31% |
| 16 | 2.51 to 3.49 | 0.42 | 0.34 | 0.981 | Zn 39% |
| 17 | 2.57 to 3.60 | 0.56 | 0.39 | 0.980 | Zn 36% |
| 18 | 2.71 to 3.68 | 0.71 | 0.23 | 0.977 | Zn 48% |
| 19 | 2.75 to 4.41 | 0.37 | 0.14 | 0.968 | Cl 51% |
| 20 | 2.89 to 5.15 | 0.46 | 0.23 | 0.963 | Zn 41% |
| 21 | 3.71 to 5.39 | 0.60 | 0.10 | 0.954 | Zn 46% |
| 22 | 4.71 to 5.68 | 0.61 | 0.10 | 0.945 | Se 48% |
| 23 | 5.14 to 5.79 | 0.66 | 0.09 | 0.939 | Se 54% |
| 24 | 5.40 to 5.91 | 0.62 | 0.05 | 0.934 | Zn 54% |
| 25 | 5.86 to 6.33 | 0.54 | 0.07 | 0.925 | Se 57% |
| 26 | 6.04 to 6.49 | 0.62 | 0.08 | 0.922 | Se 59% |
| 27 | 6.19 to 6.67 | 0.61 | 0.12 | 0.915 | Se 53% |
| 28 | 6.48 to 6.72 | 0.74 | 0.15 | 0.911 | Se 55% |
| 29 | 6.64 to 6.83 | 0.81 | 0.12 | 0.909 | Se 49% |
| 30 | 6.69 to 6.92 | 0.89 | 0.08 | 0.906 | Se 48% |
| 31 | 6.80 to 7.02 | 1.01 | 0.15 | 0.904 | Zn 35% |
| 32 | 6.84 to 7.13 | 1.04 | 0.17 | 0.901 | Se 34% |
| 33 | 6.97 to 7.40 | 0.95 | 0.23 | 0.898 | Se 40% |
| 34 | 7.09 to 7.55 | 1.04 | 0.16 | 0.894 | Zn 41% |
| 35 | 7.24 to 7.69 | 1.05 | 0.21 | 0.890 | Zn 43% |
| 36 | 7.39 to 7.94 | 1.06 | 0.21 | 0.885 | Cl 43% |
| 37 | 7.65 to 8.14 | 1.39 | 0.13 | 0.875 | Cl 67% |
| 38 | 7.94 to 8.40 | 1.35 | 0.13 | 0.867 | Cl 69% |
| 39 | 8.43 to 9.19 | 0.93 | 0.09 | 0.845 | Cl 42% |
| 40 | 8.80 to 9.36 | 0.88 | 0.06 | 0.839 | Cl 42% |
| 41 | 9.19 to 9.76 | 0.83 | 0.05 | 0.830 | S 78% |
| 42 | 9.60 to 10.20 | 0.71 | 0.04 | 0.814 | S 80% |

#### Expansion to first order

Warming at a fixed cell builds up a thermal pressure, positive in compression, whose slope with temperature is Σ c·γᵢ/V over the modes, where c is a mode's heat capacity. Letting the cell yield turns that into α = S·Σ c·γ/V. At 300 K, Cv = 2.8159 k per atom and V = 23.506 Å³ per atom, so Cv/V = 1.6540 MPa/K.

| Direction | γ, weighted by heat capacity | Thermal pressure's slope (MPa/K) | α (10⁻⁶/K) |
| --- | --- | --- | --- |
| xx | 0.631 | 1.043 | 4.28 |
| yy | 0.650 | 1.074 | 4.73 |
| zz | 0.654 | 1.081 | 25.12 |
| yz | 0.000 | 0.000 | 0.00 |
| xz | 0.043 | 0.071 | 3.20 |
| xy | 0.000 | 0.000 | 0.00 |

The first three add up to a volume coefficient of 34.1×10⁻⁶/K, and the shears are engineering strains. The tensor's principal values are 4.2, 4.7, 25.2×10⁻⁶/K. Zero-point motion alone swells the static cell by 0.46% in volume. The heat capacity at constant pressure adds T·V·α·C·α, which is 0.0189 k per atom at 300 K.

| T (K) | γ = αBV/Cv | α along a (10⁻⁶/K) | along b | along c | α volume | Volume over the static one (%) | Cp (J/(K mol of atoms)) |
| --- | --- | --- | --- | --- | --- | --- | --- |
| 30 | 0.639 | −0.84 | −1.25 | 8.15 | 6.24 | 0.470 | 4.347 |
| 40 | 0.604 | −0.97 | −1.46 | 11.12 | 8.92 | 0.477 | 6.580 |
| 50 | 0.594 | −0.89 | −1.33 | 13.37 | 11.42 | 0.488 | 8.567 |
| 75 | 0.602 | −0.06 | −0.18 | 17.20 | 17.28 | 0.524 | 12.800 |
| 100 | 0.616 | 1.01 | 1.13 | 19.64 | 22.13 | 0.573 | 16.011 |
| 125 | 0.627 | 1.92 | 2.17 | 21.25 | 25.72 | 0.633 | 18.296 |
| 150 | 0.634 | 2.61 | 2.94 | 22.34 | 28.27 | 0.701 | 19.897 |
| 200 | 0.643 | 3.49 | 3.90 | 23.64 | 31.41 | 0.851 | 21.853 |
| 250 | 0.647 | 3.99 | 4.42 | 24.33 | 33.12 | 1.013 | 22.925 |
| 300 | 0.649 | 4.28 | 4.73 | 24.74 | 34.14 | 1.181 | 23.570 |
| 350 | 0.651 | 4.47 | 4.93 | 24.99 | 34.78 | 1.353 | 23.989 |
| 400 | 0.652 | 4.59 | 5.07 | 25.16 | 35.21 | 1.528 | 24.279 |
| 450 | 0.652 | 4.68 | 5.16 | 25.28 | 35.51 | 1.705 | 24.491 |
| 500 | 0.653 | 4.75 | 5.23 | 25.37 | 35.73 | 1.883 | 24.654 |
| 600 | 0.653 | 4.83 | 5.32 | 25.48 | 36.02 | 2.242 | 24.890 |
| 700 | 0.654 | 4.88 | 5.37 | 25.55 | 36.19 | 2.603 | 25.057 |
| 800 | 0.654 | 4.92 | 5.41 | 25.59 | 36.31 | 2.966 | 25.188 |
| 900 | 0.654 | 4.94 | 5.43 | 25.63 | 36.39 | 3.329 | 25.297 |
| 1000 | 0.654 | 4.96 | 5.45 | 25.65 | 36.44 | 3.694 | 25.392 |

Under 30 K the mesh is too coarse for the few modes that count.

#### The quasi-harmonic approximation over volume

At each of these volumes the cell's shape and the atoms were relaxed in the static potential, and the phonons were calculated again. Energies are in meV per atom, the static one being measured from the static minimum.

| Change (%) | Volume (Å³/atom) | Static energy | Static pressure (GPa) | Lowest mode (THz) | Mean (THz) | Phonons' free energy at 0 K | 300 K | 600 K | 900 K | In the fit |
| --- | --- | --- | --- | --- | --- | --- | --- | --- | --- | --- |
| −3.5 | 22.683 | 3.27 | 1.358 | 0.16 | 5.042 | 31.28 | −27.61 | −166.74 | −345.57 | yes |
| −2.0 | 23.035 | 1.01 | 0.713 | 0.17 | 4.978 | 30.88 | −28.54 | −168.49 | −348.16 | yes |
| −1.0 | 23.271 | 0.24 | 0.335 | 0.16 | 4.938 | 30.63 | −29.14 | −169.62 | −349.85 | yes |
| 0.0 | 23.506 | 0.00 | 0.000 | 0.15 | 4.904 | 30.42 | −29.67 | −170.62 | −351.33 | yes |
| 1.0 | 23.741 | 0.22 | −0.293 | 0.15 | 4.871 | 30.22 | −30.19 | −171.62 | −352.81 | yes |
| 2.0 | 23.976 | 0.84 | −0.544 | 0.14 | 4.843 | 30.05 | −30.66 | −172.51 | −354.13 | yes |
| 3.5 | 24.328 | 2.38 | −0.838 | 0.12 | 4.806 | 29.81 | −31.36 | −173.84 | −356.12 | yes |
| 5.0 | 24.681 | 4.45 | −1.025 | 0.05 | 4.776 | 29.63 | −32.03 | −175.14 | −358.04 | yes |
| 7.0 | 25.151 | 7.53 | −1.005 | 0.26i | 4.775 | 29.62 | −32.09 | −175.25 | −358.20 | no |
| 9.5 | 25.739 | 10.43 | −0.591 | 0.26i | 4.820 | 29.90 | −31.38 | −173.90 | −356.19 | no |

Modes that are imaginary or under 0.1 THz are left out of the sums, and take their entropy with them. So the fit uses the longest run of volumes round the static one in which a real lowest mode keeps a third of its frequency, the share that is left out changes by under 0.05%, the cell relaxed, and the results lie on smooth curves.

The static energy is fitted by a third-order Birch–Murnaghan curve, which gives the calculated pressures within 0.04 GPa, and the phonons' free energy by a parabola, which misses it at 300 K by at most 0.027 meV per atom. Their sum F is least at the equilibrium volume. There B = V·∂²F/∂V², α = (∂s/∂V)/B with s the entropy, and Cp = Cv + T·V·B·α².

| T (K) | Volume (Å³/atom) | B (GPa) | α volume (10⁻⁶/K) | The same to first order | Cp (J/(K mol of atoms)) |
| --- | --- | --- | --- | --- | --- |
| 0 | 23.6094 | 30.5 | 0.0 | 0.0 | 0.000 |
| 50 | 23.6159 | 30.2 | 12.3 | 11.4 | 8.591 |
| 75 | 23.6249 | 30.0 | 18.1 | 17.3 | 12.835 |
| 100 | 23.6374 | 29.8 | 23.0 | 22.1 | 16.050 |
| 125 | 23.6519 | 29.6 | 26.6 | 25.7 | 18.335 |
| 150 | 23.6689 | 29.3 | 29.3 | 28.3 | 19.934 |
| 200 | 23.7053 | 28.9 | 32.7 | 31.4 | 21.884 |
| 250 | 23.7458 | 28.4 | 34.7 | 33.1 | 22.951 |
| 300 | 23.7877 | 27.9 | 36.0 | 34.1 | 23.591 |
| 350 | 23.8312 | 27.4 | 37.0 | 34.8 | 24.007 |
| 400 | 23.8757 | 26.9 | 37.7 | 35.2 | 24.295 |
| 450 | 23.9211 | 26.4 | 38.3 | 35.5 | 24.505 |
| 500 | 23.9676 | 25.9 | 38.9 | 35.7 | 24.665 |
| 600 | 24.0620 | 25.0 | 39.8 | 36.0 | 24.897 |
| 700 | 24.1589 | 24.1 | 40.6 | 36.2 | 25.061 |
| 800 | 24.2583 | 23.2 | 41.4 | 36.3 | 25.187 |
| 900 | 24.3597 | 22.3 | 42.1 | 36.4 | 25.291 |
| 1000 | 24.4636 | 21.4 | 42.8 | 36.4 | 25.380 |

#### Error bars

The first-order calculation was repeated with a supercell of 728 atoms, a mesh of 14×14×2 and strains of ±1.0%. Its lowest mode is 0.23 THz. At 300 K the two runs give the following.

| Run | α along a (10⁻⁶/K) | along b | along c | α volume | γ = αBV/Cv | Static B (GPa) | Cp (J/(K mol of atoms)) | Entropy (J/(K mol of atoms)) |
| --- | --- | --- | --- | --- | --- | --- | --- | --- |
| Main | 4.28 | 4.73 | 24.74 | 34.14 | 0.65 | 31.45 | 23.57 | 36.09 |
| Repeated | 8.74 | 6.84 | 18.39 | 33.94 | 0.64 | 31.43 | 23.57 | 36.09 |

The fit over volume was repeated without an outer volume.

| Fit | B (GPa) | α volume (10⁻⁶/K) |
| --- | --- | --- |
| All volumes | 27.88 | 36.02 |
| Without the smallest | 27.88 | 35.83 |
| Without the largest | 28.74 | 34.36 |

| Value | Source | Arithmetic | Change |
| --- | --- | --- | --- |
| Volume expansion, first order (10⁻⁶/K) | supercell, mesh and strain | 33.94 − 34.14 | −0.20 |
| Volume expansion, first order (10⁻⁶/K) | the two theories | 36.02 − 34.14 | 1.88 |
| Volume expansion, quasi-harmonic over volume (10⁻⁶/K) | the two theories | 34.14 − 36.02 | −1.88 |
| Volume expansion, quasi-harmonic over volume (10⁻⁶/K) | the fit's range | 34.36 − 36.02 | −1.66 |
| Grüneisen parameter, αBV/Cv | supercell, mesh and strain | 0.64 − 0.65 | −0.01 |
| Grüneisen parameter, αBV/Cv | the two theories | 1.88 × 0.0190, which is BV/Cv in 10⁶ K | 0.04 |
| Cp (J/(K mol of atoms)) | supercell, mesh and strain | 23.57 − 23.57 | 0.00 |
| Cp (J/(K mol of atoms)) | the expansion's bar | 2 × 1.89/34.14 × 0.16, which is Cp − Cv | 0.02 |
| Vibrational entropy (J/(K mol of atoms)) | supercell, mesh and strain | 36.09 − 36.09 | 0.00 |
| Static bulk modulus (GPa) | supercell, mesh and strain | 31.43 − 31.45 | −0.02 |
| Bulk modulus, quasi-harmonic over volume (GPa) | the fit's range | 28.74 − 27.88 | 0.86 |

A value's bar is the root of the sum of the squares of its changes, and at least one in the last place that is printed.

### The polymorph's values

| At 300 K | Value | Error bar | The bar covers | Spread among orderings |
| --- | --- | --- | --- | --- |
| Volume expansion, first order (10⁻⁶/K) | 33.9 | ±1.9 | supercell, mesh and strain; the two theories | 0.2 |
| Volume expansion, quasi-harmonic over volume (10⁻⁶/K) | 35.7 | ±2.4 | the two theories; the fit's range | 0.3 |
| Grüneisen parameter, αBV/Cv | 0.64 | ±0.04 | supercell, mesh and strain; the two theories | 0.00 |
| Cp (J/(K mol of atoms)) | 23.57 | ±0.02 | supercell, mesh and strain; the expansion's bar | 0.00 |
| Vibrational entropy (J/(K mol of atoms)) | 36.09 | ±0.01 | supercell, mesh and strain | 0.00 |
| Static bulk modulus (GPa) | 31.5 | ±0.1 | supercell, mesh and strain | 0.0 |
| Bulk modulus, quasi-harmonic over volume (GPa) | 28.2 | ±0.8 | the fit's range | 0.3 |
| Cp (J/(g K)) | 0.365 | ±0.001 | supercell, mesh and strain; the expansion's bar | 0.000 |
| Debye temperature of the hot limit, from the mean square frequency (K) | 344 | not calculated | nothing | 0 |

The linear expansion of ordering F1-54 at 300 K, to first order and in 10⁻⁶/K, is:

| Run | Along a | Along b | Along c | Least principal value | Middle | Greatest |
| --- | --- | --- | --- | --- | --- | --- |
| Main | 6.9 | 7.5 | 19.3 | 6.9 | 7.5 | 19.3 |
| Repeated with other settings | 7.4 | 7.3 | 19.6 | 7.3 | 7.4 | 19.7 |

Each error bar is the weighted mean of the orderings' own. No bar covers anharmonicity beyond the quasi-harmonic level or the functional's error. No separate long-range electric term is added to the phonons, so the splitting of longitudinal from transverse optical modes is missing at Γ and rough near it. Values above room temperature assume that the phase survives.

## Inelastic neutron scattering of polymorph F1

The phonons here are calculated in the learned interatomic potential that was used for the structure search.

A neutron that creates a phonon loses that phonon's energy, so the scattering at each momentum transfer Q maps the spectrum. For one mode of angular frequency ω and eigenvector e, the strength is |Σ b·exp(−Q·U·Q/2)·(Q·e)/√m|²·(n + 1)·ħ/(2ω). Σ runs over the primitive cell's N atoms, b is the natural element's coherent scattering length in pymatgen's table, U the atom's mean square displacement, m its mass and n the mode's occupation. The dynamical matrix is taken at Q with the atoms' positions in its phases, so e already holds the phase factor through which the atoms interfere. S(Q, E) is the sum of the strengths in an energy bin, averaged over the directions of Q, and divided by N and by the bin's width. Modes under 0.1 THz are left out.

Polymorph F1 is an ensemble of orderings. This covers ordering F1-54 (P1, 56 atoms) and ordering F1-1 (Pm, 14 atoms), which stand for 54% and 41% of its weight at 300 K, each for itself and for any uncalculated orderings that are assigned to it.

### Ordering F1-54

The phonons are the learned potential's, from a supercell of 1848 atoms. In each of 40 shells of Q, 0.25 1/Å thick, 100 vectors were drawn at random. The table gives S(Q, E) in thousandths of fm² per meV and atom, averaged over ranges of Q in 1/Å. Empty rows are skipped. Below the optical modes the scattering comes from few of the vectors, and is the least sure. Warming fills the low modes, but its thermal factor also weakens every one-phonon line, so the warm spectrum can lie under the cold one at high energies.

| Energy (meV) | 20 K, Q 0 to 2 | 20 K, Q 2 to 4 | 20 K, Q 4 to 6 | 20 K, Q 6 to 8 | 20 K, Q 8 to 10 | 300 K, Q 2 to 10 |
| --- | --- | --- | --- | --- | --- | --- |
| 0.0 to 1.1 | 0.2 | 12.4 | 29.3 | 5.3 | 16.7 | 117.4 |
| 1.1 to 2.2 | 0.9 | 30.7 | 47.6 | 63.7 | 85.1 | 320.5 |
| 2.2 to 3.3 | 1.1 | 24.3 | 36.2 | 49.4 | 76.4 | 205.5 |
| 3.3 to 4.3 | 1.8 | 45.9 | 84.7 | 87.7 | 187.3 | 333.2 |
| 4.3 to 5.4 | 5.2 | 78.8 | 185.0 | 274.6 | 424.7 | 626.7 |
| 5.4 to 6.5 | 7.5 | 96.1 | 222.7 | 349.8 | 597.8 | 700.3 |
| 6.5 to 7.6 | 9.7 | 119.9 | 270.9 | 472.0 | 769.8 | 804.4 |
| 7.6 to 8.7 | 11.3 | 138.2 | 312.4 | 564.0 | 852.9 | 812.7 |
| 8.7 to 9.8 | 10.5 | 117.7 | 282.5 | 479.0 | 726.1 | 631.7 |
| 9.8 to 10.9 | 10.8 | 106.0 | 232.1 | 421.3 | 648.2 | 498.8 |
| 10.9 to 11.9 | 10.5 | 105.5 | 241.9 | 431.9 | 647.4 | 449.8 |
| 11.9 to 13.0 | 6.5 | 67.7 | 173.8 | 288.3 | 407.9 | 287.4 |
| 13.0 to 14.1 | 6.3 | 48.5 | 117.8 | 204.0 | 326.9 | 187.6 |
| 14.1 to 15.2 | 1.8 | 27.3 | 58.1 | 110.9 | 169.9 | 95.0 |
| 15.2 to 16.3 | 1.3 | 11.3 | 33.8 | 47.0 | 77.5 | 39.3 |
| 16.3 to 17.4 | 2.9 | 22.2 | 60.6 | 116.3 | 155.6 | 74.2 |
| 17.4 to 18.5 | 1.7 | 11.9 | 31.6 | 57.2 | 91.9 | 42.0 |
| 18.5 to 19.6 | 0.7 | 3.9 | 12.3 | 18.7 | 38.0 | 19.2 |
| 19.6 to 20.6 | 1.1 | 8.9 | 20.8 | 40.6 | 49.9 | 31.4 |
| 20.6 to 21.7 | 1.4 | 10.4 | 27.1 | 47.1 | 76.1 | 40.0 |
| 21.7 to 22.8 | 2.8 | 16.4 | 42.1 | 80.9 | 129.4 | 64.6 |
| 22.8 to 23.9 | 1.3 | 8.0 | 20.5 | 39.4 | 57.5 | 29.2 |
| 23.9 to 25.0 | 1.7 | 7.0 | 21.5 | 37.6 | 60.5 | 28.5 |
| 25.0 to 26.1 | 2.2 | 11.7 | 30.2 | 59.5 | 88.9 | 42.9 |
| 26.1 to 27.2 | 3.4 | 15.9 | 42.6 | 88.2 | 125.4 | 59.2 |
| 27.2 to 28.2 | 6.4 | 27.7 | 79.2 | 153.2 | 234.0 | 101.3 |
| 28.2 to 29.3 | 8.2 | 38.6 | 104.5 | 208.5 | 303.1 | 119.4 |
| 29.3 to 30.4 | 5.9 | 23.7 | 75.0 | 142.6 | 203.3 | 81.0 |
| 30.4 to 31.5 | 4.6 | 22.3 | 65.1 | 121.0 | 164.0 | 64.2 |
| 31.5 to 32.6 | 2.5 | 12.5 | 37.0 | 63.9 | 94.3 | 33.0 |
| 32.6 to 33.7 | 3.8 | 19.0 | 53.6 | 95.2 | 137.3 | 49.8 |
| 33.7 to 34.8 | 4.1 | 19.5 | 57.2 | 102.8 | 136.8 | 49.7 |
| 34.8 to 35.8 | 0.6 | 3.1 | 9.4 | 14.1 | 22.6 | 8.4 |
| 35.8 to 36.9 | 0.9 | 3.9 | 8.8 | 18.1 | 30.3 | 9.7 |
| 36.9 to 38.0 | 2.9 | 14.8 | 44.8 | 76.0 | 104.2 | 36.6 |
| 38.0 to 39.1 | 1.4 | 6.8 | 20.5 | 39.8 | 50.1 | 19.0 |
| 39.1 to 40.2 | 0.7 | 3.0 | 9.0 | 17.9 | 22.5 | 9.9 |
| 40.2 to 41.3 | 0.2 | 1.2 | 3.7 | 7.0 | 9.3 | 4.0 |
| 41.3 to 42.4 | 0.1 | 0.3 | 1.1 | 2.3 | 3.1 | 1.3 |

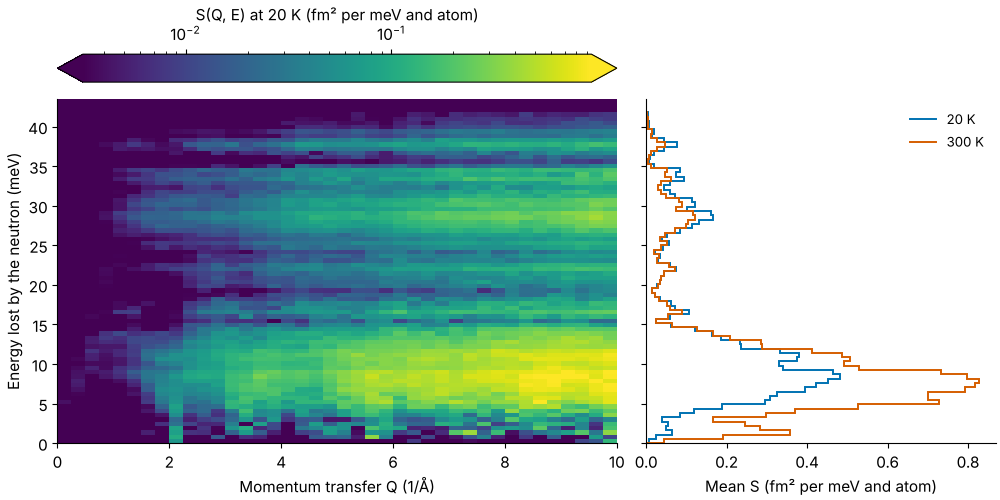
The coherent one-phonon scattering by a powder of ordering F1-54 at 20 K (left, on a logarithmic scale), and its mean over Q from 2 to 10 1/Å at two temperatures (right). The speckle comes from sampling 100 vectors in each shell of Q.

These are the peaks of the mean spectrum at 20 K. A peak is a bin, 0.54 meV wide, that stands over three combined standard errors above the dip between it and any higher one. The search starts after the first bin that lies wholly above 0.1 THz, and at most the ten highest are listed.

| Energy (meV) | THz | S (fm² per meV and atom) | Standard error of S over ten batches of directions |
| --- | --- | --- | --- |
| 8.4 | 2.04 | 0.4822 | ±0.0089 |
| 11.1 | 2.69 | 0.3802 | ±0.0097 |
| 16.6 | 4.01 | 0.1065 | ±0.0032 |
| 22.0 | 5.32 | 0.0749 | ±0.0018 |
| 23.6 | 5.71 | 0.0342 | ±0.0009 |
| 25.3 | 6.11 | 0.0561 | ±0.0009 |
| 28.5 | 6.89 | 0.1657 | ±0.0036 |
| 30.1 | 7.29 | 0.1216 | ±0.0036 |
| 33.4 | 8.08 | 0.0944 | ±0.0037 |
| 37.7 | 9.13 | 0.0754 | ±0.0026 |

### Ordering F1-1

The phonons are the learned potential's, from a supercell of 1764 atoms. In each of 40 shells of Q, 0.25 1/Å thick, 100 vectors were drawn at random. The table gives S(Q, E) in thousandths of fm² per meV and atom, averaged over ranges of Q in 1/Å. Empty rows are skipped. Below the optical modes the scattering comes from few of the vectors, and is the least sure. Warming fills the low modes, but its thermal factor also weakens every one-phonon line, so the warm spectrum can lie under the cold one at high energies.

| Energy (meV) | 20 K, Q 0 to 2 | 20 K, Q 2 to 4 | 20 K, Q 4 to 6 | 20 K, Q 6 to 8 | 20 K, Q 8 to 10 | 300 K, Q 2 to 10 |
| --- | --- | --- | --- | --- | --- | --- |
| 0.0 to 1.1 | 0.4 | 8.7 | 15.8 | 17.2 | 0.0 | 81.3 |
| 1.1 to 2.2 | 0.8 | 27.6 | 75.8 | 55.2 | 124.8 | 389.6 |
| 2.2 to 3.3 | 1.2 | 24.3 | 38.5 | 47.6 | 83.7 | 207.9 |
| 3.3 to 4.4 | 1.7 | 49.3 | 83.5 | 83.0 | 172.9 | 333.7 |
| 4.4 to 5.5 | 5.8 | 80.7 | 179.1 | 278.2 | 469.5 | 651.1 |
| 5.5 to 6.6 | 7.0 | 94.5 | 203.1 | 371.4 | 579.5 | 681.8 |
| 6.6 to 7.7 | 10.0 | 120.6 | 284.3 | 478.5 | 760.7 | 820.5 |
| 7.7 to 8.8 | 10.3 | 136.8 | 320.7 | 572.4 | 833.7 | 802.3 |
| 8.8 to 9.9 | 10.5 | 114.0 | 261.3 | 467.5 | 708.9 | 619.7 |
| 9.9 to 11.0 | 11.6 | 106.5 | 236.0 | 413.2 | 643.2 | 494.9 |
| 11.0 to 12.1 | 10.9 | 110.5 | 259.7 | 454.9 | 669.2 | 474.4 |
| 12.1 to 13.2 | 6.4 | 60.6 | 155.6 | 262.9 | 372.2 | 262.9 |
| 13.2 to 14.3 | 5.3 | 45.7 | 106.8 | 185.7 | 313.9 | 175.3 |
| 14.3 to 15.4 | 1.7 | 25.7 | 57.9 | 100.0 | 152.5 | 89.8 |
| 15.4 to 16.5 | 1.8 | 15.5 | 41.9 | 70.3 | 108.7 | 55.0 |
| 16.5 to 17.6 | 2.7 | 20.7 | 58.4 | 110.3 | 148.1 | 71.3 |
| 17.6 to 18.6 | 1.4 | 9.9 | 26.9 | 47.6 | 75.6 | 36.7 |
| 18.6 to 19.7 | 0.9 | 5.9 | 16.2 | 26.7 | 35.0 | 22.9 |
| 19.7 to 20.8 | 1.0 | 9.0 | 20.2 | 36.4 | 65.2 | 34.0 |
| 20.8 to 21.9 | 1.5 | 10.2 | 29.0 | 51.8 | 76.9 | 42.5 |
| 21.9 to 23.0 | 2.5 | 13.8 | 37.5 | 68.5 | 112.9 | 55.8 |
| 23.0 to 24.1 | 1.3 | 7.7 | 20.6 | 37.9 | 55.7 | 28.4 |
| 24.1 to 25.2 | 2.3 | 9.9 | 28.1 | 54.1 | 82.4 | 39.7 |
| 25.2 to 26.3 | 2.1 | 10.8 | 30.7 | 55.6 | 89.3 | 41.8 |
| 26.3 to 27.4 | 3.3 | 13.9 | 36.4 | 74.3 | 114.9 | 51.8 |
| 27.4 to 28.5 | 7.5 | 34.2 | 91.1 | 178.4 | 272.1 | 116.8 |
| 28.5 to 29.6 | 7.3 | 34.0 | 99.0 | 196.0 | 280.3 | 111.4 |
| 29.6 to 30.7 | 5.7 | 24.2 | 76.1 | 140.3 | 200.4 | 79.9 |
| 30.7 to 31.8 | 4.5 | 19.9 | 55.7 | 105.7 | 144.6 | 56.0 |
| 31.8 to 32.9 | 2.3 | 11.8 | 35.9 | 59.0 | 91.1 | 32.6 |
| 32.9 to 34.0 | 4.6 | 21.4 | 63.3 | 115.8 | 160.1 | 59.6 |
| 34.0 to 35.1 | 2.6 | 13.2 | 36.9 | 65.1 | 89.2 | 31.6 |
| 35.1 to 36.2 | 0.2 | 1.0 | 2.5 | 5.6 | 8.5 | 2.9 |
| 36.2 to 37.3 | 1.6 | 7.6 | 17.7 | 34.0 | 53.0 | 17.2 |
| 37.3 to 38.4 | 3.0 | 15.5 | 49.7 | 86.0 | 113.2 | 41.1 |
| 38.4 to 39.5 | 1.0 | 4.7 | 14.0 | 25.0 | 33.2 | 13.6 |
| 39.5 to 40.6 | 0.3 | 1.6 | 3.9 | 7.8 | 10.6 | 4.4 |
| 40.6 to 41.7 | 0.3 | 2.1 | 6.0 | 12.4 | 15.7 | 6.6 |
| 41.7 to 42.8 | 0.2 | 0.5 | 1.7 | 3.9 | 4.9 | 2.1 |

These are the peaks of the mean spectrum at 20 K. A peak is a bin, 0.55 meV wide, that stands over three combined standard errors above the dip between it and any higher one. The search starts after the first bin that lies wholly above 0.1 THz, and at most the ten highest are listed.

| Energy (meV) | THz | S (fm² per meV and atom) | Standard error of S over ten batches of directions |
| --- | --- | --- | --- |
| 8.5 | 2.06 | 0.5106 | ±0.0119 |
| 10.7 | 2.59 | 0.4255 | ±0.0141 |
| 16.7 | 4.04 | 0.0962 | ±0.0041 |
| 22.2 | 5.37 | 0.0714 | ±0.0028 |
| 25.0 | 6.03 | 0.0594 | ±0.0019 |
| 28.8 | 6.96 | 0.1797 | ±0.0044 |
| 30.4 | 7.36 | 0.1324 | ±0.0037 |
| 33.2 | 8.02 | 0.1158 | ±0.0042 |
| 34.3 | 8.29 | 0.0848 | ±0.0026 |
| 37.6 | 9.08 | 0.0856 | ±0.0022 |

### Limits

The bars cover the sampling alone. Incoherent scattering, absorption, scattering by several phonons and the modes' widths are left out, as is which Q and E an instrument can reach. No separate long-range electric term is added to the phonons, so the splitting of longitudinal from transverse optical modes is missing at Γ and rough near it.

## Powder patterns and thermal motion of polymorph F1

DFT here is VASP in r²SCAN+rVV10.

The phonons here are calculated in the learned interatomic potential that was used for the structure search.

A powder pattern is how a laboratory would recognise the phase. The lines' places follow from the cell by Bragg's law, λ = 2d sin θ, and their strengths from the structure factor F = Σ f·exp(−2π² g·U·g)·exp(2πi g·r), summed over the atoms. Here g is the reciprocal vector of length 1/d, r an atom's place, U its tensor of mean square displacements, and f its scattering strength. For X-rays f starts at the atomic number and falls with sin θ/λ, and for neutrons it's a fixed length, which doesn't grow with the atomic number. Both come from standard tables for neutral, natural atoms. The wavelength is set to λ = 1.5406 Å (copper Kα₁) throughout.

Polymorph F1 is an ensemble of orderings. Patterns were simulated for ordering F1-54 (P1, 56 atoms) and ordering F1-1 (Pm, 14 atoms), which stand for 54% and 41% of its weight at 300 K, each for itself and for any uncalculated orderings that are assigned to it. The drawn pattern is their sum with those weights. Each is a periodic ordering, so disorder within a crystal isn't included.

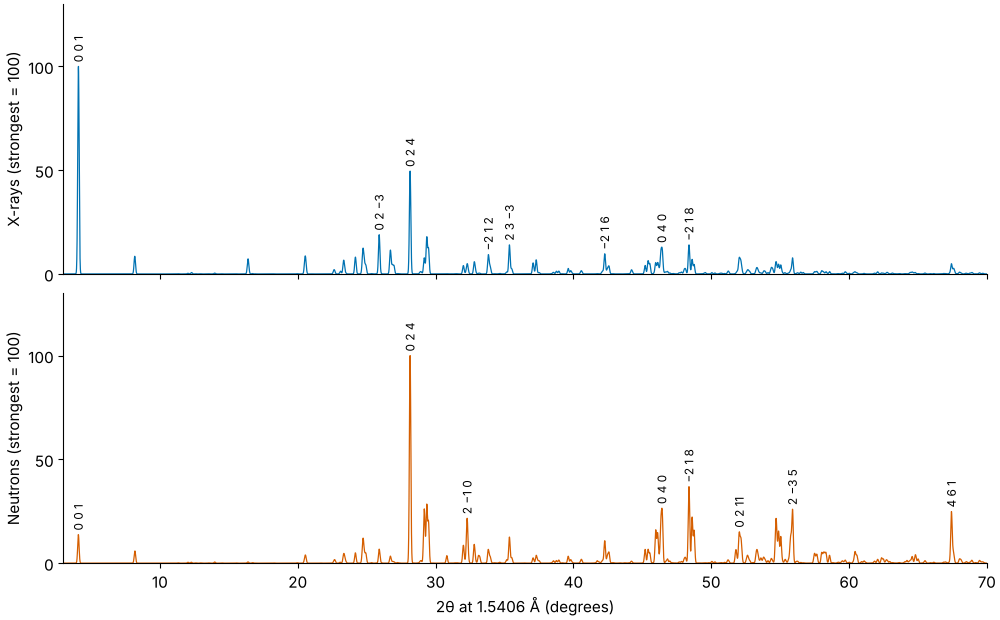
The calculated powder pattern of ordering F1-54 and ordering F1-1, added by their weights as separate crystallites, for X-rays (top) and neutrons (bottom). Lines are given a full width of 0.12°, and some strong peaks are labelled, in the conventional cell of ordering F1-54, by the reflection that adds the most at their top.

### Ordering F1-54

DFT's static cell, in P1, has a = 7.870, b = 8.729 and c = 21.568 Å, with α = 87.8°, β = 85.2° and γ = 63.2°. The thermal strain comes from the learned potential's phonons in twelve strained cells. To first order it is the elastic compliance times Σ E·γ/V, where E is a mode's energy with its zero-point part, γ its Grüneisen tensor and V the volume. At 300 K that gives 0.26%, 0.27% and 0.63% along a, b and c. The cell then has a = 7.890, b = 8.753 and c = 21.705 Å, with α = 87.8°, β = 85.2° and γ = 63.2°, which is 1.2% larger in volume. The fractional coordinates are left as DFT's.

#### Thermal motion

An atom of mass m has U = Σ E·e·e*/(m·ω²), averaged over the mesh's wave vectors and summed over the branches, where E is a mode's energy with its zero-point part and e the atom's part of its eigenvector. These come from the learned potential's harmonic phonons, on a mesh of 10×10×4. A finite mesh misses a little of the longest waves' motion. At 300 K the distinct sites have the following, in Å², with B = 8π²U for the mean.

| Element and Wyckoff letter | x | y | z | Least U | Middle | Greatest | Mean U | B |
| --- | --- | --- | --- | --- | --- | --- | --- | --- |
| Zn a | 0.3346 | 0.0086 | 0.3605 | 0.0123 | 0.0130 | 0.0146 | 0.0133 | 1.05 |
| Zn a | 0.2979 | 0.0022 | 0.6174 | 0.0133 | 0.0141 | 0.0163 | 0.0146 | 1.15 |
| Zn a | 0.9959 | 0.2493 | 0.2267 | 0.0136 | 0.0144 | 0.0163 | 0.0148 | 1.17 |
| Sb a | 0.2514 | 0.2503 | 0.7867 | 0.0096 | 0.0099 | 0.0162 | 0.0119 | 0.94 |
| Zn a | 0.4185 | 0.0015 | 0.0133 | 0.0155 | 0.0157 | 0.0265 | 0.0192 | 1.52 |
| Zn a | 0.9332 | 0.2524 | 0.4833 | 0.0125 | 0.0126 | 0.0136 | 0.0129 | 1.02 |
| Se a | 0.1854 | 0.0000 | 0.8379 | 0.0104 | 0.0112 | 0.0211 | 0.0142 | 1.12 |
| Cl a | 0.2581 | 0.2559 | 0.1708 | 0.0117 | 0.0150 | 0.0285 | 0.0184 | 1.45 |
| Se a | 0.0940 | 0.2466 | 0.6837 | 0.0113 | 0.0122 | 0.0140 | 0.0125 | 0.99 |
| Se a | 0.1043 | 0.0007 | 0.2937 | 0.0101 | 0.0107 | 0.0127 | 0.0112 | 0.88 |
| Cl a | 0.1561 | 0.0007 | 0.0688 | 0.0145 | 0.0224 | 0.0319 | 0.0229 | 1.81 |
| S a | 0.2014 | 0.2500 | 0.4240 | 0.0095 | 0.0097 | 0.0111 | 0.0101 | 0.79 |
| Se a | 0.0471 | 0.0054 | 0.5529 | 0.0099 | 0.0109 | 0.0115 | 0.0108 | 0.85 |
| Cl a | 0.3074 | 0.2510 | 0.9556 | 0.0150 | 0.0205 | 0.0338 | 0.0231 | 1.82 |
| Zn a | 0.1009 | 0.4911 | 0.3595 | 0.0121 | 0.0125 | 0.0144 | 0.0130 | 1.03 |
| Zn a | 0.0395 | 0.4978 | 0.6208 | 0.0141 | 0.0142 | 0.0163 | 0.0149 | 1.18 |
| Zn a | 0.7443 | 0.7487 | 0.2310 | 0.0137 | 0.0138 | 0.0170 | 0.0148 | 1.17 |
| Sb a | 0.0002 | 0.7517 | 0.7848 | 0.0098 | 0.0099 | 0.0166 | 0.0121 | 0.95 |
| Zn a | 0.1682 | 0.5024 | 0.0125 | 0.0153 | 0.0154 | 0.0259 | 0.0189 | 1.49 |
| Zn a | 0.6797 | 0.7574 | 0.4908 | 0.0121 | 0.0131 | 0.0142 | 0.0132 | 1.04 |
| Se a | 0.9344 | 0.5023 | 0.8368 | 0.0104 | 0.0112 | 0.0219 | 0.0145 | 1.14 |
| Cl a | 0.0124 | 0.7438 | 0.1743 | 0.0119 | 0.0154 | 0.0282 | 0.0185 | 1.46 |
| Se a | 0.8380 | 0.7515 | 0.6823 | 0.0115 | 0.0120 | 0.0143 | 0.0126 | 0.99 |
| Se a | 0.8570 | 0.4947 | 0.2953 | 0.0098 | 0.0111 | 0.0126 | 0.0111 | 0.88 |
| Cl a | 0.9054 | 0.5026 | 0.0678 | 0.0142 | 0.0216 | 0.0320 | 0.0226 | 1.78 |
| Se a | 0.9489 | 0.7499 | 0.4233 | 0.0097 | 0.0101 | 0.0115 | 0.0104 | 0.82 |
| Se a | 0.8000 | 0.4991 | 0.5531 | 0.0098 | 0.0113 | 0.0114 | 0.0109 | 0.86 |
| Cl a | 0.0569 | 0.7523 | 0.9552 | 0.0149 | 0.0200 | 0.0332 | 0.0227 | 1.79 |
| Zn a | 0.8353 | 0.0087 | 0.3604 | 0.0123 | 0.0130 | 0.0146 | 0.0133 | 1.05 |
| Zn a | 0.7802 | 0.0023 | 0.6174 | 0.0138 | 0.0142 | 0.0158 | 0.0146 | 1.15 |
| Zn a | 0.4896 | 0.2604 | 0.2303 | 0.0136 | 0.0137 | 0.0160 | 0.0144 | 1.14 |
| Sb a | 0.7515 | 0.2497 | 0.7859 | 0.0097 | 0.0099 | 0.0166 | 0.0121 | 0.95 |
| Zn a | 0.9186 | 0.0015 | 0.0133 | 0.0155 | 0.0157 | 0.0267 | 0.0193 | 1.52 |
| Zn a | 0.4383 | 0.2416 | 0.4864 | 0.0119 | 0.0126 | 0.0134 | 0.0126 | 1.00 |
| Se a | 0.6865 | 0.0000 | 0.8378 | 0.0104 | 0.0113 | 0.0212 | 0.0143 | 1.13 |
| Cl a | 0.7526 | 0.2558 | 0.1708 | 0.0117 | 0.0150 | 0.0285 | 0.0184 | 1.45 |
| Se a | 0.5880 | 0.2492 | 0.6839 | 0.0113 | 0.0122 | 0.0142 | 0.0126 | 0.99 |
| Se a | 0.6017 | 0.0057 | 0.2939 | 0.0101 | 0.0107 | 0.0128 | 0.0112 | 0.88 |
| Cl a | 0.6573 | 0.9985 | 0.0687 | 0.0145 | 0.0224 | 0.0320 | 0.0230 | 1.81 |
| S a | 0.6964 | 0.2500 | 0.4239 | 0.0094 | 0.0097 | 0.0111 | 0.0101 | 0.79 |
| S a | 0.5485 | 0.0029 | 0.5522 | 0.0096 | 0.0108 | 0.0111 | 0.0105 | 0.83 |
| Cl a | 0.8072 | 0.2511 | 0.9556 | 0.0149 | 0.0206 | 0.0338 | 0.0231 | 1.82 |
| Zn a | 0.5869 | 0.4913 | 0.3595 | 0.0121 | 0.0126 | 0.0143 | 0.0130 | 1.03 |
| Zn a | 0.5393 | 0.4988 | 0.6208 | 0.0140 | 0.0144 | 0.0163 | 0.0149 | 1.18 |
| Zn a | 0.2487 | 0.7384 | 0.2340 | 0.0130 | 0.0137 | 0.0166 | 0.0144 | 1.14 |
| Sb a | 0.5005 | 0.7514 | 0.7854 | 0.0097 | 0.0099 | 0.0165 | 0.0120 | 0.95 |
| Zn a | 0.6685 | 0.5023 | 0.0125 | 0.0153 | 0.0154 | 0.0260 | 0.0189 | 1.49 |
| Zn a | 0.1837 | 0.7495 | 0.4894 | 0.0127 | 0.0132 | 0.0145 | 0.0135 | 1.06 |
| Se a | 0.4353 | 0.5010 | 0.8367 | 0.0104 | 0.0112 | 0.0217 | 0.0144 | 1.14 |
| Cl a | 0.5075 | 0.7437 | 0.1744 | 0.0119 | 0.0154 | 0.0282 | 0.0185 | 1.46 |
| Se a | 0.3408 | 0.7539 | 0.6820 | 0.0114 | 0.0121 | 0.0142 | 0.0126 | 0.99 |
| S a | 0.3561 | 0.4960 | 0.2961 | 0.0098 | 0.0105 | 0.0122 | 0.0108 | 0.85 |
| Cl a | 0.4055 | 0.5027 | 0.0676 | 0.0142 | 0.0213 | 0.0322 | 0.0226 | 1.78 |
| Se a | 0.4497 | 0.7499 | 0.4234 | 0.0097 | 0.0101 | 0.0115 | 0.0104 | 0.82 |
| Se a | 0.3025 | 0.4939 | 0.5533 | 0.0099 | 0.0113 | 0.0115 | 0.0109 | 0.86 |
| Cl a | 0.5564 | 0.7524 | 0.9552 | 0.0149 | 0.0200 | 0.0332 | 0.0227 | 1.79 |

| T (K) | Mean U of Zn | Mean U of Sb | Mean U of Se | Mean U of Cl | Mean U of S |
| --- | --- | --- | --- | --- | --- |
| 0 | 0.0024 | 0.0016 | 0.0019 | 0.0040 | 0.0025 |
| 100 | 0.0055 | 0.0043 | 0.0045 | 0.0080 | 0.0043 |
| 200 | 0.0101 | 0.0081 | 0.0082 | 0.0145 | 0.0072 |
| 300 | 0.0149 | 0.0120 | 0.0122 | 0.0214 | 0.0104 |
| 400 | 0.0198 | 0.0160 | 0.0161 | 0.0283 | 0.0136 |
| 600 | 0.0295 | 0.0239 | 0.0241 | 0.0422 | 0.0201 |
| 900 | 0.0442 | 0.0358 | 0.0360 | 0.0631 | 0.0300 |

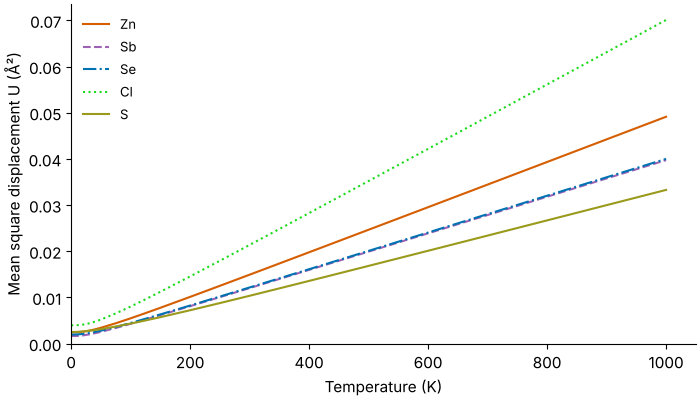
The harmonic mean square displacement along one direction in ordering F1-54, averaged over directions and over each element's atoms. What remains at 0 K is zero-point motion.

#### The strongest X-ray line, worked through

For 0 0 1, d = 21.6275 Å, so 2θ = 4.08° and sin θ/λ = 0.0231 per Å. Each element's sum is over its atoms in the calculated cell of 56, and holds their phases and thermal factors.

| Element | f (electrons) | Sum, real part | Imaginary part |
| --- | --- | --- | --- |
| Zn | 29.86 | −4.992 | 4.966 |
| Sb | 50.76 | 0.889 | −3.897 |
| Se | 33.83 | −4.979 | −4.232 |
| Cl | 16.89 | 9.344 | 4.089 |
| S | 15.89 | −3.006 | 1.555 |

Adding f times each sum gives |F| = 190.1 electrons. The line's strength is |F|² times the number of equivalent reflections, 2, times the Lorentz and polarisation factor (1 + cos²2θ)/(sin²θ·cos θ) = 1573.6. Neutrons have the same form without the factor 1 + cos²2θ.

#### Lines

From 2θ = 3.1° to 70°, 191 distinct reflections reach 1% of the strongest for X-rays or for neutrons. These are the 150 strongest. Reflections that overlap are listed apart.

| h k l | d (Å) | 2θ (°) | Equivalents | X-ray F (electrons) | X-ray strength (strongest = 100) | Neutron F (fm) | Neutron strength (strongest = 100) |
| --- | --- | --- | --- | --- | --- | --- | --- |
| 0 0 1 | 21.6275 | 4.08 | 2 | 190.1 | 100.0 | 24.2 | 40.0 |
| 0 0 2 | 10.8138 | 8.17 | 2 | 136.5 | 12.8 | 19.8 | 6.7 |
| 0 0 3 | 7.2092 | 12.27 | 2 | 28.4 | 0.2 | 13.6 | 1.4 |
| 0 1 2 | 6.3327 | 13.97 | 2 | 59.3 | 0.8 | 18.3 | 2.0 |
| 0 0 4 | 5.4069 | 16.38 | 2 | 254.6 | 10.9 | 21.1 | 1.9 |
| 0 0 5 | 4.3255 | 20.52 | 2 | 311.6 | 10.3 | 49.9 | 6.9 |
| 2 1 −1 | 3.8115 | 23.32 | 2 | 342.1 | 9.5 | 68.9 | 10.3 |
| 2 1 2 | 3.7987 | 23.40 | 2 | 140.6 | 1.6 | 52.0 | 5.8 |
| 0 2 −2 | 3.6744 | 24.20 | 2 | 238.6 | 4.3 | 45.1 | 4.1 |
| 0 2 2 | 3.6741 | 24.20 | 2 | 235.7 | 4.2 | 43.7 | 3.8 |
| 0 0 6 | 3.6046 | 24.68 | 2 | 211.1 | 3.2 | 53.4 | 5.5 |
| 2 1 −2 | 3.5984 | 24.72 | 2 | 394.0 | 11.1 | 96.3 | 17.9 |
| 2 1 3 | 3.5804 | 24.85 | 2 | 328.1 | 7.6 | 77.9 | 11.6 |
| 0 2 −3 | 3.4349 | 25.92 | 2 | 418.3 | 11.4 | 67.8 | 8.1 |
| 0 2 3 | 3.4345 | 25.92 | 2 | 417.5 | 11.3 | 66.5 | 7.8 |
| 2 1 −3 | 3.3352 | 26.71 | 2 | 473.7 | 13.7 | 67.1 | 7.5 |
| 2 1 4 | 3.3151 | 26.87 | 2 | 364.7 | 8.0 | 37.2 | 2.3 |
| 0 2 −4 | 3.1668 | 28.16 | 2 | 724.4 | 28.6 | 256.8 | 99.5 |
| 0 2 4 | 3.1664 | 28.16 | 2 | 727.1 | 28.8 | 257.4 | 100.0 |
| 0 0 7 | 3.0896 | 28.87 | 2 | 174.1 | 1.6 | 42.9 | 2.6 |
| 2 1 −4 | 3.0593 | 29.17 | 2 | 449.1 | 10.2 | 202.4 | 57.9 |
| 2 1 5 | 3.0394 | 29.36 | 2 | 842.6 | 35.4 | 264.1 | 97.2 |
| 0 2 −5 | 2.8994 | 30.81 | 2 | 20.3 | 0.0 | 55.4 | 3.9 |
| 0 2 5 | 2.8990 | 30.82 | 2 | 8.1 | 0.0 | 57.7 | 4.2 |
| 2 1 −5 | 2.7943 | 32.00 | 2 | 363.9 | 5.5 | 129.0 | 19.7 |
| 2 1 6 | 2.7758 | 32.22 | 2 | 210.5 | 1.8 | 86.4 | 8.7 |
| 2 3 0 | 2.7710 | 32.28 | 2 | 160.1 | 1.0 | 103.5 | 12.5 |
| 2 −1 0 | 2.7709 | 32.28 | 2 | 160.4 | 1.0 | 104.2 | 12.7 |
| 2 3 1 | 2.7693 | 32.30 | 2 | 195.2 | 1.5 | 88.2 | 9.1 |
| 2 −1 1 | 2.7693 | 32.30 | 2 | 195.1 | 1.5 | 87.3 | 8.9 |
| 2 3 −1 | 2.7282 | 32.80 | 2 | 242.6 | 2.3 | 82.6 | 7.7 |
| −2 1 1 | 2.7281 | 32.80 | 2 | 243.7 | 2.3 | 83.0 | 7.8 |
| 0 0 8 | 2.7034 | 33.11 | 2 | 126.7 | 0.6 | 100.6 | 11.3 |
| 0 2 −6 | 2.6494 | 33.81 | 2 | 229.0 | 1.9 | 62.7 | 4.2 |
| 0 2 6 | 2.6490 | 33.81 | 2 | 226.0 | 1.9 | 63.5 | 4.3 |
| 2 3 −2 | 2.6468 | 33.84 | 2 | 319.0 | 3.7 | 51.0 | 2.8 |
| −2 1 2 | 2.6466 | 33.84 | 2 | 321.4 | 3.8 | 50.5 | 2.7 |
| 2 −1 3 | 2.6396 | 33.93 | 2 | 235.4 | 2.0 | 53.8 | 3.1 |
| 2 3 3 | 2.6395 | 33.94 | 2 | 232.0 | 2.0 | 53.2 | 3.0 |
| 2 1 −6 | 2.5518 | 35.14 | 2 | 160.0 | 0.9 | 50.9 | 2.6 |
| 2 3 −3 | 2.5367 | 35.36 | 2 | 427.5 | 6.1 | 96.2 | 9.1 |
| −2 1 3 | 2.5364 | 35.36 | 2 | 425.8 | 6.0 | 96.0 | 9.1 |
| 2 1 7 | 2.5351 | 35.38 | 2 | 317.2 | 3.4 | 65.8 | 4.3 |
| 0 2 −7 | 2.4235 | 37.06 | 2 | 346.8 | 3.6 | 58.7 | 3.1 |
| 0 2 7 | 2.4232 | 37.07 | 2 | 347.6 | 3.6 | 57.9 | 3.0 |
| 2 3 −4 | 2.4087 | 37.30 | 2 | 395.2 | 4.6 | 71.5 | 4.6 |
| −2 1 4 | 2.4085 | 37.30 | 2 | 394.9 | 4.6 | 71.4 | 4.6 |
| 0 0 9 | 2.4031 | 37.39 | 2 | 128.9 | 0.5 | 67.3 | 4.0 |
| 2 1 −7 | 2.3354 | 38.52 | 2 | 178.5 | 0.9 | 48.0 | 1.9 |
| 2 1 8 | 2.3207 | 38.77 | 2 | 311.3 | 2.6 | 72.7 | 4.4 |
| 2 3 −5 | 2.2729 | 39.62 | 2 | 216.9 | 1.2 | 59.7 | 2.9 |
| −2 1 5 | 2.2726 | 39.63 | 2 | 217.6 | 1.2 | 61.1 | 3.0 |
| 2 −1 6 | 2.2629 | 39.80 | 2 | 243.7 | 1.5 | 59.0 | 2.8 |
| 2 3 6 | 2.2627 | 39.81 | 2 | 247.7 | 1.6 | 60.8 | 2.9 |
| 0 2 −8 | 2.2232 | 40.54 | 2 | 183.4 | 0.8 | 46.1 | 1.6 |
| 0 2 8 | 2.2229 | 40.55 | 2 | 181.7 | 0.8 | 45.6 | 1.6 |
| 0 0 10 | 2.1628 | 41.73 | 2 | 109.4 | 0.3 | 74.5 | 4.1 |
| 2 1 −8 | 2.1447 | 42.10 | 2 | 289.0 | 1.9 | 65.7 | 3.1 |
| 2 3 −6 | 2.1365 | 42.27 | 2 | 480.2 | 5.2 | 115.0 | 9.4 |
| −2 1 6 | 2.1363 | 42.27 | 2 | 483.8 | 5.3 | 116.2 | 9.6 |
| 2 −1 7 | 2.1267 | 42.47 | 2 | 328.5 | 2.4 | 93.5 | 6.2 |
| 2 3 7 | 2.1265 | 42.48 | 2 | 333.5 | 2.5 | 94.8 | 6.4 |
| 0 2 −9 | 2.0470 | 44.21 | 2 | 291.9 | 1.7 | 46.0 | 1.4 |
| 0 2 9 | 2.0467 | 44.22 | 2 | 294.6 | 1.8 | 46.3 | 1.4 |
| 2 3 −7 | 2.0047 | 45.20 | 2 | 362.9 | 2.5 | 109.5 | 7.6 |
| −2 1 7 | 2.0044 | 45.20 | 2 | 360.9 | 2.5 | 108.1 | 7.4 |
| 2 −1 8 | 1.9953 | 45.42 | 2 | 575.1 | 6.3 | 135.5 | 11.6 |
| 2 3 8 | 1.9951 | 45.42 | 2 | 573.5 | 6.3 | 133.8 | 11.3 |
| 4 2 1 | 1.9725 | 45.97 | 2 | 748.2 | 10.4 | 298.4 | 54.9 |
| 4 2 0 | 1.9655 | 46.15 | 2 | 352.6 | 2.3 | 119.5 | 8.7 |
| 4 2 2 | 1.9631 | 46.21 | 2 | 386.3 | 2.7 | 60.8 | 2.3 |
| 0 4 0 | 1.9533 | 46.45 | 2 | 1075.6 | 21.0 | 357.5 | 77.5 |
| 4 2 −1 | 1.9427 | 46.72 | 2 | 277.6 | 1.4 | 68.2 | 2.8 |
| 4 2 3 | 1.9382 | 46.84 | 2 | 232.9 | 1.0 | 77.5 | 3.6 |
| 4 2 4 | 1.8993 | 47.85 | 2 | 303.3 | 1.6 | 62.5 | 2.2 |
| 0 2 −10 | 1.8923 | 48.04 | 2 | 294.3 | 1.5 | 67.5 | 2.6 |
| 0 2 10 | 1.8920 | 48.05 | 2 | 298.2 | 1.5 | 68.9 | 2.7 |
| 2 3 −8 | 1.8802 | 48.37 | 2 | 723.9 | 8.7 | 265.3 | 39.8 |
| −2 1 8 | 1.8800 | 48.38 | 2 | 722.2 | 8.6 | 264.6 | 39.6 |
| 2 −1 9 | 1.8714 | 48.61 | 2 | 658.8 | 7.1 | 263.4 | 38.9 |
| 2 3 9 | 1.8712 | 48.62 | 2 | 656.3 | 7.0 | 263.0 | 38.8 |
| 2 1 11 | 1.8209 | 50.05 | 2 | 284.7 | 1.2 | 74.0 | 2.9 |
| 2 3 −9 | 1.7644 | 51.77 | 2 | 92.1 | 0.1 | 114.9 | 6.7 |
| −2 1 9 | 1.7643 | 51.78 | 2 | 96.8 | 0.1 | 116.9 | 6.9 |
| 0 2 −11 | 1.7564 | 52.03 | 2 | 633.3 | 5.6 | 176.2 | 15.6 |
| 2 −1 10 | 1.7563 | 52.03 | 2 | 216.8 | 0.7 | 120.0 | 7.2 |
| 2 3 10 | 1.7562 | 52.03 | 2 | 221.4 | 0.7 | 121.5 | 7.4 |
| 0 2 11 | 1.7562 | 52.03 | 2 | 632.2 | 5.6 | 176.7 | 15.7 |
| 4 4 2 | 1.7541 | 52.10 | 2 | 318.8 | 1.4 | 74.0 | 2.7 |
| 4 0 2 | 1.7541 | 52.10 | 2 | 323.2 | 1.5 | 75.4 | 2.8 |
| 2 5 −1 | 1.7384 | 52.61 | 2 | 257.0 | 0.9 | 65.5 | 2.1 |
| −2 3 1 | 1.7383 | 52.61 | 2 | 255.4 | 0.9 | 67.2 | 2.2 |
| 4 2 −5 | 1.7352 | 52.71 | 2 | 325.7 | 1.4 | 78.8 | 3.0 |
| 2 5 −2 | 1.7168 | 53.32 | 2 | 289.7 | 1.1 | 91.0 | 4.0 |
| −2 3 2 | 1.7167 | 53.32 | 2 | 291.0 | 1.1 | 91.1 | 4.0 |
| 2 −3 3 | 1.7148 | 53.39 | 2 | 247.2 | 0.8 | 74.3 | 2.7 |
| 2 5 3 | 1.7147 | 53.39 | 2 | 247.7 | 0.8 | 75.1 | 2.7 |
| 4 4 −2 | 1.7129 | 53.45 | 2 | 201.5 | 0.5 | 61.2 | 1.8 |
| 4 0 −2 | 1.7128 | 53.45 | 2 | 199.5 | 0.5 | 60.1 | 1.7 |
| 4 0 4 | 1.7082 | 53.61 | 2 | 181.9 | 0.4 | 95.0 | 4.3 |
| 4 4 4 | 1.7081 | 53.61 | 2 | 178.3 | 0.4 | 92.9 | 4.1 |
| 2 1 −11 | 1.7020 | 53.82 | 2 | 443.4 | 2.6 | 124.2 | 7.3 |
| 2 1 12 | 1.6932 | 54.12 | 2 | 313.4 | 1.3 | 90.4 | 3.8 |
| 2 5 −3 | 1.6856 | 54.39 | 2 | 360.2 | 1.6 | 63.5 | 1.9 |
| −2 3 3 | 1.6855 | 54.39 | 2 | 367.6 | 1.7 | 62.6 | 1.8 |
| 4 4 −3 | 1.6772 | 54.68 | 2 | 574.2 | 4.1 | 238.6 | 26.3 |
| 4 0 −3 | 1.6771 | 54.68 | 2 | 578.3 | 4.2 | 239.1 | 26.4 |
| 4 0 5 | 1.6713 | 54.89 | 2 | 610.3 | 4.6 | 240.7 | 26.6 |
| 4 4 5 | 1.6713 | 54.89 | 2 | 615.7 | 4.7 | 241.9 | 26.9 |
| 4 2 −6 | 1.6676 | 55.02 | 2 | 267.0 | 0.9 | 56.1 | 1.4 |
| 0 0 13 | 1.6637 | 55.16 | 2 | 281.3 | 1.0 | 79.8 | 2.9 |
| 2 5 −4 | 1.6464 | 55.79 | 2 | 324.4 | 1.3 | 184.3 | 15.2 |
| −2 3 4 | 1.6463 | 55.80 | 2 | 313.4 | 1.2 | 182.1 | 14.8 |
| 2 −3 5 | 1.6433 | 55.91 | 2 | 625.4 | 4.7 | 241.8 | 26.1 |
| 2 5 5 | 1.6432 | 55.91 | 2 | 617.7 | 4.5 | 240.4 | 25.8 |
| 2 5 −5 | 1.6010 | 57.52 | 2 | 265.6 | 0.8 | 112.7 | 5.4 |
| −2 3 5 | 1.6009 | 57.52 | 2 | 264.5 | 0.8 | 114.3 | 5.6 |
| 4 2 −7 | 1.5985 | 57.62 | 2 | 284.1 | 0.9 | 98.7 | 4.1 |
| 2 −3 6 | 1.5975 | 57.66 | 2 | 165.0 | 0.3 | 75.8 | 2.4 |
| 2 5 6 | 1.5974 | 57.66 | 2 | 165.9 | 0.3 | 76.3 | 2.5 |
| 4 2 9 | 1.5884 | 58.02 | 2 | 59.7 | 0.0 | 74.6 | 2.3 |
| 2 1 −12 | 1.5884 | 58.02 | 2 | 522.2 | 3.0 | 187.5 | 14.8 |
| 0 4 −8 | 1.5834 | 58.22 | 2 | 94.0 | 0.1 | 90.8 | 3.5 |
| 0 4 8 | 1.5832 | 58.23 | 2 | 98.6 | 0.1 | 90.0 | 3.4 |
| 2 1 13 | 1.5806 | 58.33 | 2 | 435.2 | 2.0 | 192.6 | 15.5 |
| 2 5 7 | 1.5472 | 59.72 | 2 | 250.9 | 0.6 | 59.4 | 1.4 |
| 0 2 −13 | 1.5307 | 60.43 | 2 | 277.6 | 0.8 | 137.5 | 7.5 |
| 0 2 13 | 1.5306 | 60.43 | 2 | 272.9 | 0.7 | 136.0 | 7.3 |
| 4 2 −8 | 1.5296 | 60.47 | 2 | 233.3 | 0.5 | 118.3 | 5.5 |
| 4 2 10 | 1.5197 | 60.91 | 2 | 102.9 | 0.1 | 81.9 | 2.6 |
| 2 −3 8 | 1.4945 | 62.05 | 2 | 241.1 | 0.5 | 63.9 | 1.6 |
| 2 5 8 | 1.4943 | 62.06 | 2 | 243.2 | 0.6 | 66.0 | 1.7 |
| 2 1 −13 | 1.4878 | 62.36 | 2 | 323.0 | 1.0 | 153.0 | 8.8 |
| 2 1 14 | 1.4809 | 62.69 | 2 | 156.3 | 0.2 | 98.4 | 3.6 |
| 4 4 −7 | 1.4795 | 62.75 | 2 | 250.1 | 0.6 | 64.3 | 1.5 |
| 4 0 −7 | 1.4794 | 62.76 | 2 | 253.0 | 0.6 | 64.5 | 1.6 |
| 4 2 11 | 1.4526 | 64.05 | 2 | 182.9 | 0.3 | 81.1 | 2.4 |
| 0 4 −10 | 1.4497 | 64.19 | 2 | 87.5 | 0.1 | 63.3 | 1.5 |
| 0 4 10 | 1.4495 | 64.20 | 2 | 83.1 | 0.1 | 64.0 | 1.5 |
| 0 0 15 | 1.4418 | 64.59 | 2 | 441.6 | 1.7 | 174.8 | 11.0 |
| 0 2 −14 | 1.4367 | 64.85 | 2 | 79.5 | 0.1 | 103.9 | 3.9 |
| 0 2 14 | 1.4365 | 64.85 | 2 | 81.2 | 0.1 | 104.5 | 3.9 |
| 4 6 1 | 1.3879 | 67.42 | 2 | 582.1 | 2.7 | 272.5 | 25.1 |
| 4 −2 1 | 1.3879 | 67.42 | 2 | 577.9 | 2.6 | 271.5 | 24.9 |
| 4 6 0 | 1.3855 | 67.55 | 2 | 266.6 | 0.6 | 102.4 | 3.5 |
| 4 −2 0 | 1.3855 | 67.56 | 2 | 280.7 | 0.6 | 109.3 | 4.0 |
| 4 6 −1 | 1.3775 | 68.00 | 2 | 230.0 | 0.4 | 65.7 | 1.4 |
| 4 −2 3 | 1.3758 | 68.10 | 2 | 179.2 | 0.2 | 66.4 | 1.5 |
| 4 6 3 | 1.3758 | 68.10 | 2 | 187.3 | 0.3 | 70.8 | 1.7 |
| 0 0 16 | 1.3517 | 69.48 | 2 | 346.3 | 0.9 | 107.3 | 3.7 |

### Ordering F1-1

DFT's static cell, in Pm, has a = 3.927, b = 3.907 and c = 21.464 Å, with α = 90.0°, β = 94.7° and γ = 90.0°. The thermal strain comes from the learned potential's phonons in twelve strained cells. To first order it is the elastic compliance times Σ E·γ/V, where E is a mode's energy with its zero-point part, γ its Grüneisen tensor and V the volume. At 300 K that gives 0.17%, 0.19% and 0.80% along a, b and c. The cell then has a = 3.934, b = 3.914 and c = 21.636 Å, with α = 90.0°, β = 94.7° and γ = 90.0°, which is 1.2% larger in volume. The fractional coordinates are left as DFT's.

#### Thermal motion

An atom of mass m has U = Σ E·e·e*/(m·ω²), averaged over the mesh's wave vectors and summed over the branches, where E is a mode's energy with its zero-point part and e the atom's part of its eigenvector. These come from the learned potential's harmonic phonons, on a mesh of 18×18×4. A finite mesh misses a little of the longest waves' motion. At 300 K the distinct sites have the following, in Å², with B = 8π²U for the mean.

| Element and Wyckoff letter | x | y | z | Least U | Middle | Greatest | Mean U | B |
| --- | --- | --- | --- | --- | --- | --- | --- | --- |
| S b | 0.7906 | 0.5000 | 0.2912 | 0.0096 | 0.0100 | 0.0123 | 0.0106 | 0.84 |
| Cl a | 0.2376 | 0.0000 | 0.1741 | 0.0112 | 0.0149 | 0.0275 | 0.0179 | 1.41 |
| Cl b | 0.6902 | 0.5000 | 0.0701 | 0.0143 | 0.0216 | 0.0317 | 0.0225 | 1.78 |
| Cl a | 0.1384 | 0.0000 | 0.9571 | 0.0147 | 0.0200 | 0.0334 | 0.0227 | 1.79 |
| Zn b | 0.3178 | 0.5000 | 0.3517 | 0.0118 | 0.0127 | 0.0141 | 0.0129 | 1.02 |
| Zn b | 0.4199 | 0.5000 | 0.6219 | 0.0141 | 0.0145 | 0.0164 | 0.0150 | 1.18 |
| Zn a | 0.7638 | 0.0000 | 0.2322 | 0.0126 | 0.0128 | 0.0159 | 0.0138 | 1.09 |
| Zn b | 0.1650 | 0.5000 | 0.0145 | 0.0152 | 0.0155 | 0.0259 | 0.0189 | 1.49 |
| Zn a | 0.8817 | 0.0000 | 0.4863 | 0.0130 | 0.0133 | 0.0140 | 0.0134 | 1.06 |
| Se b | 0.6333 | 0.5000 | 0.8388 | 0.0102 | 0.0110 | 0.0214 | 0.0142 | 1.12 |
| Se a | 0.5650 | 0.0000 | 0.6858 | 0.0114 | 0.0123 | 0.0141 | 0.0126 | 0.99 |
| Se a | 0.3501 | 0.0000 | 0.4189 | 0.0096 | 0.0101 | 0.0110 | 0.0102 | 0.81 |
| Se b | 0.8985 | 0.5000 | 0.5535 | 0.0102 | 0.0113 | 0.0114 | 0.0109 | 0.86 |
| Sb a | 0.2461 | 0.0000 | 0.7893 | 0.0095 | 0.0098 | 0.0164 | 0.0119 | 0.94 |

| T (K) | Mean U of S | Mean U of Cl | Mean U of Zn | Mean U of Se | Mean U of Sb |
| --- | --- | --- | --- | --- | --- |
| 0 | 0.0025 | 0.0039 | 0.0024 | 0.0019 | 0.0016 |
| 100 | 0.0044 | 0.0079 | 0.0054 | 0.0044 | 0.0042 |
| 200 | 0.0074 | 0.0143 | 0.0100 | 0.0081 | 0.0080 |
| 300 | 0.0106 | 0.0210 | 0.0148 | 0.0120 | 0.0119 |
| 400 | 0.0139 | 0.0278 | 0.0196 | 0.0159 | 0.0158 |
| 600 | 0.0206 | 0.0415 | 0.0292 | 0.0237 | 0.0237 |
| 900 | 0.0308 | 0.0621 | 0.0438 | 0.0355 | 0.0354 |

#### The strongest X-ray line, worked through

For 0 0 1, d = 21.5646 Å, so 2θ = 4.09° and sin θ/λ = 0.0232 per Å. Each element's sum is over its atoms in the calculated cell of 14, and holds their phases and thermal factors.

| Element | f (electrons) | Sum, real part | Imaginary part |
| --- | --- | --- | --- |
| S | 15.89 | −0.256 | 0.966 |
| Cl | 16.89 | 2.325 | 1.048 |
| Zn | 29.86 | −1.206 | 1.279 |
| Se | 33.83 | −1.679 | −1.609 |
| Sb | 50.76 | 0.244 | −0.969 |

Adding f times each sum gives |F| = 55.6 electrons. The line's strength is |F|² times the number of equivalent reflections, 2, times the Lorentz and polarisation factor (1 + cos²2θ)/(sin²θ·cos θ) = 1564.4. Neutrons have the same form without the factor 1 + cos²2θ.

#### Lines

From 2θ = 3.1° to 70°, 114 distinct reflections reach 1% of the strongest for X-rays or for neutrons. Reflections that overlap are listed apart.

| h k l | d (Å) | 2θ (°) | Equivalents | X-ray F (electrons) | X-ray strength (strongest = 100) | Neutron F (fm) | Neutron strength (strongest = 100) |
| --- | --- | --- | --- | --- | --- | --- | --- |
| 0 0 1 | 21.5646 | 4.09 | 2 | 55.6 | 100.0 | 3.2 | 5.6 |
| 0 0 2 | 10.7823 | 8.19 | 2 | 24.0 | 4.6 | 8.3 | 9.4 |
| 0 0 3 | 7.1882 | 12.30 | 2 | 17.8 | 1.1 | 1.6 | 0.2 |
| 0 0 4 | 5.3911 | 16.43 | 2 | 51.1 | 5.1 | 2.5 | 0.2 |
| 0 0 5 | 4.3129 | 20.58 | 2 | 91.1 | 10.3 | 16.8 | 6.1 |
| 1 0 0 | 3.9213 | 22.66 | 2 | 43.8 | 1.9 | 9.1 | 1.5 |
| 1 0 −1 | 3.9144 | 22.70 | 2 | 15.8 | 0.3 | 8.9 | 1.4 |
| 1 0 1 | 3.8039 | 23.37 | 2 | 66.6 | 4.2 | 12.7 | 2.7 |
| 0 1 2 | 3.6792 | 24.17 | 4 | 69.5 | 8.5 | 14.6 | 6.8 |
| 0 0 6 | 3.5941 | 24.75 | 2 | 45.9 | 1.8 | 11.7 | 2.1 |
| 1 0 2 | 3.5925 | 24.76 | 2 | 115.7 | 11.2 | 29.4 | 13.3 |
| 1 0 −3 | 3.5665 | 24.95 | 2 | 93.3 | 7.2 | 25.4 | 9.7 |
| 0 1 3 | 3.4376 | 25.90 | 4 | 101.7 | 15.8 | 13.7 | 5.3 |
| 1 0 3 | 3.3304 | 26.75 | 2 | 123.1 | 10.8 | 16.1 | 3.4 |
| 1 0 −4 | 3.3014 | 26.99 | 2 | 102.1 | 7.3 | 10.3 | 1.4 |
| 0 1 4 | 3.1674 | 28.15 | 4 | 180.4 | 41.7 | 64.6 | 100.0 |
| 0 0 7 | 3.0807 | 28.96 | 2 | 52.1 | 1.6 | 13.9 | 2.2 |
| 1 0 4 | 3.0552 | 29.21 | 2 | 103.6 | 6.4 | 48.8 | 26.6 |
| 1 0 −5 | 3.0264 | 29.49 | 2 | 198.9 | 22.9 | 63.1 | 43.7 |
| 0 1 5 | 2.8985 | 30.82 | 4 | 11.1 | 0.1 | 12.1 | 3.0 |
| 1 0 5 | 2.7906 | 32.05 | 2 | 82.3 | 3.3 | 30.5 | 8.7 |
| 1 1 0 | 2.7702 | 32.29 | 4 | 37.2 | 1.3 | 25.1 | 11.7 |
| 1 1 −1 | 2.7678 | 32.32 | 4 | 47.6 | 2.2 | 19.6 | 7.1 |
| 1 0 −6 | 2.7639 | 32.37 | 2 | 68.7 | 2.2 | 24.7 | 5.6 |
| 1 1 1 | 2.7279 | 32.80 | 4 | 74.8 | 5.2 | 22.8 | 9.3 |
| 1 1 −2 | 2.7210 | 32.89 | 4 | 46.6 | 2.0 | 11.5 | 2.4 |
| 0 0 8 | 2.6956 | 33.21 | 2 | 37.7 | 0.6 | 26.5 | 6.1 |
| 0 1 6 | 2.6473 | 33.83 | 4 | 68.5 | 4.0 | 17.8 | 5.4 |
| 1 1 2 | 2.6467 | 33.84 | 4 | 60.6 | 3.2 | 6.8 | 0.8 |
| 1 1 −3 | 2.6362 | 33.98 | 4 | 66.4 | 3.8 | 15.1 | 3.8 |
| 1 0 6 | 2.5483 | 35.19 | 2 | 55.1 | 1.2 | 17.9 | 2.5 |
| 1 1 3 | 2.5365 | 35.36 | 4 | 125.9 | 12.4 | 30.0 | 14.0 |
| 1 0 −7 | 2.5242 | 35.54 | 2 | 70.8 | 1.9 | 16.3 | 2.0 |
| 1 1 −4 | 2.5236 | 35.54 | 4 | 46.4 | 1.7 | 13.2 | 2.7 |
| 0 1 7 | 2.4208 | 37.11 | 4 | 76.6 | 4.1 | 12.1 | 2.1 |
| 1 1 4 | 2.4084 | 37.31 | 4 | 77.7 | 4.2 | 11.8 | 2.0 |
| 0 0 9 | 2.3961 | 37.51 | 2 | 41.6 | 0.6 | 13.2 | 1.2 |
| 1 1 −5 | 2.3942 | 37.54 | 4 | 30.1 | 0.6 | 9.7 | 1.3 |
| 1 0 7 | 2.3321 | 38.57 | 2 | 52.4 | 0.9 | 16.2 | 1.8 |
| 1 0 −8 | 2.3108 | 38.94 | 2 | 90.4 | 2.6 | 22.5 | 3.3 |
| 1 1 5 | 2.2722 | 39.63 | 4 | 67.8 | 2.8 | 17.4 | 3.8 |
| 0 1 8 | 2.2200 | 40.60 | 4 | 57.5 | 1.9 | 15.0 | 2.7 |
| 0 0 10 | 2.1565 | 41.86 | 2 | 6.7 | 0.0 | 15.8 | 1.4 |
| 1 0 8 | 2.1415 | 42.16 | 2 | 64.7 | 1.1 | 15.2 | 1.3 |
| 1 1 6 | 2.1356 | 42.29 | 4 | 129.5 | 8.8 | 33.1 | 12.4 |
| 1 1 −7 | 2.1214 | 42.58 | 4 | 113.8 | 6.7 | 31.8 | 11.3 |
| 0 1 9 | 2.0436 | 44.29 | 4 | 49.8 | 1.2 | 5.5 | 0.3 |
| 1 1 7 | 2.0035 | 45.22 | 4 | 86.0 | 3.4 | 24.2 | 5.9 |
| 1 1 −8 | 1.9899 | 45.55 | 4 | 143.4 | 9.2 | 32.5 | 10.5 |
| 2 0 −1 | 1.9671 | 46.11 | 2 | 187.8 | 7.7 | 74.8 | 27.3 |
| 2 0 0 | 1.9606 | 46.27 | 2 | 86.5 | 1.6 | 28.4 | 3.9 |
| 0 0 11 | 1.9604 | 46.27 | 2 | 40.1 | 0.3 | 15.0 | 1.1 |
| 2 0 −2 | 1.9572 | 46.35 | 2 | 96.9 | 2.0 | 13.4 | 0.9 |
| 0 2 0 | 1.9571 | 46.36 | 2 | 271.0 | 15.7 | 90.0 | 39.1 |
| 2 0 1 | 1.9384 | 46.83 | 2 | 80.5 | 1.4 | 21.3 | 2.2 |
| 2 0 −3 | 1.9318 | 47.00 | 2 | 64.8 | 0.9 | 21.9 | 2.3 |
| 0 1 10 | 1.8888 | 48.14 | 4 | 102.0 | 4.1 | 24.5 | 5.4 |
| 1 1 8 | 1.8787 | 48.41 | 4 | 178.5 | 12.4 | 65.2 | 38.1 |
| 1 1 −9 | 1.8661 | 48.76 | 4 | 150.5 | 8.7 | 63.1 | 35.3 |
| 1 0 −11 | 1.8135 | 50.27 | 2 | 71.1 | 0.9 | 18.2 | 1.4 |
| 0 2 5 | 1.7822 | 51.22 | 4 | 68.2 | 1.6 | 15.7 | 2.0 |
| 1 1 9 | 1.7628 | 51.82 | 4 | 31.8 | 0.3 | 30.6 | 7.5 |
| 2 1 −1 | 1.7576 | 51.99 | 4 | 56.2 | 1.0 | 8.2 | 0.5 |
| 0 1 11 | 1.7529 | 52.14 | 4 | 155.5 | 7.9 | 45.0 | 16.0 |
| 1 1 −10 | 1.7511 | 52.19 | 4 | 60.7 | 1.2 | 31.7 | 7.9 |
| 2 1 −2 | 1.7506 | 52.21 | 4 | 95.2 | 3.0 | 23.9 | 4.5 |
| 1 2 1 | 1.7403 | 52.54 | 4 | 48.7 | 0.8 | 12.2 | 1.2 |
| 2 1 1 | 1.7371 | 52.65 | 4 | 28.8 | 0.3 | 16.1 | 2.0 |
| 2 0 5 | 1.7326 | 52.80 | 2 | 90.3 | 1.3 | 23.4 | 2.1 |
| 1 2 2 | 1.7186 | 53.26 | 4 | 87.1 | 2.4 | 27.9 | 5.9 |
| 1 2 −3 | 1.7157 | 53.35 | 4 | 71.3 | 1.6 | 24.3 | 4.5 |
| 2 1 −4 | 1.7039 | 53.75 | 4 | 31.1 | 0.3 | 19.3 | 2.8 |
| 1 0 11 | 1.6991 | 53.92 | 2 | 116.2 | 2.1 | 30.4 | 3.5 |
| 1 2 3 | 1.6873 | 54.33 | 4 | 96.2 | 2.8 | 15.7 | 1.8 |
| 1 0 −12 | 1.6864 | 54.36 | 2 | 62.8 | 0.6 | 18.9 | 1.3 |
| 1 2 −4 | 1.6835 | 54.46 | 4 | 80.8 | 1.9 | 10.2 | 0.8 |
| 2 1 3 | 1.6753 | 54.75 | 4 | 145.6 | 6.2 | 59.9 | 26.2 |
| 2 1 −5 | 1.6668 | 55.05 | 4 | 158.0 | 7.2 | 61.8 | 27.7 |
| 0 0 13 | 1.6588 | 55.34 | 2 | 80.5 | 0.9 | 23.9 | 2.1 |
| 1 1 10 | 1.6562 | 55.43 | 4 | 24.9 | 0.2 | 12.8 | 1.2 |
| 0 2 7 | 1.6519 | 55.59 | 4 | 40.6 | 0.5 | 13.5 | 1.3 |
| 1 2 4 | 1.6480 | 55.73 | 4 | 73.5 | 1.5 | 44.4 | 14.0 |
| 1 2 −5 | 1.6434 | 55.90 | 4 | 147.2 | 6.1 | 57.9 | 23.7 |
| 2 1 −6 | 1.6228 | 56.68 | 4 | 70.1 | 1.3 | 7.2 | 0.4 |
| 1 2 5 | 1.6023 | 57.47 | 4 | 59.4 | 0.9 | 27.1 | 5.0 |
| 1 2 −6 | 1.5972 | 57.67 | 4 | 53.9 | 0.8 | 22.3 | 3.4 |
| 2 0 7 | 1.5963 | 57.70 | 2 | 72.1 | 0.7 | 24.5 | 2.0 |
| 1 0 12 | 1.5856 | 58.13 | 2 | 122.3 | 1.9 | 45.7 | 7.0 |
| 0 2 8 | 1.5837 | 58.21 | 4 | 28.1 | 0.2 | 23.8 | 3.8 |
| 2 0 −9 | 1.5817 | 58.29 | 2 | 12.5 | 0.0 | 20.2 | 1.4 |
| 1 0 −13 | 1.5744 | 58.59 | 2 | 119.8 | 1.8 | 50.3 | 8.3 |
| 1 2 6 | 1.5522 | 59.51 | 4 | 41.6 | 0.4 | 15.9 | 1.6 |
| 1 2 −7 | 1.5467 | 59.74 | 4 | 55.6 | 0.7 | 14.4 | 1.3 |
| 2 1 6 | 1.5323 | 60.36 | 4 | 50.7 | 0.6 | 13.6 | 1.2 |
| 2 0 8 | 1.5276 | 60.56 | 2 | 45.4 | 0.2 | 26.5 | 2.2 |
| 0 1 13 | 1.5273 | 60.58 | 4 | 57.1 | 0.8 | 30.2 | 5.7 |
| 1 2 7 | 1.4991 | 61.84 | 4 | 41.6 | 0.4 | 14.8 | 1.3 |
| 1 2 −8 | 1.4934 | 62.10 | 4 | 71.2 | 1.1 | 20.4 | 2.5 |
| 1 0 13 | 1.4850 | 62.49 | 2 | 80.8 | 0.7 | 38.6 | 4.4 |
| 2 1 7 | 1.4781 | 62.82 | 4 | 52.4 | 0.6 | 13.8 | 1.1 |
| 1 0 −14 | 1.4751 | 62.96 | 2 | 29.7 | 0.1 | 23.5 | 1.6 |
| 0 2 10 | 1.4492 | 64.22 | 4 | 6.1 | 0.0 | 13.6 | 1.1 |
| 2 0 −11 | 1.4464 | 64.36 | 2 | 57.3 | 0.3 | 22.6 | 1.5 |
| 1 2 8 | 1.4447 | 64.44 | 4 | 51.1 | 0.5 | 13.8 | 1.1 |
| 0 0 15 | 1.4376 | 64.80 | 2 | 109.5 | 1.2 | 43.9 | 5.5 |
| 0 1 14 | 1.4333 | 65.02 | 4 | 36.3 | 0.3 | 27.8 | 4.4 |
| 2 1 8 | 1.4231 | 65.54 | 4 | 51.0 | 0.5 | 17.5 | 1.7 |
| 2 2 −1 | 1.3874 | 67.45 | 4 | 147.1 | 4.0 | 68.7 | 25.3 |
| 2 2 0 | 1.3851 | 67.58 | 4 | 68.0 | 0.9 | 25.5 | 3.5 |
| 2 2 −2 | 1.3839 | 67.64 | 4 | 80.4 | 1.2 | 13.4 | 1.0 |
| 2 2 1 | 1.3772 | 68.02 | 4 | 65.7 | 0.8 | 20.1 | 2.1 |
| 2 2 −3 | 1.3749 | 68.15 | 4 | 51.1 | 0.5 | 19.5 | 2.0 |
| 2 1 9 | 1.3682 | 68.53 | 4 | 51.1 | 0.5 | 16.2 | 1.4 |
| 0 0 16 | 1.3478 | 69.71 | 2 | 82.0 | 0.6 | 22.2 | 1.3 |

### Limits

Texture, absorption, anomalous scattering and diffuse scattering are left out. Each ordering is periodic, so lines that come only from its order would be weaker, broader or absent in a disordered sample. No separate long-range electric term is added to the phonons, so the splitting of longitudinal from transverse optical modes is missing at Γ and rough near it.

## Local structure and the atoms' vibrations of polymorph F1

The phonons here are calculated in the learned interatomic potential that was used for the structure search.

Total scattering and X-ray absorption fine structure see distances between atoms, blurred by vibration. Neighbours tend to move together, so the blur is less than their separate motions would give. For two atoms joined by the unit vector d, the mean square relative displacement is σ² = d·U₁·d + d·U₂·d − 2⟨(d·u₁)(d·u₂)⟩, where U is an atom's own mean square displacement and the last term is summed over all the phonons with their phases.

Polymorph F1 is an ensemble of orderings. This covers ordering F1-54 (P1, 56 atoms) and ordering F1-1 (Pm, 14 atoms), which stand for 54% and 41% of its weight at 300 K, each for itself and for any uncalculated orderings that are assigned to it.

### Ordering F1-54

The phonons are the learned potential's, from a supercell of 1848 atoms and a mesh of 10×10×4 wave vectors. Distances are those of its static structure, with no thermal expansion.

#### Near contacts

Each row is a set of contacts that symmetry makes equal, in the first shell of its two elements. Two elements are listed if their shortest distance is within 1.25 times the larger of their nearest-neighbour distances. A shell ends at the widest gap in their distances that begins within 1.35 times the shortest. σ² is in Å². The last column is the share of the two atoms' separate motion at 300 K that their moving together removes.

| Pair | Length (Å) | In the primitive cell | σ² at 20 K | σ² at 100 K | σ² at 200 K | σ² at 300 K | σ² at 450 K | σ² at 600 K | Correlation |
| --- | --- | --- | --- | --- | --- | --- | --- | --- | --- |
| Zn–S | 2.326 | 1 | 0.0027 | 0.0029 | 0.0037 | 0.0049 | 0.0068 | 0.0089 | 80% |
| Zn–S | 2.327 | 1 | 0.0027 | 0.0029 | 0.0037 | 0.0049 | 0.0069 | 0.0089 | 81% |
| Zn–S | 2.328 | 1 | 0.0027 | 0.0029 | 0.0038 | 0.0050 | 0.0070 | 0.0091 | 79% |
| Zn–S | 2.332 | 1 | 0.0027 | 0.0029 | 0.0038 | 0.0050 | 0.0069 | 0.0090 | 79% |
| Zn–S | 2.332 | 1 | 0.0027 | 0.0029 | 0.0038 | 0.0050 | 0.0070 | 0.0091 | 78% |
| Zn–S | 2.332 | 1 | 0.0027 | 0.0029 | 0.0038 | 0.0050 | 0.0069 | 0.0090 | 79% |
| Zn–S | 2.342 | 1 | 0.0028 | 0.0030 | 0.0039 | 0.0051 | 0.0072 | 0.0094 | 77% |
| Zn–S | 2.342 | 1 | 0.0028 | 0.0030 | 0.0039 | 0.0051 | 0.0072 | 0.0094 | 77% |
| Zn–S | 2.344 | 1 | 0.0028 | 0.0030 | 0.0039 | 0.0052 | 0.0073 | 0.0094 | 77% |
| Zn–S | 2.355 | 1 | 0.0028 | 0.0031 | 0.0041 | 0.0055 | 0.0077 | 0.0100 | 76% |
| Zn–S | 2.355 | 1 | 0.0028 | 0.0031 | 0.0041 | 0.0055 | 0.0077 | 0.0100 | 77% |
| Zn–S | 2.360 | 1 | 0.0029 | 0.0032 | 0.0042 | 0.0056 | 0.0079 | 0.0103 | 76% |
| Zn–S | 2.367 | 1 | 0.0029 | 0.0032 | 0.0043 | 0.0057 | 0.0081 | 0.0106 | 75% |
| Zn–S | 2.369 | 1 | 0.0029 | 0.0032 | 0.0043 | 0.0058 | 0.0082 | 0.0107 | 74% |
| Zn–S | 2.373 | 1 | 0.0030 | 0.0033 | 0.0044 | 0.0059 | 0.0083 | 0.0109 | 74% |
| Zn–S | 2.402 | 1 | 0.0032 | 0.0036 | 0.0051 | 0.0069 | 0.0099 | 0.0129 | 74% |
| Zn–Cl | 2.297 | 1 | 0.0027 | 0.0029 | 0.0039 | 0.0051 | 0.0072 | 0.0094 | 85% |
| Zn–Cl | 2.298 | 1 | 0.0028 | 0.0030 | 0.0039 | 0.0052 | 0.0073 | 0.0095 | 85% |
| Zn–Cl | 2.299 | 1 | 0.0028 | 0.0030 | 0.0039 | 0.0052 | 0.0073 | 0.0095 | 85% |
| Zn–Cl | 2.300 | 1 | 0.0028 | 0.0030 | 0.0039 | 0.0052 | 0.0073 | 0.0096 | 85% |
| Zn–Cl | 2.300 | 1 | 0.0028 | 0.0030 | 0.0039 | 0.0052 | 0.0074 | 0.0096 | 85% |
| Zn–Cl | 2.300 | 1 | 0.0028 | 0.0030 | 0.0039 | 0.0052 | 0.0073 | 0.0096 | 85% |
| Zn–Cl | 2.302 | 1 | 0.0028 | 0.0030 | 0.0040 | 0.0053 | 0.0074 | 0.0097 | 85% |
| Zn–Cl | 2.302 | 1 | 0.0028 | 0.0030 | 0.0040 | 0.0053 | 0.0074 | 0.0097 | 85% |
| Zn–Cl | 2.308 | 1 | 0.0028 | 0.0031 | 0.0041 | 0.0054 | 0.0077 | 0.0100 | 84% |
| Zn–Cl | 2.308 | 1 | 0.0028 | 0.0031 | 0.0041 | 0.0054 | 0.0077 | 0.0100 | 84% |
| Zn–Cl | 2.309 | 1 | 0.0028 | 0.0031 | 0.0041 | 0.0055 | 0.0077 | 0.0101 | 85% |
| Zn–Cl | 2.309 | 1 | 0.0028 | 0.0031 | 0.0041 | 0.0055 | 0.0077 | 0.0101 | 84% |
| Zn–Cl | 2.309 | 1 | 0.0028 | 0.0031 | 0.0041 | 0.0055 | 0.0077 | 0.0101 | 85% |
| Zn–Cl | 2.309 | 1 | 0.0028 | 0.0031 | 0.0041 | 0.0055 | 0.0077 | 0.0101 | 84% |
| Zn–Cl | 2.310 | 1 | 0.0028 | 0.0031 | 0.0041 | 0.0055 | 0.0078 | 0.0101 | 84% |
| Zn–Cl | 2.310 | 1 | 0.0028 | 0.0031 | 0.0041 | 0.0055 | 0.0078 | 0.0101 | 84% |
| Zn–Cl | 2.323 | 1 | 0.0029 | 0.0032 | 0.0043 | 0.0058 | 0.0082 | 0.0107 | 78% |
| Zn–Cl | 2.323 | 1 | 0.0029 | 0.0032 | 0.0043 | 0.0058 | 0.0082 | 0.0107 | 79% |
| Zn–Cl | 2.327 | 1 | 0.0030 | 0.0032 | 0.0044 | 0.0059 | 0.0084 | 0.0109 | 79% |
| Zn–Cl | 2.327 | 1 | 0.0030 | 0.0032 | 0.0044 | 0.0059 | 0.0084 | 0.0109 | 78% |
| Zn–Cl | 2.328 | 1 | 0.0030 | 0.0033 | 0.0044 | 0.0059 | 0.0084 | 0.0110 | 79% |
| Zn–Cl | 2.328 | 1 | 0.0030 | 0.0033 | 0.0044 | 0.0059 | 0.0084 | 0.0110 | 78% |
| Zn–Cl | 2.331 | 1 | 0.0030 | 0.0033 | 0.0045 | 0.0060 | 0.0085 | 0.0112 | 79% |
| Zn–Cl | 2.331 | 1 | 0.0030 | 0.0033 | 0.0045 | 0.0060 | 0.0086 | 0.0112 | 78% |
| Zn–Se | 2.412 | 1 | 0.0021 | 0.0024 | 0.0033 | 0.0046 | 0.0066 | 0.0086 | 82% |
| Zn–Se | 2.413 | 1 | 0.0021 | 0.0024 | 0.0034 | 0.0046 | 0.0066 | 0.0086 | 82% |
| Zn–Se | 2.414 | 1 | 0.0021 | 0.0024 | 0.0033 | 0.0045 | 0.0065 | 0.0085 | 82% |
| Zn–Se | 2.417 | 1 | 0.0021 | 0.0024 | 0.0034 | 0.0046 | 0.0066 | 0.0086 | 82% |
| Zn–Se | 2.418 | 1 | 0.0021 | 0.0024 | 0.0034 | 0.0047 | 0.0067 | 0.0088 | 82% |
| Zn–Se | 2.418 | 1 | 0.0021 | 0.0024 | 0.0034 | 0.0047 | 0.0067 | 0.0088 | 83% |
| Zn–Se | 2.418 | 1 | 0.0021 | 0.0024 | 0.0034 | 0.0046 | 0.0066 | 0.0086 | 81% |
| Zn–Se | 2.419 | 1 | 0.0021 | 0.0024 | 0.0034 | 0.0047 | 0.0067 | 0.0088 | 82% |
| Zn–Se | 2.419 | 1 | 0.0021 | 0.0024 | 0.0033 | 0.0046 | 0.0066 | 0.0086 | 80% |
| Zn–Se | 2.420 | 1 | 0.0022 | 0.0024 | 0.0034 | 0.0047 | 0.0067 | 0.0088 | 82% |
| Zn–Se | 2.422 | 1 | 0.0022 | 0.0024 | 0.0034 | 0.0047 | 0.0067 | 0.0089 | 80% |
| Zn–Se | 2.424 | 1 | 0.0022 | 0.0024 | 0.0035 | 0.0048 | 0.0069 | 0.0090 | 81% |
| Zn–Se | 2.425 | 1 | 0.0022 | 0.0024 | 0.0035 | 0.0048 | 0.0068 | 0.0089 | 81% |
| Zn–Se | 2.426 | 1 | 0.0022 | 0.0025 | 0.0036 | 0.0049 | 0.0071 | 0.0093 | 81% |
| Zn–Se | 2.426 | 1 | 0.0022 | 0.0025 | 0.0036 | 0.0049 | 0.0071 | 0.0093 | 81% |
| Zn–Se | 2.428 | 1 | 0.0022 | 0.0024 | 0.0035 | 0.0048 | 0.0068 | 0.0090 | 80% |
| Zn–Se | 2.428 | 1 | 0.0022 | 0.0024 | 0.0035 | 0.0048 | 0.0068 | 0.0090 | 80% |
| Zn–Se | 2.429 | 1 | 0.0022 | 0.0025 | 0.0036 | 0.0050 | 0.0072 | 0.0094 | 81% |
| Zn–Se | 2.429 | 1 | 0.0022 | 0.0025 | 0.0036 | 0.0050 | 0.0072 | 0.0094 | 81% |
| Zn–Se | 2.431 | 1 | 0.0022 | 0.0025 | 0.0036 | 0.0049 | 0.0070 | 0.0092 | 80% |
| Zn–Se | 2.432 | 1 | 0.0022 | 0.0025 | 0.0035 | 0.0049 | 0.0070 | 0.0092 | 81% |
| Zn–Se | 2.432 | 1 | 0.0022 | 0.0025 | 0.0035 | 0.0048 | 0.0070 | 0.0091 | 80% |
| Zn–Se | 2.434 | 1 | 0.0022 | 0.0025 | 0.0036 | 0.0049 | 0.0071 | 0.0093 | 80% |
| Zn–Se | 2.434 | 1 | 0.0022 | 0.0025 | 0.0036 | 0.0049 | 0.0071 | 0.0093 | 81% |
| Zn–Se | 2.434 | 1 | 0.0022 | 0.0025 | 0.0035 | 0.0048 | 0.0069 | 0.0091 | 79% |
| Zn–Se | 2.436 | 1 | 0.0023 | 0.0026 | 0.0037 | 0.0051 | 0.0074 | 0.0097 | 80% |
| Zn–Se | 2.437 | 1 | 0.0022 | 0.0025 | 0.0036 | 0.0049 | 0.0071 | 0.0093 | 79% |
| Zn–Se | 2.438 | 1 | 0.0023 | 0.0026 | 0.0037 | 0.0052 | 0.0074 | 0.0098 | 80% |
| Zn–Se | 2.438 | 1 | 0.0022 | 0.0025 | 0.0036 | 0.0050 | 0.0071 | 0.0094 | 79% |
| Zn–Se | 2.438 | 1 | 0.0022 | 0.0025 | 0.0036 | 0.0050 | 0.0072 | 0.0095 | 79% |
| Zn–Se | 2.438 | 1 | 0.0022 | 0.0025 | 0.0036 | 0.0050 | 0.0071 | 0.0094 | 79% |
| Zn–Se | 2.439 | 1 | 0.0022 | 0.0025 | 0.0036 | 0.0049 | 0.0071 | 0.0093 | 79% |
| Zn–Se | 2.439 | 1 | 0.0023 | 0.0026 | 0.0038 | 0.0052 | 0.0075 | 0.0098 | 80% |
| Zn–Se | 2.441 | 1 | 0.0023 | 0.0026 | 0.0038 | 0.0052 | 0.0075 | 0.0099 | 79% |
| Zn–Se | 2.442 | 1 | 0.0022 | 0.0026 | 0.0037 | 0.0051 | 0.0073 | 0.0096 | 78% |
| Zn–Se | 2.445 | 1 | 0.0023 | 0.0026 | 0.0037 | 0.0051 | 0.0074 | 0.0097 | 78% |
| Zn–Se | 2.446 | 1 | 0.0023 | 0.0026 | 0.0037 | 0.0051 | 0.0074 | 0.0097 | 79% |
| Zn–Se | 2.476 | 1 | 0.0024 | 0.0029 | 0.0043 | 0.0061 | 0.0088 | 0.0116 | 78% |
| Zn–Se | 2.477 | 1 | 0.0025 | 0.0029 | 0.0044 | 0.0061 | 0.0088 | 0.0116 | 78% |
| Zn–Se | 2.497 | 1 | 0.0026 | 0.0031 | 0.0047 | 0.0066 | 0.0097 | 0.0127 | 76% |
| Sb–Se | 2.615 | 1 | 0.0017 | 0.0020 | 0.0028 | 0.0039 | 0.0057 | 0.0074 | 86% |
| Sb–Se | 2.615 | 1 | 0.0017 | 0.0020 | 0.0029 | 0.0039 | 0.0057 | 0.0075 | 86% |
| Sb–Se | 2.619 | 1 | 0.0017 | 0.0020 | 0.0029 | 0.0040 | 0.0058 | 0.0076 | 86% |
| Sb–Se | 2.620 | 1 | 0.0017 | 0.0020 | 0.0029 | 0.0040 | 0.0058 | 0.0077 | 86% |
| Sb–Se | 2.631 | 1 | 0.0019 | 0.0022 | 0.0032 | 0.0045 | 0.0065 | 0.0086 | 79% |
| Sb–Se | 2.633 | 1 | 0.0019 | 0.0022 | 0.0032 | 0.0045 | 0.0065 | 0.0086 | 79% |
| Sb–Se | 2.634 | 1 | 0.0019 | 0.0022 | 0.0033 | 0.0046 | 0.0066 | 0.0087 | 79% |
| Sb–Se | 2.634 | 1 | 0.0019 | 0.0022 | 0.0033 | 0.0046 | 0.0066 | 0.0087 | 79% |
| Sb–Se | 2.634 | 1 | 0.0019 | 0.0022 | 0.0033 | 0.0045 | 0.0066 | 0.0087 | 79% |
| Sb–Se | 2.635 | 1 | 0.0019 | 0.0022 | 0.0033 | 0.0046 | 0.0066 | 0.0087 | 79% |
| Sb–Se | 2.635 | 1 | 0.0019 | 0.0022 | 0.0033 | 0.0046 | 0.0066 | 0.0087 | 79% |
| Sb–Se | 2.636 | 1 | 0.0019 | 0.0022 | 0.0033 | 0.0046 | 0.0066 | 0.0087 | 79% |
| Sb–Se | 3.310 | 1 | 0.0032 | 0.0055 | 0.0099 | 0.0144 | 0.0214 | 0.0285 | 41% |
| Sb–Se | 3.321 | 1 | 0.0032 | 0.0056 | 0.0100 | 0.0147 | 0.0218 | 0.0290 | 41% |
| Sb–Se | 3.325 | 1 | 0.0035 | 0.0064 | 0.0115 | 0.0170 | 0.0252 | 0.0335 | 33% |
| Sb–Se | 3.329 | 1 | 0.0032 | 0.0055 | 0.0099 | 0.0145 | 0.0216 | 0.0286 | 41% |
| Sb–Se | 3.329 | 1 | 0.0035 | 0.0064 | 0.0117 | 0.0172 | 0.0256 | 0.0340 | 32% |
| Sb–Se | 3.335 | 1 | 0.0035 | 0.0064 | 0.0116 | 0.0170 | 0.0253 | 0.0337 | 32% |
| Sb–Se | 3.336 | 1 | 0.0035 | 0.0065 | 0.0118 | 0.0174 | 0.0259 | 0.0344 | 31% |
| Sb–Se | 3.338 | 1 | 0.0035 | 0.0065 | 0.0118 | 0.0174 | 0.0258 | 0.0343 | 32% |
| Sb–Se | 3.338 | 1 | 0.0035 | 0.0064 | 0.0117 | 0.0172 | 0.0256 | 0.0340 | 33% |
| Sb–Se | 3.338 | 1 | 0.0035 | 0.0064 | 0.0117 | 0.0172 | 0.0256 | 0.0340 | 33% |
| Sb–Se | 3.339 | 1 | 0.0032 | 0.0055 | 0.0099 | 0.0145 | 0.0216 | 0.0286 | 41% |
| Sb–Se | 3.340 | 1 | 0.0035 | 0.0064 | 0.0116 | 0.0170 | 0.0253 | 0.0336 | 32% |

Where a shell is narrow, a measurement sees its thermal σ² and the static variance of its lengths added together. By kind, and split at any gap of over 0.2 Å, these are:

| Pair | Contacts in the primitive cell | Mean length (Å) | Static variance (Å²) | Thermal σ² at 20 K (Å²) | At 300 K | Range of lengths (Å) | Range of σ² at 300 K |
| --- | --- | --- | --- | --- | --- | --- | --- |
| Zn–S | 16 | 2.349 | 0.0004 | 0.0028 | 0.0054 | 2.326 to 2.402 | 0.0049 to 0.0069 |
| Zn–Cl | 24 | 2.312 | 0.0001 | 0.0029 | 0.0055 | 2.297 to 2.331 | 0.0051 to 0.0060 |
| Zn–Se | 40 | 2.433 | 0.0003 | 0.0022 | 0.0050 | 2.412 to 2.497 | 0.0045 to 0.0066 |
| Sb–Se from 2.62 Å | 12 | 2.628 | 0.0001 | 0.0018 | 0.0044 | 2.615 to 2.636 | 0.0039 to 0.0046 |
| Sb–Se from 3.31 Å | 12 | 3.331 | 0.0001 | 0.0034 | 0.0163 | 3.310 to 3.340 | 0.0144 to 0.0174 |

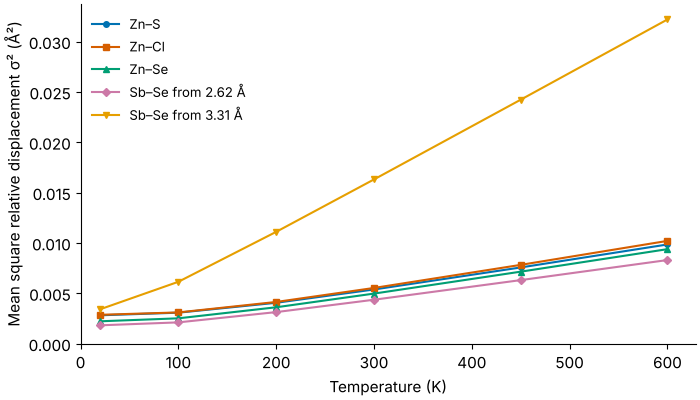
The mean σ² of each kind of near contact in ordering F1-54. A stiff bond has a small value that rises slowly.

#### Pair distribution

Every pair within 13.5 Å adds a Gaussian of variance σ² at its distance. With ρᵢⱼ(r) the pairs of two elements per Å and per atom, each counted from both of its atoms, ρ the atoms per Å³ and w an element's weight, G(r) = Σ wᵢ·wⱼ·ρᵢⱼ(r)/(⟨w⟩²·r) − 4πr·ρ. Here ρ = 1/23.506. For X-rays w is taken as the atomic number, and for neutrons it is the natural element's scattering length in pymatgen's table. At 300 K, in 1/Å²:

| r (Å) | X-rays | neutrons |
| --- | --- | --- |
| 1.20 | −0.64 | −0.64 |
| 1.30 | −0.69 | −0.69 |
| 1.40 | −0.75 | −0.75 |
| 1.50 | −0.80 | −0.80 |
| 1.60 | −0.86 | −0.86 |
| 1.70 | −0.91 | −0.91 |
| 1.80 | −0.96 | −0.96 |
| 1.90 | −1.02 | −1.02 |
| 2.00 | −1.07 | −1.07 |
| 2.10 | −1.10 | −1.08 |
| 2.20 | −0.63 | −0.33 |
| 2.30 | 1.35 | 1.91 |
| 2.40 | 3.54 | 2.92 |
| 2.50 | 1.60 | 0.83 |
| 2.60 | 0.78 | −0.34 |
| 2.70 | −0.33 | −0.95 |
| 2.80 | −1.43 | −1.47 |
| 2.90 | −1.55 | −1.55 |
| 3.00 | −1.57 | −1.59 |
| 3.10 | −1.48 | −1.56 |
| 3.20 | −1.18 | −1.40 |
| 3.30 | −0.87 | −1.13 |
| 3.40 | −0.91 | −0.80 |
| 3.50 | −1.03 | −0.22 |
| 3.60 | −0.59 | 0.83 |
| 3.70 | 0.83 | 2.31 |
| 3.80 | 3.14 | 3.89 |
| 3.90 | 4.59 | 4.39 |
| 4.00 | 3.32 | 2.85 |
| 4.10 | 1.04 | 0.73 |
| 4.20 | −0.29 | −0.44 |
| 4.30 | −0.71 | −0.71 |
| 4.40 | −0.21 | −0.21 |
| 4.50 | 0.85 | 0.64 |
| 4.60 | 1.37 | 0.95 |
| 4.70 | 0.66 | 0.26 |
| 4.80 | −0.61 | −0.82 |
| 4.90 | −1.41 | −1.56 |
| 5.00 | −1.58 | −1.86 |
| 5.10 | −1.55 | −1.92 |
| 5.20 | −1.44 | −1.76 |
| 5.30 | −0.91 | −1.18 |
| 5.40 | 0.14 | −0.24 |
| 5.50 | 0.90 | 0.40 |
| 5.60 | 0.57 | 0.18 |
| 5.70 | −0.27 | −0.49 |
| 5.80 | −0.59 | −0.74 |
| 5.90 | −0.05 | −0.21 |
| 6.00 | 0.77 | 0.51 |
| 6.10 | 0.76 | 0.53 |
| 6.20 | −0.17 | −0.12 |
| 6.30 | −1.03 | −0.60 |
| 6.40 | −1.26 | −0.51 |
| 6.50 | −0.93 | 0.15 |
| 6.60 | 0.06 | 1.21 |
| 6.70 | 1.41 | 2.11 |
| 6.80 | 2.01 | 2.01 |
| 6.90 | 1.39 | 1.01 |
| 7.00 | 0.54 | 0.20 |
| 7.10 | 0.24 | 0.11 |
| 7.20 | 0.09 | 0.15 |
| 7.30 | −0.41 | −0.24 |
| 7.40 | −1.00 | −0.82 |
| 7.50 | −1.13 | −1.06 |
| 7.60 | −0.60 | −0.68 |
| 7.70 | 0.40 | 0.15 |
| 7.80 | 1.12 | 0.73 |
| 7.90 | 1.00 | 0.57 |
| 8.00 | 0.61 | 0.15 |

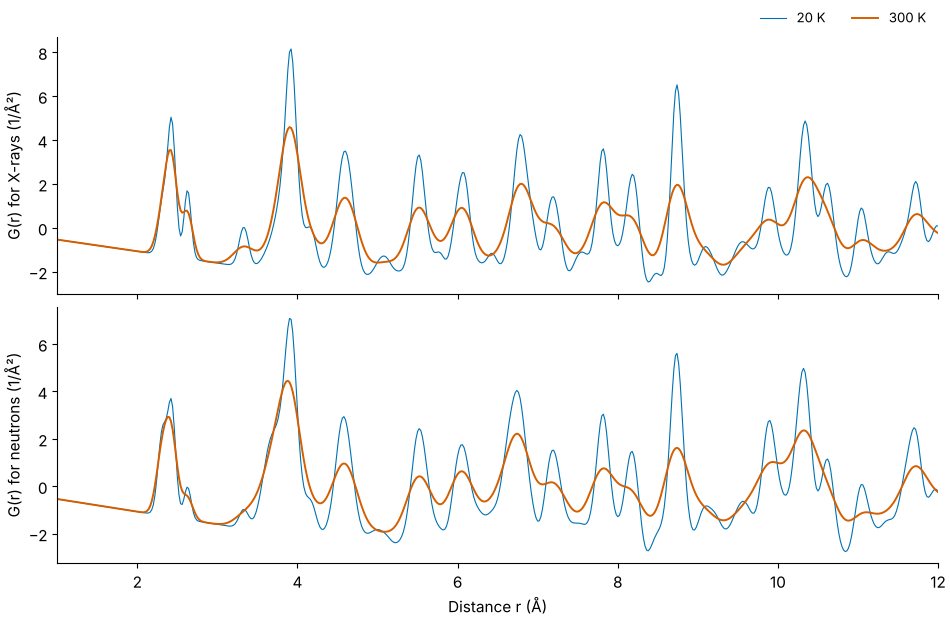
The reduced pair distribution function of ordering F1-54 at 20 and 300 K, weighted for X-rays and for neutrons. The peaks' widths come from harmonic vibration alone, with no instrument's blur.

#### Kinetic energies and isotopes

An atom's kinetic energy K is half of its share of every mode's energy, and its mean force constant is its mass times its mean square angular frequency. K exceeds the classical 3kT/2 by an amount that, when hot, goes as the force constant over the mass, so among one element's sites the stiffest draws the heavy isotopes most. Modes too soft to count elsewhere are given their classical energy here. For a nominal isotope one unit heavier than the element's mean mass m, whether or not it has one, ln β = (K/kT − 3/2)/(m + 1), to first order in the mass. For the first site below at 300 K that is (44.619/25.852 − 1.5)/(32.06 + 1) = 6.83×10⁻³. Between two phases at equilibrium the difference of their 1000 ln β is the vibrational part of the fractionation, per thousand. In the heaviest elements the nucleus's size matters more.

| Element | Atoms | Nearest neighbour (Å) | K at 20 K (meV) | K at 300 K | K at 600 K | Force constant (N/m) | 1000 ln β at 300 K | At 600 K |
| --- | --- | --- | --- | --- | --- | --- | --- | --- |
| S | 1 | 2.332 | 25.480 | 44.619 | 80.553 | 154 | 6.83 | 1.75 |
| S | 1 | 2.332 | 25.499 | 44.629 | 80.558 | 154 | 6.85 | 1.76 |
| S | 1 | 2.328 | 25.394 | 44.592 | 80.539 | 153 | 6.80 | 1.75 |
| S | 1 | 2.326 | 26.018 | 44.904 | 80.704 | 162 | 7.17 | 1.84 |
| Cl | 1 | 2.323 | 16.007 | 41.426 | 78.902 | 76 | 2.81 | 0.71 |
| Cl | 1 | 2.300 | 16.418 | 41.674 | 79.032 | 83 | 3.07 | 0.78 |
| Cl | 1 | 2.309 | 16.180 | 41.575 | 78.980 | 81 | 2.97 | 0.76 |
| Cl | 1 | 2.328 | 15.872 | 41.377 | 78.877 | 75 | 2.76 | 0.70 |
| Cl | 1 | 2.298 | 16.533 | 41.714 | 79.053 | 85 | 3.12 | 0.79 |
| Cl | 1 | 2.308 | 16.256 | 41.600 | 78.993 | 81 | 2.99 | 0.76 |
| Cl | 1 | 2.323 | 16.009 | 41.427 | 78.903 | 76 | 2.81 | 0.71 |
| Cl | 1 | 2.300 | 16.425 | 41.677 | 79.034 | 84 | 3.08 | 0.78 |
| Cl | 1 | 2.309 | 16.183 | 41.577 | 78.981 | 81 | 2.97 | 0.76 |
| Cl | 1 | 2.328 | 15.871 | 41.376 | 78.876 | 75 | 2.76 | 0.70 |
| Cl | 1 | 2.297 | 16.574 | 41.732 | 79.062 | 85 | 3.13 | 0.80 |
| Cl | 1 | 2.308 | 16.253 | 41.598 | 78.992 | 81 | 2.99 | 0.76 |
| Zn | 1 | 2.332 | 14.676 | 41.021 | 78.694 | 119 | 1.31 | 0.33 |
| Zn | 1 | 2.328 | 13.856 | 40.793 | 78.578 | 106 | 1.17 | 0.30 |
| Zn | 1 | 2.323 | 14.135 | 40.928 | 78.647 | 114 | 1.25 | 0.32 |
| Zn | 1 | 2.300 | 13.550 | 40.917 | 78.644 | 113 | 1.25 | 0.32 |
| Zn | 1 | 2.360 | 14.106 | 40.851 | 78.607 | 109 | 1.21 | 0.31 |
| Zn | 1 | 2.342 | 14.278 | 40.919 | 78.643 | 113 | 1.25 | 0.32 |
| Zn | 1 | 2.412 | 14.297 | 40.893 | 78.627 | 112 | 1.23 | 0.31 |
| Zn | 1 | 2.328 | 14.044 | 40.901 | 78.633 | 112 | 1.24 | 0.31 |
| Zn | 1 | 2.298 | 13.593 | 40.931 | 78.652 | 114 | 1.25 | 0.32 |
| Zn | 1 | 2.332 | 14.584 | 40.987 | 78.677 | 117 | 1.29 | 0.33 |
| Zn | 1 | 2.332 | 14.680 | 41.023 | 78.695 | 119 | 1.31 | 0.33 |
| Zn | 1 | 2.402 | 13.911 | 40.794 | 78.577 | 106 | 1.17 | 0.30 |
| Zn | 1 | 2.327 | 14.021 | 40.930 | 78.649 | 114 | 1.25 | 0.32 |
| Zn | 1 | 2.300 | 13.545 | 40.916 | 78.644 | 113 | 1.25 | 0.32 |
| Zn | 1 | 2.344 | 14.002 | 40.847 | 78.606 | 109 | 1.21 | 0.31 |
| Zn | 1 | 2.342 | 14.280 | 40.919 | 78.643 | 113 | 1.25 | 0.32 |
| Zn | 1 | 2.413 | 14.299 | 40.893 | 78.627 | 112 | 1.23 | 0.31 |
| Zn | 1 | 2.326 | 13.962 | 40.913 | 78.641 | 113 | 1.24 | 0.32 |
| Zn | 1 | 2.297 | 13.592 | 40.931 | 78.652 | 114 | 1.25 | 0.32 |
| Zn | 1 | 2.418 | 14.868 | 41.044 | 78.704 | 120 | 1.32 | 0.33 |
| Se | 1 | 2.634 | 11.834 | 40.230 | 78.289 | 92 | 0.70 | 0.18 |
| Se | 1 | 2.426 | 14.136 | 40.815 | 78.587 | 130 | 0.99 | 0.25 |
| Se | 1 | 2.417 | 15.953 | 41.340 | 78.855 | 163 | 1.24 | 0.31 |
| Se | 1 | 2.418 | 15.496 | 41.161 | 78.763 | 152 | 1.15 | 0.29 |
| Se | 1 | 2.634 | 11.789 | 40.223 | 78.286 | 92 | 0.70 | 0.18 |
| Se | 1 | 2.429 | 14.040 | 40.786 | 78.572 | 128 | 0.97 | 0.25 |
| Se | 1 | 2.418 | 15.814 | 41.291 | 78.830 | 160 | 1.22 | 0.31 |
| Se | 1 | 2.425 | 15.758 | 41.244 | 78.805 | 157 | 1.19 | 0.30 |
| Se | 1 | 2.413 | 15.655 | 41.215 | 78.791 | 155 | 1.18 | 0.30 |
| Se | 1 | 2.631 | 11.872 | 40.242 | 78.295 | 93 | 0.71 | 0.18 |
| Se | 1 | 2.426 | 14.135 | 40.815 | 78.587 | 130 | 0.99 | 0.25 |
| Se | 1 | 2.414 | 15.944 | 41.338 | 78.854 | 163 | 1.24 | 0.31 |
| Se | 1 | 2.634 | 11.809 | 40.226 | 78.287 | 92 | 0.70 | 0.18 |
| Se | 1 | 2.429 | 14.046 | 40.787 | 78.572 | 128 | 0.97 | 0.25 |
| Se | 1 | 2.428 | 15.749 | 41.240 | 78.804 | 157 | 1.19 | 0.30 |
| Se | 1 | 2.412 | 15.655 | 41.216 | 78.792 | 155 | 1.18 | 0.30 |
| Sb | 1 | 2.615 | 11.231 | 40.138 | 78.243 | 133 | 0.43 | 0.11 |
| Sb | 1 | 2.620 | 11.193 | 40.131 | 78.239 | 132 | 0.43 | 0.11 |
| Sb | 1 | 2.615 | 11.209 | 40.136 | 78.242 | 133 | 0.43 | 0.11 |
| Sb | 1 | 2.619 | 11.213 | 40.134 | 78.241 | 133 | 0.43 | 0.11 |

### Ordering F1-1

The phonons are the learned potential's, from a supercell of 1764 atoms and a mesh of 18×18×4 wave vectors. Distances are those of its static structure, with no thermal expansion.

#### Near contacts

Each row is a set of contacts that symmetry makes equal, in the first shell of its two elements. Two elements are listed if their shortest distance is within 1.25 times the larger of their nearest-neighbour distances. A shell ends at the widest gap in their distances that begins within 1.35 times the shortest. σ² is in Å². The last column is the share of the two atoms' separate motion at 300 K that their moving together removes.

| Pair | Length (Å) | In the primitive cell | σ² at 20 K | σ² at 100 K | σ² at 200 K | σ² at 300 K | σ² at 450 K | σ² at 600 K | Correlation |
| --- | --- | --- | --- | --- | --- | --- | --- | --- | --- |
| Zn–S | 2.335 | 2 | 0.0027 | 0.0029 | 0.0038 | 0.0051 | 0.0071 | 0.0092 | 79% |
| Zn–S | 2.358 | 1 | 0.0029 | 0.0031 | 0.0042 | 0.0056 | 0.0079 | 0.0102 | 76% |
| Zn–S | 2.359 | 1 | 0.0029 | 0.0032 | 0.0042 | 0.0056 | 0.0079 | 0.0103 | 77% |
| Zn–Cl | 2.299 | 1 | 0.0028 | 0.0030 | 0.0039 | 0.0052 | 0.0073 | 0.0095 | 85% |
| Zn–Cl | 2.301 | 1 | 0.0028 | 0.0030 | 0.0039 | 0.0052 | 0.0074 | 0.0096 | 85% |
| Zn–Cl | 2.309 | 2 | 0.0028 | 0.0031 | 0.0041 | 0.0054 | 0.0077 | 0.0100 | 84% |
| Zn–Cl | 2.325 | 2 | 0.0029 | 0.0032 | 0.0043 | 0.0057 | 0.0081 | 0.0106 | 78% |
| Zn–Se | 2.416 | 1 | 0.0021 | 0.0024 | 0.0034 | 0.0046 | 0.0066 | 0.0087 | 82% |
| Zn–Se | 2.425 | 2 | 0.0021 | 0.0024 | 0.0034 | 0.0046 | 0.0067 | 0.0087 | 80% |
| Zn–Se | 2.426 | 2 | 0.0022 | 0.0024 | 0.0035 | 0.0048 | 0.0069 | 0.0090 | 80% |
| Zn–Se | 2.432 | 2 | 0.0022 | 0.0025 | 0.0037 | 0.0051 | 0.0073 | 0.0096 | 81% |
| Zn–Se | 2.434 | 1 | 0.0022 | 0.0025 | 0.0036 | 0.0050 | 0.0071 | 0.0094 | 79% |
| Zn–Se | 2.441 | 1 | 0.0022 | 0.0026 | 0.0037 | 0.0051 | 0.0074 | 0.0097 | 79% |
| Zn–Se | 2.483 | 1 | 0.0025 | 0.0030 | 0.0045 | 0.0063 | 0.0091 | 0.0120 | 77% |
| Sb–Se | 2.617 | 1 | 0.0017 | 0.0020 | 0.0029 | 0.0040 | 0.0058 | 0.0076 | 86% |
| Sb–Se | 2.633 | 2 | 0.0019 | 0.0022 | 0.0032 | 0.0045 | 0.0066 | 0.0086 | 79% |
| Sb–Se | 3.328 | 1 | 0.0032 | 0.0056 | 0.0100 | 0.0146 | 0.0217 | 0.0288 | 41% |
| Sb–Se | 3.336 | 2 | 0.0035 | 0.0065 | 0.0117 | 0.0173 | 0.0257 | 0.0341 | 31% |

Where a shell is narrow, a measurement sees its thermal σ² and the static variance of its lengths added together. By kind, and split at any gap of over 0.2 Å, these are:

| Pair | Contacts in the primitive cell | Mean length (Å) | Static variance (Å²) | Thermal σ² at 20 K (Å²) | At 300 K | Range of lengths (Å) | Range of σ² at 300 K |
| --- | --- | --- | --- | --- | --- | --- | --- |
| Zn–S | 4 | 2.347 | 0.0001 | 0.0028 | 0.0053 | 2.335 to 2.359 | 0.0051 to 0.0056 |
| Zn–Cl | 6 | 2.311 | 0.0001 | 0.0028 | 0.0055 | 2.299 to 2.325 | 0.0052 to 0.0057 |
| Zn–Se | 10 | 2.434 | 0.0003 | 0.0022 | 0.0050 | 2.416 to 2.483 | 0.0046 to 0.0063 |
| Sb–Se from 2.62 Å | 3 | 2.628 | 0.0001 | 0.0018 | 0.0043 | 2.617 to 2.633 | 0.0040 to 0.0045 |
| Sb–Se from 3.33 Å | 3 | 3.333 | 0.0000 | 0.0034 | 0.0164 | 3.328 to 3.336 | 0.0146 to 0.0173 |

#### Pair distribution

Every pair within 13.5 Å adds a Gaussian of variance σ² at its distance. With ρᵢⱼ(r) the pairs of two elements per Å and per atom, each counted from both of its atoms, ρ the atoms per Å³ and w an element's weight, G(r) = Σ wᵢ·wⱼ·ρᵢⱼ(r)/(⟨w⟩²·r) − 4πr·ρ. Here ρ = 1/23.506. For X-rays w is taken as the atomic number, and for neutrons it is the natural element's scattering length in pymatgen's table. At 300 K, in 1/Å²:

| r (Å) | X-rays | neutrons |
| --- | --- | --- |
| 1.20 | −0.64 | −0.64 |
| 1.30 | −0.69 | −0.69 |
| 1.40 | −0.75 | −0.75 |
| 1.50 | −0.80 | −0.80 |
| 1.60 | −0.86 | −0.86 |
| 1.70 | −0.91 | −0.91 |
| 1.80 | −0.96 | −0.96 |
| 1.90 | −1.02 | −1.02 |
| 2.00 | −1.07 | −1.07 |
| 2.10 | −1.10 | −1.08 |
| 2.20 | −0.62 | −0.32 |
| 2.30 | 1.36 | 1.92 |
| 2.40 | 3.52 | 2.89 |
| 2.50 | 1.60 | 0.83 |
| 2.60 | 0.80 | −0.33 |
| 2.70 | −0.34 | −0.95 |
| 2.80 | −1.43 | −1.47 |
| 2.90 | −1.55 | −1.55 |
| 3.00 | −1.57 | −1.59 |
| 3.10 | −1.48 | −1.56 |
| 3.20 | −1.19 | −1.41 |
| 3.30 | −0.88 | −1.14 |
| 3.40 | −0.91 | −0.81 |
| 3.50 | −1.02 | −0.22 |
| 3.60 | −0.58 | 0.83 |
| 3.70 | 0.84 | 2.23 |
| 3.80 | 3.07 | 3.63 |
| 3.90 | 4.51 | 4.16 |
| 4.00 | 3.43 | 2.91 |
| 4.10 | 1.28 | 0.97 |
| 4.20 | −0.09 | −0.21 |
| 4.30 | −0.63 | −0.58 |
| 4.40 | −0.30 | −0.26 |
| 4.50 | 0.69 | 0.48 |
| 4.60 | 1.25 | 0.80 |
| 4.70 | 0.67 | 0.24 |
| 4.80 | −0.47 | −0.74 |
| 4.90 | −1.26 | −1.49 |
| 5.00 | −1.50 | −1.83 |
| 5.10 | −1.51 | −1.90 |
| 5.20 | −1.44 | −1.73 |
| 5.30 | −0.94 | −1.16 |
| 5.40 | 0.14 | −0.21 |
| 5.50 | 0.97 | 0.47 |
| 5.60 | 0.67 | 0.31 |
| 5.70 | −0.15 | −0.29 |
| 5.80 | −0.50 | −0.57 |
| 5.90 | −0.11 | −0.25 |
| 6.00 | 0.60 | 0.29 |
| 6.10 | 0.74 | 0.39 |
| 6.20 | 0.03 | −0.07 |
| 6.30 | −0.80 | −0.51 |
| 6.40 | −1.16 | −0.44 |
| 6.50 | −0.93 | 0.17 |
| 6.60 | −0.08 | 1.04 |
| 6.70 | 1.10 | 1.67 |
| 6.80 | 1.74 | 1.60 |
| 6.90 | 1.39 | 0.91 |
| 7.00 | 0.68 | 0.29 |
| 7.10 | 0.35 | 0.17 |
| 7.20 | 0.18 | 0.18 |
| 7.30 | −0.28 | −0.18 |
| 7.40 | −0.86 | −0.73 |
| 7.50 | −1.06 | −0.97 |
| 7.60 | −0.63 | −0.63 |
| 7.70 | 0.28 | 0.08 |
| 7.80 | 0.92 | 0.54 |
| 7.90 | 0.79 | 0.37 |
| 8.00 | 0.56 | 0.10 |

#### Kinetic energies and isotopes

An atom's kinetic energy K is half of its share of every mode's energy, and its mean force constant is its mass times its mean square angular frequency. K exceeds the classical 3kT/2 by an amount that, when hot, goes as the force constant over the mass, so among one element's sites the stiffest draws the heavy isotopes most. Modes too soft to count elsewhere are given their classical energy here. For a nominal isotope one unit heavier than the element's mean mass m, whether or not it has one, ln β = (K/kT − 3/2)/(m + 1), to first order in the mass. For the first site below at 300 K that is (44.819/25.852 − 1.5)/(32.06 + 1) = 7.07×10⁻³. Between two phases at equilibrium the difference of their 1000 ln β is the vibrational part of the fractionation, per thousand. In the heaviest elements the nucleus's size matters more.

| Element | Atoms | Nearest neighbour (Å) | K at 20 K (meV) | K at 300 K | K at 600 K | Force constant (N/m) | 1000 ln β at 300 K | At 600 K |
| --- | --- | --- | --- | --- | --- | --- | --- | --- |
| S | 1 | 2.335 | 25.839 | 44.819 | 80.659 | 159 | 7.07 | 1.82 |
| Cl | 1 | 2.325 | 16.018 | 41.442 | 78.911 | 77 | 2.83 | 0.72 |
| Cl | 1 | 2.299 | 16.475 | 41.694 | 79.042 | 84 | 3.09 | 0.79 |
| Cl | 1 | 2.309 | 16.222 | 41.589 | 78.988 | 81 | 2.98 | 0.76 |
| Zn | 1 | 2.358 | 14.408 | 40.958 | 78.663 | 115 | 1.27 | 0.32 |
| Zn | 1 | 2.416 | 14.154 | 40.849 | 78.605 | 109 | 1.21 | 0.31 |
| Zn | 1 | 2.325 | 13.852 | 40.909 | 78.640 | 113 | 1.24 | 0.32 |
| Zn | 1 | 2.299 | 13.570 | 40.924 | 78.648 | 114 | 1.25 | 0.32 |
| Zn | 1 | 2.426 | 14.611 | 40.960 | 78.661 | 115 | 1.27 | 0.32 |
| Se | 1 | 2.633 | 11.843 | 40.235 | 78.292 | 92 | 0.70 | 0.18 |
| Se | 1 | 2.432 | 14.082 | 40.798 | 78.578 | 129 | 0.98 | 0.25 |
| Se | 1 | 2.425 | 15.785 | 41.254 | 78.811 | 158 | 1.20 | 0.30 |
| Se | 1 | 2.416 | 15.586 | 41.193 | 78.779 | 154 | 1.17 | 0.30 |
| Sb | 1 | 2.617 | 11.206 | 40.134 | 78.241 | 133 | 0.43 | 0.11 |

### Limits

The motion is harmonic, so the peaks are symmetric. These values have no error bar of their own. No separate long-range electric term is added to the phonons, so the splitting of longitudinal from transverse optical modes is missing at Γ and rough near it.

## Optical properties of Zn5SbSe4SCl3 in polymorph F1

Values are weighted means over 2 orderings of this polymorph, ordering F1-54 (P1) (54%) and ordering F1-1 (Pm) (41%), which together stand for 96% of its weight at 300 K. Each one's share includes the orderings that it stands for, which have no DFT of their own.

### Ordering F1-54 (P1)

#### Set-up

The cell has 56 atoms, and these vectors in Å, which fix the axes x, y and z and all fractional coordinates: a₁ = (7.8699, 0.0000, 0.0140); a₂ = (3.9345, 7.7918, 0.0065); a₃ = (1.7823, -0.0084, 21.4944). The ground state is that of r²SCAN+rVV10 in VASP, at 600 eV on a 3×2×1 mesh, with 504 valence electrons.

```
       N       E                     dE             d eps       ncg     rms          rms(c)
DAV:   1    -0.648445797989E+03   -0.64845E+03   -0.12462E+01  3960   0.384E+01    0.387E+00
DAV:   2    -0.648148864943E+03    0.29693E+00   -0.35560E+00  3360   0.362E+01    0.174E+00
DAV:   3    -0.648282984928E+03   -0.13412E+00   -0.16503E+00  4064   0.156E+01    0.178E+00
DAV:   4    -0.648342004445E+03   -0.59020E-01   -0.70468E-01  4640   0.714E+00    0.166E+00
DAV:   5    -0.648342428661E+03   -0.42422E-03   -0.37393E-02  3712   0.260E+00    0.123E+00
DAV:   6    -0.648333225386E+03    0.92033E-02   -0.25004E-02  3872   0.398E+00    0.165E-01
DAV:   7    -0.648338199718E+03   -0.49743E-02   -0.56379E-02  4752   0.139E+00    0.176E-01
DAV:   8    -0.648339212791E+03   -0.10131E-02   -0.10905E-02  4688   0.854E-01    0.184E-01
DAV:   9    -0.648339282609E+03   -0.69817E-04   -0.11978E-03  4192   0.201E-01    0.187E-01
DAV:  10    -0.648339319615E+03   -0.37006E-04   -0.19249E-04  3240   0.129E-01    0.187E-01
DAV:  11    -0.648339219864E+03    0.99751E-04   -0.22131E-05  1904   0.199E-01    0.179E-01
DAV:  12    -0.648338806927E+03    0.41294E-03   -0.13650E-03  3696   0.116E+00    0.162E-01
DAV:  13    -0.648339155921E+03   -0.34899E-03   -0.37222E-03  3808   0.132E+00    0.231E-01
DAV:  14    -0.648339035747E+03    0.12017E-03   -0.20767E-03  3816   0.114E+00    0.138E-01
DAV:  15    -0.648341269631E+03   -0.22339E-02   -0.49270E-03  3256   0.201E+00    0.308E-01
DAV:  16    -0.648340671171E+03    0.59846E-03   -0.18304E-03  3296   0.958E-01    0.229E-01
DAV:  17    -0.648339953595E+03    0.71758E-03   -0.66132E-04  2712   0.871E-01    0.138E-01
DAV:  18    -0.648339726790E+03    0.22680E-03   -0.30382E-03  3632   0.146E+00    0.596E-02
DAV:  19    -0.648339938471E+03   -0.21168E-03   -0.17756E-03  3800   0.319E-01    0.810E-02
DAV:  20    -0.648339922640E+03    0.15831E-04   -0.24621E-04  2632   0.209E-01    0.755E-02
DAV:  21    -0.648339850957E+03    0.71683E-04   -0.13452E-04  2280   0.495E-01    0.609E-02
DAV:  22    -0.648339865905E+03   -0.14948E-04   -0.31683E-04  2424   0.645E-01    0.562E-02
DAV:  23    -0.648339924924E+03   -0.59020E-04   -0.71899E-04  2592   0.887E-01    0.598E-02
DAV:  24    -0.648339820243E+03    0.10468E-03   -0.26553E-04  2976   0.259E-01    0.503E-02
DAV:  25    -0.648339847562E+03   -0.27320E-04   -0.17597E-04  2944   0.766E-02    0.561E-02
DAV:  26    -0.648339855337E+03   -0.77745E-05   -0.11902E-05  1560   0.456E-02
   1 F= -.64833986E+03 E0= -.64833986E+03  d E =-.264658E-29
```

Its density was then held while many empty bands were found on other meshes. ε₂ is the sum of the squared dipoles of all the vertical transitions at each energy, broadened by Gaussians of 0.1 eV, since tetrahedra need too much memory in so large a cell. This treats electrons and holes as independent, so it has no excitons, no local fields and no transitions that need a phonon. These are the optical run's main settings.

```
ENCUT = 600
NBANDS = 615
ISMEAR = 0
SIGMA = 0.1
METAGGA = R2SCAN
LUSE_VDW = True
BPARAM = 11.95
CPARAM = 0.0093
ICHARG = 11
LOPTICS = True
OMEGAMAX = 120
NEDOS = 12001
CSHIFT = 1e-06
```

#### Convergence

Both meshes are moved off Γ by half a step, along each axis that has more than one point. A point that lies right on a light band's edge gives that edge too much weight. Here the edge isn't at Γ, so the mesh whose least direct gap is nearer the true one may overshoot, and the other fall short.

On the 3×2×1 mesh VASP's real part begins with the static tensor:

```
  frequency dependent      REAL DIELECTRIC FUNCTION (independent particle, no local field effects) density-density
     E(ev)        X           Y           Z
    0.000000    6.486322    6.568086    6.067996
```

On the 4×3×1 mesh VASP's real part begins with the static tensor:

```
  frequency dependent      REAL DIELECTRIC FUNCTION (independent particle, no local field effects) density-density
     E(ev)        X           Y           Z
    0.000000    6.576940    6.697841    6.076745
```

| Mesh | Distinct points | Bands | Complete to (eV) | Least direct gap (eV) | ε₁(0) along x | Along y | Along z | Mean |
| --- | --- | --- | --- | --- | --- | --- | --- | --- |
| 3×2×1 | 3 | 624 | 22.73 | 1.701 | 6.485 | 6.566 | 6.067 | 6.372 |
| 4×3×1 | 6 | 624 | 22.57 | 1.851 | 6.575 | 6.696 | 6.076 | 6.449 |

A run is complete up to its top band's lowest level, measured from the valence top. VASP rounds the number of bands up to suit its processors, so two meshes can have unlike numbers. The finer mesh is the one used from here on. As a check, the static limit was also summed directly from the dipoles at the mesh's points, as ε = 1 + (8π e²/V) Σ w r²/ΔE, where r² is the squared dipole as a mean over x, y and z, with e² = 14.400 eV Å, V = 1317.86 Å³ and w each point's weight with its spins. That gives 6.449, against 6.451 from VASP. Up to 20 eV, where both runs are complete, this sum is 6.319 on the coarser mesh and 6.395 on the finer. The table shows how this sum and the oscillator strengths build up with the transitions' energy.

| Up to (eV) | ε₁(0) so far | Electrons' worth of strength |
| --- | --- | --- |
| 2 | 1.095 | 0.32 |
| 3 | 1.848 | 5.37 |
| 4 | 2.502 | 13.26 |
| 5 | 3.305 | 28.97 |
| 6 | 4.049 | 50.23 |
| 7 | 4.713 | 76.99 |
| 8 | 5.178 | 101.87 |
| 9 | 5.519 | 125.21 |
| 10 | 5.762 | 146.12 |
| 12 | 6.078 | 182.19 |
| 14 | 6.237 | 207.36 |
| 16 | 6.316 | 224.18 |
| 18 | 6.363 | 237.25 |
| 20 | 6.395 | 248.19 |
| 22 | 6.418 | 257.58 |
| 24 | 6.431 | 264.13 |
| 26 | 6.438 | 268.50 |
| 28 | 6.442 | 271.04 |
| 30 | 6.443 | 272.20 |
| all | 6.449 | 281.40 |

A complete set of bands would give about the cell's 504 electrons, so 223 are missing, all in transitions above 22.57 eV. One electron's strength at the energy ΔE adds (4π e² ħ²/mV)/ΔE² = 1.05 eV²/ΔE² to the static permittivity. So the permittivity here is too low, by at most 223 × 1.05/22.57² = 0.46, and by less as far as those transitions lie higher.

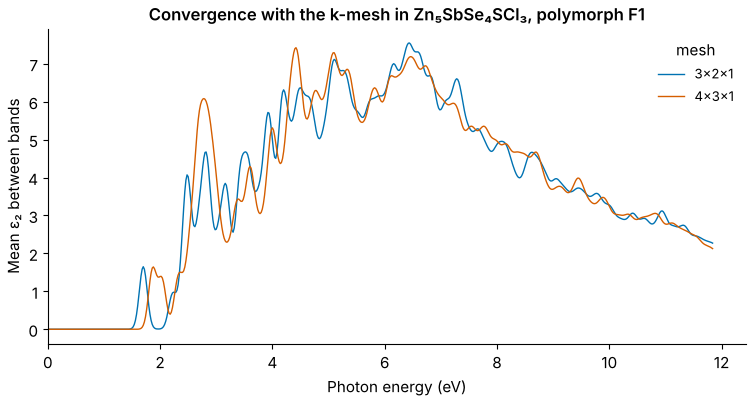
Ordering F1-54 (P1). The mean ε₂ of transitions between bands on each k-mesh, as calculated, with no shift and no further smoothing.

#### The gap

The band edges were sought on the finer mesh and in a further run at the held density, at Γ and at the band edges' own points. These are VASP's levels in eV round the gap, where the edges and the least direct gap lie.

```
 k-point     2 :       0.5000    0.0000    0.0000
  band No.  band energies     occupation
    251       2.8039      2.00000
    252       2.8166      2.00000
    253       5.0556      0.00000
    254       5.0657      0.00000
 k-point     3 :       0.0000    0.0000    0.0000
  band No.  band energies     occupation
    251       2.2881      2.00000
    252       2.3200      2.00000
    253       4.3874      0.00000
    254       4.5456      0.00000
 k-point     1 :      -0.3750    0.1667    0.0000
  band No.  band energies     occupation
    251       2.7347      2.00000
    252       2.8115      2.00000
    253       4.6630      0.00000
    254       5.1555      0.00000
```

So r²SCAN+rVV10 has the valence top at (0.5, 0, 0) and the conduction bottom at Γ, and its gap is 4.3874 − 2.8166 = 1.571 eV. The least direct gap is 1.851 eV, at (-0.375, 0.167, 0).

A semilocal functional tends to make gaps too narrow, so the levels were calculated again in the hybrid HSE06. A gap needs fewer k-points than a spectrum does. It was run at 500 eV on a 3×2×1 mesh, with the band edges' own points added at no weight where the mesh lacks them. r²SCAN was run first with the same settings and no rVV10, to give the starting orbitals and a gap to compare with.

```
 k-point     5 :       0.5000    0.0000    0.0000
  band No.  band energies     occupation
    251       2.8163      2.00000
    252       2.8290      2.00000
    253       5.0846      0.00000
    254       5.0946      0.00000
 k-point     1 :       0.0000    0.0000    0.0000
  band No.  band energies     occupation
    251       2.2989      2.00000
    252       2.3298      2.00000
    253       4.4316      0.00000
    254       4.5841      0.00000
 k-point     3 :       0.0000    0.5000    0.0000
  band No.  band energies     occupation
    251       2.3105      2.00000
    252       2.7024      2.00000
    253       4.6030      0.00000
    254       5.0292      0.00000
```

Its gap is 4.4316 − 2.8290 = 1.603 eV, and its least direct gap among these few points 1.901 eV. The hybrid then took these settings and cycles.

```
ENCUT = 500
NBANDS = 288
GGA = PE
LHFCALC = True
HFSCREEN = 0.20787
PRECFOCK = Fast
```

```
       N       E                     dE             d eps       ncg     rms          rms(c)
DAV:   1    -0.216117243975E+03   -0.21612E+03   -0.72174E+00  5744   0.448E+01    0.258E+00
DAV:   2    -0.216384404857E+03   -0.26716E+00   -0.27113E+00  5696   0.648E+00    0.253E+00
DAV:   3    -0.216372171318E+03    0.12234E-01   -0.14901E-01  4880   0.365E+00    0.205E+00
DAV:   4    -0.216367934824E+03    0.42365E-02   -0.46352E-02  5088   0.178E+00    0.152E+00
DAV:   5    -0.216367398532E+03    0.53629E-03   -0.82805E-03  3616   0.676E-01    0.115E+00
DAV:   6    -0.216367035065E+03    0.36347E-03   -0.20414E-03  2064   0.386E-01    0.874E-01
DAV:   7    -0.216366809338E+03    0.22573E-03   -0.10413E-03  1920   0.405E-01
   1 F= -.21636681E+03 E0= -.21636681E+03  d E =-.209878E-24
```

These are its levels at every point that was run.

```
 k-point     1 :       0.0000    0.0000    0.0000
  band No.  band energies     occupation
    251       1.9520      2.00000
    252       1.9687      2.00000
    253       4.5831      0.00000
    254       4.7737      0.00000
 k-point     2 :       0.3333    0.0000    0.0000
  band No.  band energies     occupation
    251       2.3413      2.00000
    252       2.3550      2.00000
    253       5.0012      0.00000
    254       5.2423      0.00000
 k-point     3 :       0.0000    0.5000    0.0000
  band No.  band energies     occupation
    251       1.9742      2.00000
    252       2.5081      2.00000
    253       4.7500      0.00000
    254       5.2292      0.00000
 k-point     4 :       0.3333    0.5000    0.0000
  band No.  band energies     occupation
    251       2.4856      2.00000
    252       2.5990      2.00000
    253       4.9606      0.00000
    254       5.3527      0.00000
 k-point     5 :       0.5000    0.0000    0.0000
  band No.  band energies     occupation
    251       2.6168      2.00000
    252       2.6304      2.00000
    253       5.2683      0.00000
    254       5.2788      0.00000
```

The valence top lies at (0.5, 0, 0) and the conduction bottom at Γ, so the gap is 4.5831 − 2.6304 = 1.953 eV. Among these points the least direct gap is 2.242 eV, at (0, 0.5, 0). At the same settings the hybrid thus changes the gap by +0.350 eV. Those settings, with no rVV10, a lower cutoff and fewer points, take the gap from r²SCAN+rVV10's 1.571 to 1.603 eV, which no error bar here covers. Against the gap of the spectrum's own bands, HSE06's lies 1.9527 − 1.5708 = 0.3819 eV higher. Moving all their empty levels up by that puts their least direct gap at 1.851 + 0.382 = 2.23 eV.

For an error bar both were run again on a 2×2×1 mesh. First r²SCAN, then HSE06:

```
 k-point     4 :       0.5000    0.5000    0.0000
  band No.  band energies     occupation
    251       2.8128      2.00000
    252       2.8275      2.00000
    253       5.0785      0.00000
    254       5.0898      0.00000
 k-point     1 :       0.0000    0.0000    0.0000
  band No.  band energies     occupation
    251       2.3029      2.00000
    252       2.3339      2.00000
    253       4.4287      0.00000
    254       4.5804      0.00000
```

```
 k-point     4 :       0.5000    0.5000    0.0000
  band No.  band energies     occupation
    251       2.6099      2.00000
    252       2.6255      2.00000
    253       5.2669      0.00000
    254       5.2785      0.00000
 k-point     1 :       0.0000    0.0000    0.0000
  band No.  band energies     occupation
    251       1.9501      2.00000
    252       1.9728      2.00000
    253       4.5817      0.00000
    254       4.7688      0.00000
```

Here the gaps are 4.4287 − 2.8275 = 1.601 eV and 4.5817 − 2.6255 = 1.956 eV, so the hybrid's change is +0.355 eV. HSE06's gaps on the two meshes differ by |1.9527 − 1.9562| = 0.0035 eV.

Heavy atoms' orbitals make up part of the band edges, so r²SCAN was also run with spinors and spin–orbit coupling, self-consistently on a 2×2×1 mesh with the band edges' own points added. Without the coupling it gave edges that are already printed above. These are the edges with it, where each level holds one electron.

```
 k-point     4 :       0.5000    0.5000    0.0000
  band No.  band energies     occupation
    501       2.7950      1.00000
    502       2.7950      1.00000
    503       2.8651      1.00000
    504       2.8651      1.00000
    505       4.9569      0.00000
    506       4.9569      0.00000
    507       5.1287      0.00000
    508       5.1287      0.00000
 k-point     1 :       0.0000    0.0000    0.0000
  band No.  band energies     occupation
    501       2.2879      1.00000
    502       2.2879      1.00000
    503       2.4151      1.00000
    504       2.4151      1.00000
    505       4.4161      0.00000
    506       4.4161      0.00000
    507       4.4942      0.00000
    508       4.4942      0.00000
```

The gap goes from 4.4287 − 2.8275 = 1.601 eV to 4.4161 − 2.8651 = 1.551 eV, a change of -0.050 eV. Added to HSE06's gap, that gives 1.90 eV. The spectrum below leaves the coupling out.

#### Which transitions are allowed

A transition's oscillator strength along an axis is f = ΔE |r|² / (ħ²/2m), with r the dipole between its two states, read from VASP's file WAVEDER. It is added up over degenerate levels, for one spin. ħ²/2m is 3.810 eV Å². Here and below, physical constants are CODATA's. V1 is the highest filled band and C1 the lowest empty one. Here a transition counts as allowed if f reaches 0.05 along some axis, as forbidden if it stays under 0.001, and as weak in between. These are the lowest at the points of the further run, among those from at most the 11 highest filled bands to at most the 7 lowest empty ones, with r²SCAN+rVV10's own energies.

At (-0.375, 0.167, 0):

| ΔE (eV) | From | To | r² along x, y, z (Å²) | f along x | f along y | f along z | Kind |
| --- | --- | --- | --- | --- | --- | --- | --- |
| 1.852 | V1 (Se p 71% and Sb s 15%) | C1 (Sb p 45% and Se p 25%) | 2.5575, 1.1844, 0.4687 | 1.2428 | 0.5756 | 0.2278 | allowed |
| 1.928 | V2 (Se p 71%, Sb s 12% and Sb p 12%) | C1 (Sb p 45% and Se p 25%) | 0.0207, 0.0109, 0.0064 | 0.0105 | 0.0055 | 0.0032 | weak |
| 2.274 | V3 (Se p 70%, Sb p 13% and Sb s 11%) | C1 (Sb p 45% and Se p 25%) | 0.0002, 0.0004, 0.0017 | 0.0001 | 0.0002 | 0.0010 | forbidden |
| 2.344 | V1 (Se p 71% and Sb s 15%) | C2 (Sb p 41% and Se p 36%) | 0.0024, 0.0017, 0.0004 | 0.0014 | 0.0011 | 0.0003 | weak |
| 2.421 | V2 (Se p 71%, Sb s 12% and Sb p 12%) | C2 (Sb p 41% and Se p 36%) | 0.0005, 0.0015, 0.0000 | 0.0003 | 0.0009 | 0.0000 | forbidden |
| 2.442 | V1 (Se p 71% and Sb s 15%) | C3 (Sb p 42% and Se p 35%) | 0.0004, 0.0004, 0.0003 | 0.0003 | 0.0003 | 0.0002 | forbidden |
| 2.519 | V2 (Se p 71%, Sb s 12% and Sb p 12%) | C3 (Sb p 42% and Se p 35%) | 0.0004, 0.0018, 0.0000 | 0.0003 | 0.0012 | 0.0000 | weak |
| 2.610 | V1 (Se p 71% and Sb s 15%) | C4 (Sb p 51% and Se p 24%) | 0.0315, 0.0221, 0.0028 | 0.0216 | 0.0152 | 0.0019 | weak |
| 2.634 | V4 (Se p 76% and Zn d 10%) | C1 (Sb p 45% and Se p 25%) | 0.0560, 0.1236, 0.2147 | 0.0387 | 0.0855 | 0.1484 | allowed |
| 2.678 | V1 (Se p 71% and Sb s 15%) | C5 (Sb p 37% and Se p 36%) | 0.0002, 0.0168, 0.0012 | 0.0002 | 0.0118 | 0.0008 | weak |
| 2.686 | V2 (Se p 71%, Sb s 12% and Sb p 12%) | C4 (Sb p 51% and Se p 24%) | 2.6279, 2.1738, 0.2743 | 1.8530 | 1.5328 | 0.1934 | allowed |
| 2.704 | V5 (Se p 76%) | C1 (Sb p 45% and Se p 25%) | 0.0207, 0.0118, 0.0391 | 0.0147 | 0.0084 | 0.0278 | weak |

At (0.5, 0, 0):

| ΔE (eV) | From | To | r² along x, y, z (Å²) | f along x | f along y | f along z | Kind |
| --- | --- | --- | --- | --- | --- | --- | --- |
| 2.239 | V1 (Se p 72% and Sb s 13%) | C1 (Sb p 47% and Se p 27%) | 1.6129, 0.9817, 0.3547 | 0.9478 | 0.5769 | 0.2085 | allowed |
| 2.249 | V1 (Se p 72% and Sb s 13%) | C2 (Sb p 47% and Se p 28%) | 0.6295, 0.9118, 0.1003 | 0.3716 | 0.5383 | 0.0592 | allowed |
| 2.252 | V2 (Se p 72% and Sb s 13%) | C1 (Sb p 47% and Se p 27%) | 0.6029, 0.9241, 0.1053 | 0.3563 | 0.5462 | 0.0622 | allowed |
| 2.262 | V2 (Se p 72% and Sb s 13%) | C2 (Sb p 47% and Se p 28%) | 1.5620, 0.9724, 0.3823 | 0.9273 | 0.5773 | 0.2270 | allowed |
| 2.400 | V1 (Se p 72% and Sb s 13%) | C3 (Sb p 41% and Se p 37%) | 0.0171, 0.0138, 0.0005 | 0.0108 | 0.0087 | 0.0003 | weak |
| 2.407 | V1 (Se p 72% and Sb s 13%) | C4 (Sb p 41% and Se p 37%) | 0.0001, 0.0035, 0.0042 | 0.0001 | 0.0022 | 0.0027 | weak |
| 2.412 | V2 (Se p 72% and Sb s 13%) | C3 (Sb p 41% and Se p 37%) | 0.0005, 0.0007, 0.0035 | 0.0003 | 0.0005 | 0.0022 | weak |
| 2.419 | V2 (Se p 72% and Sb s 13%) | C4 (Sb p 41% and Se p 37%) | 0.0204, 0.0155, 0.0004 | 0.0130 | 0.0098 | 0.0002 | weak |
| 2.831 | V1 (Se p 72% and Sb s 13%) | C5 (Sb p 50% and Se p 32%) | 0.2564, 1.1765, 0.0116 | 0.1905 | 0.8741 | 0.0086 | allowed |
| 2.841 | V1 (Se p 72% and Sb s 13%) | C6 (Sb p 51% and Se p 31%) | 0.1598, 0.1972, 0.1334 | 0.1192 | 0.1471 | 0.0995 | allowed |
| 2.843 | V2 (Se p 72% and Sb s 13%) | C5 (Sb p 50% and Se p 32%) | 0.0733, 0.0491, 0.1074 | 0.0547 | 0.0366 | 0.0801 | allowed |
| 2.850 | V1 (Se p 72% and Sb s 13%) | C7 (Sb p 43% and Se p 33%) | 0.0030, 0.0969, 0.0085 | 0.0022 | 0.0725 | 0.0064 | allowed |

At Γ:

| ΔE (eV) | From | To | r² along x, y, z (Å²) | f along x | f along y | f along z | Kind |
| --- | --- | --- | --- | --- | --- | --- | --- |
| 2.067 | V1 (Se p 67% and Zn d 17%) | C1 (Sb p 43%, Se p 20% and Se s 15%) | 0.0149, 1.2027, 0.0051 | 0.0081 | 0.6526 | 0.0028 | allowed |
| 2.099 | V2 (Se p 74% and Zn d 14%) | C1 (Sb p 43%, Se p 20% and Se s 15%) | 3.6922, 0.0062, 0.2345 | 2.0344 | 0.0034 | 0.1292 | allowed |
| 2.226 | V1 (Se p 67% and Zn d 17%) | C2 (Sb p 48% and Se p 36%) | 0.0001, 0.0405, 0.0007 | 0.0001 | 0.0237 | 0.0004 | weak |
| 2.251 | V1 (Se p 67% and Zn d 17%) | C3 (Sb p 48% and Se p 36%) | 0.0000, 0.0029, 0.0049 | 0.0000 | 0.0017 | 0.0029 | weak |
| 2.258 | V2 (Se p 74% and Zn d 14%) | C2 (Sb p 48% and Se p 36%) | 0.0599, 0.0005, 0.0114 | 0.0355 | 0.0003 | 0.0068 | weak |
| 2.260 | V3 (Se p 75% and Zn d 11%) | C1 (Sb p 43%, Se p 20% and Se s 15%) | 0.0703, 0.0037, 0.7073 | 0.0417 | 0.0022 | 0.4196 | allowed |
| 2.283 | V2 (Se p 74% and Zn d 14%) | C3 (Sb p 48% and Se p 36%) | 0.0039, 0.0002, 0.0010 | 0.0024 | 0.0001 | 0.0006 | weak |
| 2.299 | V4 (Se p 88%) | C1 (Sb p 43%, Se p 20% and Se s 15%) | 0.0034, 0.0003, 0.2002 | 0.0021 | 0.0002 | 0.1208 | allowed |
| 2.417 | V5 (Se p 77%) | C1 (Sb p 43%, Se p 20% and Se s 15%) | 0.0055, 0.0009, 0.0095 | 0.0035 | 0.0006 | 0.0060 | weak |
| 2.418 | V3 (Se p 75% and Zn d 11%) | C2 (Sb p 48% and Se p 36%) | 0.0041, 0.0009, 0.0337 | 0.0026 | 0.0006 | 0.0214 | weak |
| 2.444 | V3 (Se p 75% and Zn d 11%) | C3 (Sb p 48% and Se p 36%) | 0.0005, 0.0004, 0.0038 | 0.0003 | 0.0003 | 0.0024 | weak |
| 2.457 | V4 (Se p 88%) | C2 (Sb p 48% and Se p 36%) | 0.0003, 0.0001, 0.0122 | 0.0002 | 0.0001 | 0.0079 | weak |

The lowest transition, at (-0.375, 0.167, 0), goes from Se p 71% and Sb s 15% to Sb p 45% and Se p 25%. It is allowed, with f = 1.243 along x.

#### The spectrum

These are rows of VASP's imaginary part, every 0.1 eV and then every 0.5, on the 4×3×1 mesh, from just under the gap, before any shift.

```
  frequency dependent IMAGINARY DIELECTRIC FUNCTION (independent particle, no local field effects) density-density
     E(ev)      X         Y         Z
    1.600000    0.003965    0.001739    0.000729
    1.700000    0.237038    0.098022    0.043760
    1.800000    2.063060    0.760471    0.385014
    1.900000    3.143205    0.964363    0.637549
    2.000000    2.695393    0.915766    0.696611
    2.100000    1.420276    0.583471    0.382247
    2.200000    0.430657    0.586924    0.230978
    2.300000    0.879355    2.414153    0.713888
    2.400000    1.220359    2.365689    0.872553
    2.500000    2.542918    3.113059    1.226928
    2.600000    4.153885    6.400798    1.460233
    2.700000    5.865704    9.148097    2.103633
    2.800000    6.581459    8.496446    2.948931
    2.900000    7.727495    5.518490    3.082753
    3.000000    6.594461    2.761596    3.039882
    3.100000    5.291881    1.142141    1.750514
    3.200000    4.010141    1.115877    1.807597
    3.300000    2.858760    2.538384    3.244419
    3.400000    3.252739    3.536522    3.598115
    3.500000    3.211301    3.439889    3.967926
    3.600000    3.160405    4.517163    5.179831
    3.700000    2.998858    3.818762    3.614743
    3.800000    3.154552    3.060254    3.095407
    3.900000    3.810503    5.009036    3.865039
    4.000000    3.623530    7.956438    4.286878
    4.100000    3.428276    5.858211    4.046410
    4.200000    3.572952    4.952595    5.476048
    4.300000    4.296000    6.678502    7.858697
    4.400000    5.127767    8.597320    8.399830
    4.500000    4.891251    8.161724    7.104551
    4.600000    4.556498    6.931166    5.192033
    4.700000    5.521152    7.178973    5.414670
    4.800000    5.368302    7.212292    6.166487
    4.900000    5.082203    6.123414    6.829867
    5.000000    6.172313    5.519246    8.636079
    5.100000    6.500351    6.343318    9.130099
    5.200000    6.268308    6.019350    8.043515
    5.300000    5.458396    6.276874    8.657570
    5.400000    5.167329    6.773662    7.805177
    5.500000    4.971996    6.560811    5.675496
    5.600000    4.982874    6.589776    4.811945
    5.700000    5.440349    7.035647    4.959384
    5.800000    5.343468    7.796220    5.907739
    5.900000    5.194712    6.883390    6.333944
    6.000000    5.684475    6.427817    6.132335
    6.100000    6.713212    6.899788    6.340628
    6.200000    7.471796    6.388102    6.208400
    6.300000    7.004476    6.651002    6.724041
    6.400000    7.510045    6.426787    7.253064
    6.500000    8.022410    6.456278    6.966985
    6.600000    7.281710    6.725439    6.791682
    6.700000    7.327821    6.578722    6.897954
    6.800000    7.038914    6.435243    6.724856
    6.900000    6.759822    6.437148    5.809092
    7.000000    6.828602    6.156789    5.400787
    7.100000    6.578612    5.431181    5.802604
    7.200000    6.819751    5.065964    5.956724
    7.300000    6.352370    5.409458    5.597776
    7.400000    5.796809    5.270640    4.791023
    7.500000    5.527801    5.443813    4.965042
    7.600000    5.385223    5.250626    5.216649
    7.700000    5.819193    4.931406    5.139369
    7.800000    6.196152    5.140758    4.685116
    7.900000    5.846557    4.898991    4.412812
    8.000000    5.740598    4.635767    4.445258
    8.100000    5.359906    4.505330    4.789609
    8.200000    5.449721    4.390536    4.683548
    8.300000    5.279285    4.325883    4.446343
    8.400000    5.048273    4.325220    4.610259
    8.500000    5.064027    4.110841    4.648893
    8.600000    5.066887    3.979754    4.575080
    8.700000    4.868420    4.478588    4.636230
    8.800000    4.142823    4.106613    4.584826
    8.900000    3.698135    3.547421    4.214403
    9.000000    3.826952    3.373306    3.882349
    9.100000    4.021362    3.379221    3.898024
    9.200000    3.841740    3.303426    3.863761
    9.300000    3.817262    3.254904    3.801496
    9.400000    4.309222    3.653075    3.798104
    9.500000    4.172724    3.637702    3.890010
    9.600000    3.564665    3.357699    3.678411
    9.700000    3.405001    3.200961    3.372897
    9.800000    3.515878    3.165240    3.389780
    9.900000    3.691976    3.252387    3.497784
   10.000000    3.363861    3.088976    3.296557
   10.100000    3.035516    2.967445    3.112461
   10.200000    3.075143    2.887241    3.061221
   10.300000    3.291925    2.800661    2.992664
   10.400000    3.132742    2.755371    3.047745
   10.500000    2.825396    2.811110    3.066969
   10.600000    2.898615    3.022294    2.960678
   10.700000    2.930187    3.124372    2.898112
   10.800000    2.938785    3.114800    3.090520
   10.900000    2.987619    2.815518    3.081434
   11.000000    2.762047    2.767979    2.795688
   11.100000    2.765220    2.790484    2.822012
   11.200000    2.832919    2.646670    2.724651
   11.300000    2.732678    2.625682    2.580688
   11.400000    2.571284    2.641138    2.503674
   11.500000    2.465975    2.527203    2.469024
   11.600000    2.304365    2.419515    2.404324
   11.700000    2.034690    2.457313    2.211668
   11.800000    1.878598    2.474568    2.150936
   12.000000    1.853192    2.143800    1.998041
   12.500000    1.786585    1.869651    2.093015
   13.000000    1.486603    1.649366    1.576787
   13.500000    1.366472    1.295898    1.405670
   14.000000    1.068444    1.299386    1.165117
   14.500000    0.989946    0.935082    1.061297
   15.000000    0.866553    0.825768    0.930547
   15.500000    0.830222    0.841218    0.910754
   16.000000    0.737394    0.749778    0.824185
   16.500000    0.663881    0.656440    0.670853
   17.000000    0.640677    0.666429    0.627956
   17.500000    0.565447    0.644594    0.575785
   18.000000    0.537151    0.556267    0.538930
   18.500000    0.516335    0.502750    0.507048
   19.000000    0.476847    0.471228    0.418821
   19.500000    0.434089    0.480763    0.401649
   20.000000    0.432655    0.457455    0.423838
   20.500000    0.413979    0.445281    0.406535
   21.000000    0.342273    0.366286    0.362081
   21.500000    0.336378    0.335877    0.325346
   22.000000    0.301466    0.313093    0.292644
   22.500000    0.259144    0.256414    0.255085
```

Every transition under 30 eV was moved up by the 0.382 eV that brings the gap to HSE06's, with its dipole kept, and ε₁ was found again. That takes the mean static permittivity from 6.45 to 6.06, with principal values from 5.73 to 6.28.

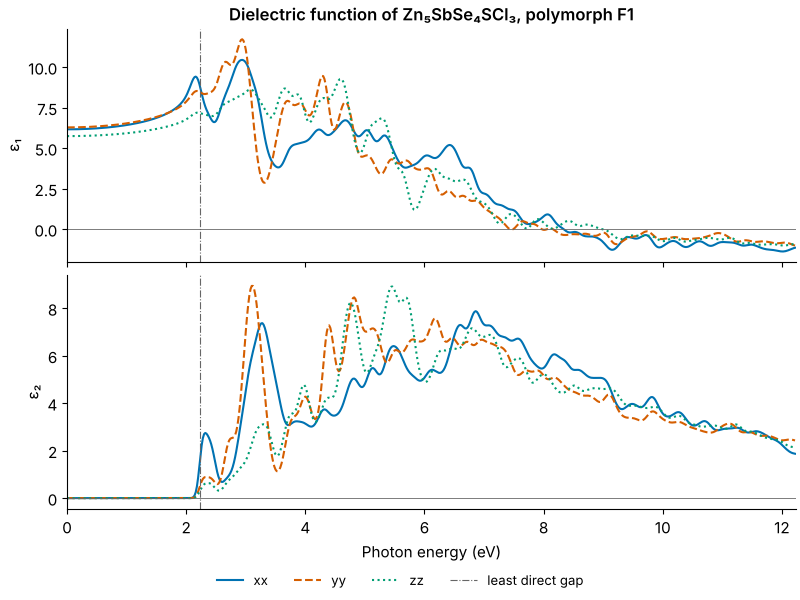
Ordering F1-54 (P1). The real (top) and imaginary (bottom) diagonal parts of the dielectric tensor from independent transitions in r²SCAN+rVV10, moved up by 0.38 eV to HSE06's gap, smoothed by 0.05 eV.

The table gives the tensor that results, in the axes above, each value as a mean over 0.02 eV. The complex index is n + ik = √ε, the absorption coefficient is α = 4πk/λ, and the reflectance face on is |(√ε − 1)/(√ε + 1)|². In the table n, k and α are those of the mean of the tensor's diagonal, and R is the mean over its three principal polarisations.

| Energy (eV) | ε₁ xx | ε₁ yy | ε₁ zz | ε₁ xy | ε₁ xz | ε₁ yz | ε₂ xx | ε₂ yy | ε₂ zz | ε₂ xy | ε₂ xz | ε₂ yz | n | k | α (1/µm) | R (%) |
| --- | --- | --- | --- | --- | --- | --- | --- | --- | --- | --- | --- | --- | --- | --- | --- | --- |
| 0.0 | 6.16 | 6.28 | 5.74 | -0.02 | -0.08 | 0.00 | 0.00 | 0.00 | 0.00 | 0.00 | 0.00 | 0.00 | 2.461 | 0.000 | 0.00 | 17.8 |
| 0.5 | 6.22 | 6.34 | 5.78 | -0.02 | -0.08 | 0.00 | 0.00 | 0.00 | 0.00 | 0.00 | 0.00 | 0.00 | 2.472 | 0.000 | 0.00 | 18.0 |
| 1.0 | 6.42 | 6.53 | 5.92 | -0.02 | -0.10 | 0.00 | 0.00 | 0.00 | 0.00 | 0.00 | 0.00 | 0.00 | 2.508 | 0.000 | 0.00 | 18.5 |
| 1.3 | 6.65 | 6.73 | 6.06 | -0.03 | -0.11 | 0.00 | 0.00 | 0.00 | 0.00 | 0.00 | 0.00 | 0.00 | 2.545 | 0.000 | 0.00 | 19.0 |
| 1.4 | 6.74 | 6.82 | 6.12 | -0.03 | -0.12 | 0.00 | 0.00 | 0.00 | 0.00 | 0.00 | 0.00 | 0.00 | 2.561 | 0.000 | 0.00 | 19.2 |
| 1.5 | 6.86 | 6.92 | 6.18 | -0.04 | -0.13 | 0.00 | 0.00 | 0.00 | 0.00 | 0.00 | 0.00 | 0.00 | 2.580 | 0.000 | 0.00 | 19.5 |
| 1.6 | 7.00 | 7.04 | 6.26 | -0.05 | -0.15 | 0.00 | 0.00 | 0.00 | 0.00 | 0.00 | 0.00 | 0.00 | 2.601 | 0.000 | 0.00 | 19.7 |
| 1.7 | 7.17 | 7.18 | 6.35 | -0.06 | -0.17 | 0.00 | 0.00 | 0.00 | 0.00 | 0.00 | 0.00 | 0.00 | 2.627 | 0.000 | 0.00 | 20.1 |
| 1.8 | 7.39 | 7.34 | 6.45 | -0.08 | -0.20 | 0.00 | 0.00 | 0.00 | 0.00 | 0.00 | 0.00 | 0.00 | 2.657 | 0.000 | 0.00 | 20.5 |
| 1.9 | 7.69 | 7.55 | 6.58 | -0.11 | -0.24 | 0.01 | 0.00 | 0.00 | 0.00 | 0.00 | 0.00 | 0.00 | 2.697 | 0.000 | 0.00 | 21.0 |
| 2.0 | 8.16 | 7.84 | 6.76 | -0.20 | -0.33 | 0.01 | 0.00 | 0.00 | 0.00 | 0.00 | 0.00 | 0.00 | 2.755 | 0.000 | 0.00 | 21.8 |
| 2.1 | 9.18 | 8.34 | 7.05 | -0.46 | -0.55 | 0.04 | 0.00 | 0.00 | 0.00 | 0.00 | 0.00 | 0.00 | 2.862 | 0.000 | 0.00 | 23.1 |
| 2.2 | 9.56 | 8.61 | 7.25 | -0.22 | -0.64 | 0.02 | 0.00 | 0.00 | 0.00 | 0.00 | 0.00 | 0.00 | 2.911 | 0.000 | 0.00 | 23.7 |
| 2.3 | 7.56 | 8.24 | 7.05 | 1.19 | -0.15 | -0.10 | 2.99 | 0.93 | 0.62 | -0.67 | -0.80 | 0.07 | 2.774 | 0.273 | 6.37 | 22.8 |
| 2.4 | 6.95 | 8.45 | 7.00 | 0.83 | 0.15 | -0.08 | 2.58 | 0.93 | 0.68 | 0.80 | -0.79 | -0.05 | 2.744 | 0.254 | 6.18 | 22.2 |
| 2.5 | 6.39 | 8.69 | 6.99 | -0.28 | 0.39 | 0.00 | 1.23 | 0.53 | 0.34 | 0.55 | -0.37 | -0.04 | 2.716 | 0.128 | 3.25 | 21.4 |
| 2.6 | 7.79 | 10.18 | 7.63 | -0.24 | 0.06 | -0.02 | 0.55 | 0.81 | 0.32 | -0.05 | -0.35 | 0.02 | 2.922 | 0.096 | 2.53 | 23.9 |
| 2.7 | 8.62 | 10.32 | 7.85 | 0.13 | 0.28 | -0.10 | 0.90 | 2.59 | 0.76 | -0.27 | -0.59 | -0.03 | 2.998 | 0.236 | 6.46 | 25.2 |
| 2.8 | 9.75 | 10.06 | 8.04 | 0.72 | 0.42 | -0.05 | 1.34 | 2.35 | 0.92 | 0.12 | -0.38 | -0.14 | 3.057 | 0.251 | 7.13 | 25.9 |
| 2.9 | 10.50 | 11.78 | 8.20 | 0.11 | 0.33 | 0.10 | 2.89 | 3.57 | 1.27 | 1.40 | -0.54 | -0.22 | 3.213 | 0.401 | 11.79 | 28.2 |
| 3.0 | 10.43 | 11.57 | 8.47 | -1.63 | 1.02 | 0.37 | 4.52 | 7.19 | 1.51 | 0.24 | -0.81 | 0.08 | 3.258 | 0.677 | 20.58 | 29.8 |
| 3.1 | 9.33 | 7.76 | 8.71 | -0.36 | 1.67 | -0.11 | 6.04 | 9.39 | 2.29 | -1.08 | 0.23 | 0.38 | 3.085 | 0.957 | 30.08 | 30.3 |
| 3.2 | 8.28 | 3.99 | 8.13 | 0.38 | 0.95 | -0.25 | 7.02 | 7.99 | 3.03 | -0.41 | 1.03 | -0.13 | 2.817 | 1.067 | 34.61 | 29.5 |
| 3.3 | 5.92 | 2.62 | 7.59 | 0.23 | 0.40 | 0.11 | 7.54 | 4.90 | 3.14 | -0.10 | 1.01 | -0.11 | 2.535 | 1.025 | 34.27 | 26.3 |
| 3.4 | 4.37 | 3.36 | 6.73 | 0.20 | 0.00 | 0.03 | 6.24 | 2.27 | 2.85 | 0.08 | 0.97 | 0.13 | 2.340 | 0.809 | 27.88 | 21.1 |
| 3.5 | 3.82 | 5.30 | 7.23 | 0.04 | -0.26 | -0.14 | 5.01 | 1.01 | 1.61 | 0.08 | 0.57 | 0.04 | 2.394 | 0.531 | 18.84 | 20.6 |
| 3.6 | 3.79 | 7.26 | 8.64 | -0.08 | 0.00 | -0.13 | 3.69 | 1.29 | 2.05 | 0.11 | 0.44 | -0.10 | 2.601 | 0.450 | 16.42 | 21.9 |
| 3.7 | 4.80 | 8.13 | 8.66 | -0.16 | -0.05 | -0.04 | 2.93 | 2.84 | 3.46 | -0.14 | 0.72 | -0.21 | 2.741 | 0.561 | 21.06 | 23.3 |
| 3.8 | 5.23 | 7.51 | 8.03 | 0.10 | -0.43 | 0.20 | 3.26 | 3.47 | 3.49 | -0.23 | 0.72 | -0.20 | 2.706 | 0.630 | 24.25 | 23.4 |
| 3.9 | 5.30 | 7.90 | 8.58 | 0.26 | -0.71 | 0.24 | 3.21 | 3.64 | 4.22 | -0.06 | 0.45 | 0.10 | 2.775 | 0.665 | 26.27 | 24.4 |
| 4.0 | 5.37 | 7.31 | 6.88 | 0.17 | -0.63 | -0.01 | 3.17 | 4.55 | 5.05 | 0.20 | -0.05 | 0.15 | 2.674 | 0.795 | 32.25 | 24.1 |
| 4.1 | 5.68 | 6.85 | 6.48 | -0.06 | -0.18 | -0.01 | 2.94 | 3.58 | 3.38 | 0.12 | -0.05 | -0.03 | 2.596 | 0.636 | 26.43 | 22.1 |
| 4.2 | 6.21 | 8.39 | 7.68 | -0.04 | -0.15 | 0.08 | 3.24 | 3.11 | 3.12 | 0.05 | 0.22 | 0.04 | 2.784 | 0.567 | 24.14 | 23.9 |
| 4.3 | 6.01 | 10.08 | 8.22 | -0.09 | -0.28 | 0.02 | 3.86 | 5.50 | 4.00 | -0.01 | 0.43 | 0.07 | 2.945 | 0.756 | 32.94 | 26.8 |
| 4.4 | 5.72 | 7.21 | 7.87 | 0.02 | -0.79 | 0.09 | 3.54 | 7.94 | 4.28 | -0.12 | 0.35 | 0.04 | 2.795 | 0.940 | 41.91 | 26.8 |
| 4.5 | 6.10 | 5.74 | 8.67 | 0.16 | -0.76 | 0.02 | 3.45 | 5.62 | 4.22 | 0.00 | -0.21 | 0.31 | 2.737 | 0.809 | 36.92 | 25.3 |
| 4.6 | 6.59 | 7.55 | 9.56 | 0.09 | -0.49 | -0.38 | 3.67 | 5.20 | 5.87 | 0.19 | -0.28 | 0.13 | 2.932 | 0.838 | 39.08 | 27.2 |
| 4.7 | 6.80 | 8.00 | 8.30 | -0.19 | -0.33 | -0.17 | 4.50 | 7.13 | 8.14 | 0.18 | -0.31 | -0.31 | 2.986 | 1.104 | 52.58 | 30.0 |
| 4.8 | 6.14 | 6.34 | 5.82 | -0.18 | -0.28 | 0.15 | 5.18 | 8.81 | 8.27 | -0.20 | -0.23 | -0.04 | 2.802 | 1.324 | 64.42 | 30.7 |
| 4.9 | 5.56 | 4.31 | 4.44 | 0.15 | -0.23 | -0.09 | 4.73 | 7.74 | 6.72 | -0.09 | -0.14 | 0.04 | 2.525 | 1.267 | 62.92 | 28.2 |
| 5.0 | 6.18 | 4.59 | 5.25 | 0.06 | -0.49 | -0.10 | 4.67 | 6.89 | 5.07 | 0.11 | -0.16 | -0.11 | 2.553 | 1.086 | 55.03 | 26.2 |
| 5.1 | 5.93 | 4.48 | 6.51 | -0.14 | -0.36 | 0.09 | 5.61 | 7.16 | 5.59 | 0.04 | -0.54 | -0.24 | 2.642 | 1.158 | 59.88 | 27.9 |
| 5.2 | 5.23 | 3.62 | 6.61 | -0.01 | -0.04 | 0.22 | 5.25 | 7.09 | 6.26 | -0.12 | -0.44 | 0.12 | 2.571 | 1.206 | 63.57 | 28.0 |
| 5.3 | 5.88 | 3.25 | 7.02 | 0.06 | -0.10 | -0.12 | 5.24 | 5.95 | 7.23 | -0.06 | -0.26 | 0.09 | 2.602 | 1.179 | 63.34 | 27.8 |
| 5.4 | 5.58 | 4.34 | 6.02 | 0.12 | -0.12 | -0.05 | 6.30 | 5.59 | 8.89 | 0.06 | -0.44 | -0.12 | 2.650 | 1.308 | 71.56 | 29.2 |
| 5.5 | 4.63 | 4.21 | 4.00 | -0.05 | 0.19 | 0.10 | 6.45 | 6.39 | 8.88 | 0.11 | -0.37 | -0.08 | 2.519 | 1.437 | 80.10 | 30.2 |
| 5.6 | 3.92 | 3.99 | 3.72 | -0.09 | 0.12 | 0.09 | 6.11 | 6.03 | 7.99 | 0.01 | -0.14 | 0.01 | 2.411 | 1.392 | 78.99 | 28.9 |
| 5.7 | 3.75 | 4.36 | 2.83 | -0.07 | 0.14 | 0.08 | 5.42 | 6.37 | 8.74 | -0.08 | -0.08 | 0.00 | 2.388 | 1.433 | 82.80 | 29.3 |
| 5.8 | 3.94 | 3.84 | 1.01 | 0.06 | 0.02 | 0.14 | 5.17 | 6.77 | 7.36 | -0.11 | 0.07 | 0.09 | 2.236 | 1.438 | 84.56 | 29.3 |
| 5.9 | 4.10 | 3.66 | 1.42 | 0.08 | -0.16 | -0.01 | 4.91 | 6.58 | 5.41 | 0.00 | 0.08 | 0.23 | 2.176 | 1.294 | 77.38 | 26.6 |
| 6.0 | 4.58 | 3.68 | 2.59 | 0.01 | -0.31 | -0.20 | 5.03 | 6.58 | 4.80 | 0.01 | -0.07 | 0.04 | 2.256 | 1.212 | 73.72 | 25.4 |
| 6.1 | 4.49 | 3.83 | 3.60 | 0.08 | -0.20 | -0.02 | 5.47 | 7.23 | 5.08 | -0.06 | -0.23 | -0.10 | 2.356 | 1.257 | 77.74 | 26.6 |
| 6.2 | 4.33 | 2.60 | 3.78 | 0.13 | -0.17 | 0.04 | 5.31 | 7.75 | 6.03 | 0.11 | -0.10 | 0.08 | 2.331 | 1.365 | 85.77 | 28.2 |
| 6.3 | 4.75 | 1.97 | 3.19 | -0.07 | -0.38 | -0.17 | 5.24 | 6.69 | 6.27 | 0.10 | -0.09 | 0.07 | 2.259 | 1.342 | 85.71 | 27.8 |
| 6.4 | 5.28 | 2.53 | 3.17 | 0.02 | -0.62 | -0.15 | 5.87 | 6.58 | 6.21 | -0.07 | -0.47 | -0.16 | 2.332 | 1.334 | 86.52 | 28.0 |
| 6.5 | 5.05 | 1.95 | 2.90 | 0.19 | -0.15 | 0.07 | 6.88 | 6.82 | 6.34 | 0.11 | -0.91 | -0.20 | 2.319 | 1.441 | 94.93 | 29.5 |
| 6.6 | 4.09 | 2.05 | 3.03 | -0.07 | 0.25 | 0.15 | 7.46 | 6.29 | 6.23 | 0.33 | -0.60 | -0.04 | 2.279 | 1.462 | 97.77 | 29.3 |
| 6.7 | 3.72 | 2.00 | 3.08 | -0.29 | 0.14 | 0.08 | 6.95 | 6.68 | 6.82 | 0.09 | -0.39 | 0.07 | 2.275 | 1.498 | 101.73 | 30.0 |
| 6.8 | 3.79 | 1.65 | 2.29 | -0.22 | 0.15 | 0.00 | 7.75 | 6.38 | 7.28 | -0.06 | -0.47 | -0.04 | 2.254 | 1.583 | 109.10 | 31.3 |
| 6.9 | 2.41 | 1.84 | 1.71 | -0.16 | 0.16 | 0.18 | 7.89 | 6.61 | 6.87 | -0.18 | -0.43 | 0.04 | 2.166 | 1.645 | 115.02 | 31.9 |
| 7.0 | 2.22 | 1.24 | 1.64 | 0.01 | 0.25 | -0.04 | 7.19 | 6.65 | 6.76 | -0.19 | -0.63 | 0.18 | 2.095 | 1.639 | 116.27 | 31.7 |
| 7.1 | 1.96 | 1.09 | 1.24 | 0.07 | 0.75 | -0.02 | 7.35 | 6.56 | 6.93 | -0.10 | -0.45 | -0.03 | 2.064 | 1.682 | 121.05 | 32.5 |
| 7.2 | 1.49 | 0.79 | 0.46 | 0.02 | 0.60 | 0.05 | 6.98 | 6.38 | 6.66 | -0.03 | 0.22 | 0.10 | 1.955 | 1.706 | 124.49 | 33.0 |
| 7.3 | 1.52 | 0.51 | 0.29 | 0.00 | 0.02 | -0.07 | 6.80 | 6.39 | 5.66 | -0.13 | 0.11 | 0.13 | 1.885 | 1.667 | 123.35 | 32.2 |
| 7.4 | 1.20 | 0.05 | 0.94 | 0.18 | 0.07 | -0.13 | 6.71 | 6.08 | 5.46 | -0.16 | -0.25 | 0.04 | 1.852 | 1.643 | 123.20 | 31.7 |
| 7.5 | 1.24 | -0.08 | 0.92 | 0.26 | 0.26 | -0.12 | 6.61 | 5.34 | 5.83 | 0.11 | -0.28 | -0.02 | 1.825 | 1.624 | 123.43 | 31.5 |
| 7.6 | 0.74 | 0.50 | 0.48 | 0.00 | 0.40 | -0.12 | 6.78 | 5.13 | 5.96 | 0.24 | -0.22 | -0.07 | 1.811 | 1.645 | 126.71 | 31.6 |
| 7.7 | 0.28 | 0.43 | -0.09 | -0.16 | 0.46 | -0.04 | 6.25 | 5.45 | 5.44 | 0.05 | -0.02 | -0.16 | 1.721 | 1.660 | 129.54 | 32.3 |
| 7.8 | 0.34 | 0.33 | 0.30 | -0.07 | 0.29 | 0.07 | 5.77 | 5.27 | 4.74 | -0.12 | 0.15 | -0.14 | 1.672 | 1.572 | 124.31 | 30.4 |
| 7.9 | 0.48 | 0.23 | 0.71 | 0.15 | 0.08 | 0.16 | 5.52 | 5.44 | 5.05 | -0.10 | 0.03 | -0.04 | 1.708 | 1.563 | 125.18 | 30.1 |
| 8.0 | 0.80 | -0.14 | 0.41 | 0.12 | 0.19 | 0.12 | 5.40 | 5.14 | 5.26 | 0.15 | -0.19 | 0.10 | 1.678 | 1.568 | 127.15 | 30.4 |
| 8.1 | 0.98 | 0.11 | 0.03 | -0.07 | 0.40 | -0.03 | 5.90 | 4.97 | 5.05 | 0.11 | -0.06 | 0.12 | 1.687 | 1.573 | 129.12 | 30.6 |
| 8.2 | 0.35 | -0.12 | 0.03 | -0.06 | 0.31 | -0.01 | 6.11 | 5.13 | 4.59 | 0.04 | 0.09 | 0.04 | 1.637 | 1.611 | 133.89 | 31.5 |
| 8.3 | 0.13 | -0.36 | 0.31 | -0.10 | 0.25 | -0.06 | 5.86 | 4.86 | 4.40 | -0.02 | 0.08 | 0.11 | 1.591 | 1.584 | 133.21 | 31.0 |
| 8.4 | -0.25 | -0.37 | 0.55 | -0.02 | 0.25 | -0.18 | 5.69 | 4.59 | 4.52 | -0.07 | 0.09 | -0.01 | 1.567 | 1.574 | 134.04 | 30.9 |
| 8.5 | -0.14 | -0.29 | 0.41 | 0.04 | 0.21 | -0.05 | 5.34 | 4.49 | 4.81 | -0.07 | 0.12 | -0.16 | 1.561 | 1.562 | 134.60 | 30.7 |
| 8.6 | -0.27 | -0.35 | 0.11 | 0.08 | 0.20 | 0.05 | 5.44 | 4.36 | 4.58 | 0.00 | 0.10 | -0.06 | 1.522 | 1.576 | 137.38 | 31.2 |
| 8.7 | -0.47 | -0.25 | 0.32 | 0.06 | 0.19 | 0.04 | 5.20 | 4.31 | 4.50 | 0.05 | 0.10 | -0.02 | 1.506 | 1.550 | 136.68 | 30.6 |
| 8.8 | -0.43 | -0.38 | 0.22 | 0.02 | 0.23 | 0.02 | 5.04 | 4.31 | 4.63 | 0.11 | 0.13 | 0.00 | 1.494 | 1.559 | 139.05 | 31.0 |
| 8.9 | -0.53 | -0.45 | 0.08 | -0.12 | 0.18 | 0.02 | 5.07 | 4.07 | 4.64 | 0.11 | 0.22 | 0.01 | 1.467 | 1.566 | 141.23 | 31.3 |
| 9.0 | -0.77 | -0.13 | -0.02 | -0.16 | 0.13 | -0.03 | 5.08 | 4.06 | 4.56 | -0.08 | 0.21 | -0.01 | 1.462 | 1.563 | 142.55 | 31.2 |
| 9.1 | -1.27 | -0.51 | -0.16 | 0.04 | 0.08 | 0.01 | 4.77 | 4.50 | 4.66 | -0.15 | 0.27 | -0.03 | 1.422 | 1.633 | 150.59 | 33.4 |
| 9.2 | -1.27 | -1.01 | -0.50 | 0.08 | -0.05 | 0.00 | 4.04 | 3.97 | 4.53 | 0.02 | 0.22 | -0.01 | 1.295 | 1.614 | 150.48 | 34.4 |
| 9.3 | -0.78 | -0.82 | -0.67 | -0.01 | -0.08 | 0.01 | 3.68 | 3.49 | 4.13 | 0.03 | 0.14 | -0.03 | 1.242 | 1.516 | 142.92 | 32.2 |
| 9.4 | -0.45 | -0.55 | -0.46 | -0.01 | -0.09 | 0.05 | 3.87 | 3.37 | 3.87 | 0.01 | 0.03 | -0.02 | 1.275 | 1.453 | 138.45 | 30.0 |
| 9.5 | -0.57 | -0.46 | -0.37 | -0.06 | 0.01 | 0.05 | 4.01 | 3.39 | 3.91 | -0.01 | -0.09 | 0.04 | 1.291 | 1.460 | 140.56 | 30.0 |
| 9.6 | -0.59 | -0.41 | -0.43 | -0.01 | 0.21 | 0.00 | 3.81 | 3.27 | 3.87 | -0.06 | -0.01 | 0.05 | 1.265 | 1.441 | 140.24 | 29.8 |
| 9.7 | -0.30 | -0.11 | -0.42 | 0.01 | 0.18 | -0.04 | 3.89 | 3.30 | 3.79 | -0.07 | 0.20 | 0.03 | 1.302 | 1.405 | 138.12 | 28.4 |
| 9.8 | -0.56 | -0.21 | -0.39 | 0.09 | 0.01 | -0.03 | 4.36 | 3.70 | 3.81 | -0.06 | 0.23 | 0.00 | 1.340 | 1.476 | 146.64 | 29.9 |
| 9.9 | -1.18 | -0.61 | -0.59 | 0.12 | -0.03 | -0.04 | 4.05 | 3.58 | 3.88 | 0.05 | 0.17 | 0.00 | 1.249 | 1.534 | 153.90 | 32.5 |
| 10.0 | -1.07 | -0.62 | -0.79 | 0.01 | -0.08 | -0.05 | 3.50 | 3.32 | 3.61 | 0.13 | 0.16 | -0.04 | 1.171 | 1.483 | 150.33 | 32.2 |
| 10.1 | -0.80 | -0.56 | -0.64 | -0.09 | -0.10 | -0.01 | 3.41 | 3.19 | 3.35 | 0.05 | 0.07 | -0.09 | 1.165 | 1.422 | 145.62 | 30.5 |
| 10.2 | -0.69 | -0.46 | -0.51 | -0.06 | -0.04 | 0.06 | 3.58 | 3.19 | 3.44 | -0.03 | 0.05 | -0.05 | 1.202 | 1.414 | 146.14 | 29.7 |
| 10.3 | -0.99 | -0.57 | -0.69 | 0.00 | -0.06 | 0.05 | 3.65 | 3.22 | 3.49 | -0.08 | 0.07 | 0.00 | 1.180 | 1.464 | 152.82 | 31.5 |
| 10.4 | -1.16 | -0.64 | -0.81 | 0.10 | -0.09 | 0.05 | 3.28 | 3.06 | 3.22 | -0.01 | 0.03 | 0.00 | 1.104 | 1.444 | 152.21 | 32.2 |
| 10.5 | -0.93 | -0.58 | -0.66 | 0.03 | -0.05 | 0.05 | 3.02 | 2.96 | 3.11 | 0.09 | -0.04 | 0.03 | 1.093 | 1.386 | 147.51 | 30.7 |
| 10.6 | -0.71 | -0.57 | -0.67 | -0.07 | 0.02 | 0.01 | 3.11 | 2.88 | 3.03 | 0.08 | 0.01 | 0.05 | 1.101 | 1.365 | 146.64 | 29.8 |
| 10.7 | -0.85 | -0.50 | -0.54 | -0.10 | -0.01 | -0.01 | 3.30 | 2.79 | 3.00 | -0.01 | 0.02 | 0.04 | 1.111 | 1.365 | 148.03 | 29.6 |
| 10.8 | -1.10 | -0.39 | -0.55 | -0.05 | 0.00 | -0.02 | 3.06 | 2.74 | 3.05 | -0.07 | 0.07 | 0.03 | 1.083 | 1.361 | 149.01 | 30.0 |
| 10.9 | -0.89 | -0.23 | -0.61 | 0.02 | -0.09 | -0.03 | 2.82 | 2.83 | 3.07 | -0.08 | 0.03 | 0.01 | 1.092 | 1.330 | 146.96 | 29.0 |
| 11.0 | -0.78 | -0.28 | -0.66 | 0.05 | -0.06 | -0.03 | 2.91 | 3.05 | 2.92 | -0.01 | -0.02 | 0.01 | 1.106 | 1.340 | 149.36 | 29.1 |
| 11.1 | -0.83 | -0.46 | -0.52 | -0.01 | -0.01 | -0.04 | 2.93 | 3.16 | 2.92 | 0.01 | -0.05 | 0.00 | 1.109 | 1.353 | 152.25 | 29.4 |
| 11.2 | -0.82 | -0.77 | -0.59 | -0.02 | 0.03 | -0.03 | 2.96 | 3.07 | 3.14 | -0.03 | -0.01 | -0.03 | 1.099 | 1.390 | 157.83 | 30.7 |
| 11.3 | -1.00 | -0.77 | -0.92 | 0.01 | 0.00 | -0.01 | 2.96 | 2.77 | 3.02 | -0.06 | 0.05 | -0.05 | 1.037 | 1.406 | 161.00 | 32.3 |
| 11.4 | -1.02 | -0.66 | -0.84 | 0.07 | -0.07 | 0.04 | 2.74 | 2.78 | 2.78 | -0.03 | 0.02 | -0.05 | 1.014 | 1.366 | 157.82 | 31.5 |
| 11.5 | -0.93 | -0.78 | -0.88 | 0.06 | -0.06 | 0.06 | 2.80 | 2.78 | 2.82 | 0.03 | -0.04 | 0.02 | 1.017 | 1.377 | 160.48 | 31.8 |
| 11.6 | -1.09 | -0.79 | -0.97 | 0.01 | -0.03 | -0.01 | 2.82 | 2.63 | 2.69 | 0.05 | -0.08 | 0.06 | 0.981 | 1.383 | 162.59 | 32.8 |
| 11.7 | -1.23 | -0.74 | -0.95 | -0.02 | 0.02 | -0.05 | 2.70 | 2.63 | 2.56 | 0.02 | -0.07 | 0.00 | 0.957 | 1.374 | 162.97 | 33.0 |
| 11.8 | -1.27 | -0.82 | -0.93 | -0.01 | 0.04 | -0.03 | 2.54 | 2.63 | 2.49 | 0.01 | -0.08 | -0.05 | 0.932 | 1.370 | 163.88 | 33.6 |
| 11.9 | -1.31 | -0.89 | -0.93 | -0.01 | 0.10 | 0.03 | 2.45 | 2.51 | 2.47 | 0.02 | -0.04 | -0.06 | 0.907 | 1.366 | 164.74 | 34.1 |
| 12.0 | -1.40 | -0.85 | -1.04 | -0.02 | 0.08 | 0.07 | 2.25 | 2.41 | 2.37 | -0.02 | 0.01 | 0.00 | 0.864 | 1.357 | 165.11 | 35.1 |
| 12.1 | -1.33 | -0.83 | -0.99 | 0.04 | 0.09 | 0.03 | 1.99 | 2.48 | 2.19 | 0.01 | 0.01 | 0.05 | 0.839 | 1.324 | 162.33 | 35.0 |
| 12.2 | -1.15 | -1.02 | -0.92 | -0.02 | 0.09 | -0.04 | 1.86 | 2.44 | 2.14 | 0.06 | 0.08 | 0.05 | 0.823 | 1.306 | 161.52 | 34.9 |
| 12.5 | -0.92 | -1.01 | -0.73 | 0.07 | -0.04 | 0.05 | 1.93 | 2.11 | 1.96 | -0.06 | -0.01 | 0.00 | 0.808 | 1.240 | 157.11 | 32.7 |
| 13.0 | -0.95 | -0.91 | -0.98 | -0.02 | -0.04 | 0.00 | 1.69 | 1.80 | 1.89 | 0.02 | 0.04 | 0.01 | 0.735 | 1.220 | 160.80 | 34.7 |
| 13.5 | -0.84 | -0.98 | -0.87 | 0.05 | 0.02 | -0.01 | 1.49 | 1.50 | 1.51 | -0.03 | 0.01 | -0.03 | 0.652 | 1.151 | 157.43 | 35.6 |
| 14.0 | -0.81 | -0.64 | -0.80 | 0.01 | 0.00 | 0.00 | 1.25 | 1.34 | 1.30 | 0.01 | 0.01 | 0.00 | 0.613 | 1.060 | 150.42 | 34.3 |
| 14.5 | -0.66 | -0.77 | -0.57 | 0.02 | 0.01 | -0.01 | 1.02 | 1.25 | 1.16 | -0.01 | -0.01 | 0.01 | 0.574 | 0.997 | 146.55 | 33.9 |
| 15.0 | -0.50 | -0.57 | -0.49 | -0.02 | 0.00 | -0.01 | 1.01 | 0.88 | 1.08 | -0.01 | 0.04 | -0.01 | 0.547 | 0.904 | 137.49 | 32.1 |
| 15.5 | -0.42 | -0.40 | -0.44 | 0.02 | 0.00 | 0.00 | 0.85 | 0.79 | 0.92 | 0.01 | 0.02 | 0.02 | 0.515 | 0.827 | 129.96 | 30.9 |
| 16.0 | -0.38 | -0.34 | -0.37 | 0.00 | 0.00 | -0.01 | 0.80 | 0.81 | 0.90 | -0.01 | 0.02 | -0.01 | 0.522 | 0.799 | 129.51 | 29.4 |
| 16.5 | -0.30 | -0.29 | -0.33 | 0.02 | 0.01 | -0.02 | 0.70 | 0.70 | 0.79 | 0.00 | 0.01 | 0.02 | 0.492 | 0.742 | 124.16 | 29.1 |
| 17.0 | -0.19 | -0.14 | -0.24 | -0.01 | -0.01 | 0.00 | 0.63 | 0.64 | 0.65 | 0.00 | 0.00 | -0.01 | 0.488 | 0.657 | 113.15 | 26.2 |
| 17.5 | -0.12 | -0.11 | -0.16 | 0.00 | -0.01 | 0.00 | 0.63 | 0.61 | 0.63 | -0.01 | 0.01 | 0.00 | 0.503 | 0.618 | 109.58 | 23.8 |
| 18.0 | -0.07 | -0.06 | -0.11 | -0.02 | -0.01 | -0.01 | 0.57 | 0.61 | 0.59 | 0.00 | -0.01 | 0.01 | 0.509 | 0.582 | 106.18 | 22.2 |
| 18.5 | -0.03 | -0.03 | -0.06 | 0.01 | 0.00 | 0.00 | 0.51 | 0.55 | 0.55 | 0.00 | -0.01 | 0.00 | 0.498 | 0.539 | 101.02 | 21.4 |
| 19.0 | 0.02 | 0.02 | -0.04 | -0.01 | 0.00 | 0.00 | 0.52 | 0.49 | 0.50 | -0.01 | 0.01 | 0.00 | 0.502 | 0.502 | 96.68 | 19.9 |
| 19.5 | 0.05 | 0.07 | 0.06 | 0.01 | 0.00 | 0.01 | 0.45 | 0.46 | 0.43 | 0.00 | 0.01 | 0.00 | 0.506 | 0.443 | 87.46 | 17.9 |
| 20.0 | 0.10 | 0.11 | 0.12 | 0.01 | 0.00 | 0.00 | 0.45 | 0.48 | 0.41 | 0.01 | 0.01 | 0.00 | 0.533 | 0.419 | 85.02 | 15.6 |
| 20.5 | 0.11 | 0.12 | 0.14 | 0.00 | -0.01 | 0.00 | 0.42 | 0.44 | 0.43 | 0.00 | -0.01 | -0.01 | 0.532 | 0.404 | 83.99 | 15.2 |
| 21.0 | 0.11 | 0.11 | 0.13 | 0.01 | 0.00 | 0.00 | 0.40 | 0.43 | 0.40 | 0.00 | -0.01 | 0.01 | 0.521 | 0.394 | 83.78 | 15.6 |
| 21.5 | 0.15 | 0.13 | 0.15 | 0.00 | 0.01 | 0.00 | 0.33 | 0.35 | 0.35 | 0.00 | 0.00 | 0.00 | 0.507 | 0.337 | 73.54 | 15.0 |
| 22.0 | 0.18 | 0.17 | 0.17 | 0.00 | 0.01 | 0.00 | 0.32 | 0.34 | 0.31 | 0.01 | 0.00 | -0.01 | 0.520 | 0.310 | 69.14 | 13.6 |
| 22.5 | 0.19 | 0.18 | 0.20 | 0.00 | 0.00 | 0.01 | 0.28 | 0.30 | 0.27 | 0.00 | 0.01 | 0.00 | 0.517 | 0.276 | 62.96 | 13.0 |

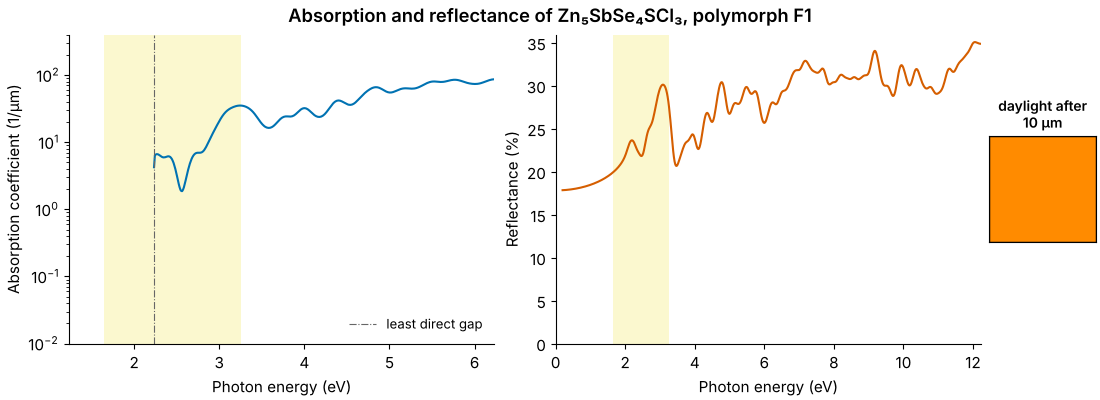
Ordering F1-54 (P1). The absorption coefficient of the mean permittivity (left), and the reflectance face on as a mean over polarisations, smoothed by 0.05 eV (middle), moved up by 0.38 eV to HSE06's gap. Yellow marks the visible range. The square is the colour of daylight after 10 µm of the crystal, with no loss to reflection.

Daylight that has passed 10 µm of the crystal has the CIELAB coordinates L* 75, a* 52, b* 128, which is orange. With no shift it has L* 4, a* 29, b* 6, which is dark purple-red. Daylight and the eye are the CIE's standards, D65 and the observer of 1931.

These are the most prominent peaks of the mean ε₂ between bands below 12 eV, after smoothing by 0.1 eV. The shares are those of the transitions within 0.25 eV of each, by the shells on which they start and end.

| Energy (eV) | ε₂ | Largest shares |
| --- | --- | --- |
| 2.36 | 1.18 | Se p → Sb p 33% and Se p → Se p 16% |
| 3.18 | 5.58 | Se p → Sb p 30% and Se p → Se p 21% |
| 4.80 | 6.72 | Se p → Sb p 15%, Se p → Zn s 15% and Se p → Se p 13% |
| 5.50 | 6.95 | Se p → Zn s 14%, Se p → Se p 11% and Se p → Sb p 11% |
| 6.86 | 7.04 | Se p → Zn s 12% |

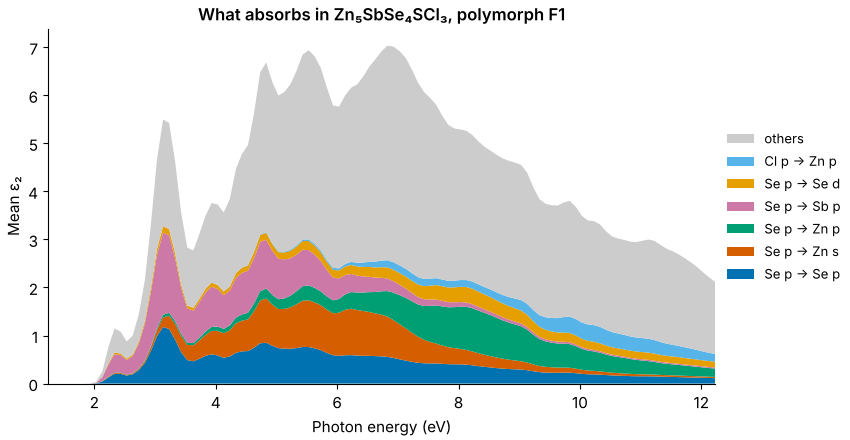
Ordering F1-54 (P1). The mean ε₂, moved up by 0.38 eV to HSE06's gap, smoothed by 0.1 eV and split by the shells on which its transitions start and end. The shares are those at the coarser mesh's points, by the states' weights in the atoms' spheres.

#### Energy loss and films

A fast electron loses energy in proportion to −Im(1/ε), which peaks at a plasmon, where ε₁ passes through zero. A peak at which ε₁ stays far from zero comes from transitions between bands, and the main plasmon can lie above the range shown. Local fields, which are left out, move such peaks, and transitions above 30 eV count here only by their static part. The curve is highest near the end of its range, and isn't reliable there, since local fields can damp such a rise strongly and the calculated bands are running out.

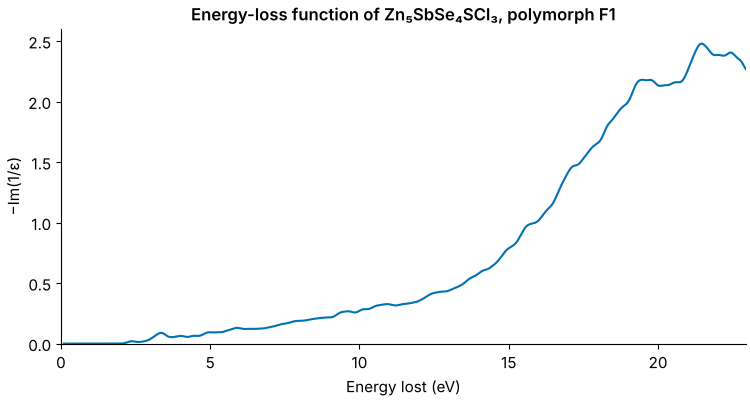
Ordering F1-54 (P1). The loss function of the mean permittivity, as fast electrons would see it at small angles, moved up by 0.38 eV to HSE06's gap, smoothed by 0.1 eV.

A free-standing film of thickness d passes the share |(1 − r²) e^(iδ) / (1 − r² e^(2iδ))|² of the light, with r = (√ε − 1)/(√ε + 1) and δ = 2π √ε d/λ. The table gives it in %, for the mean permittivity.

| Wavelength (nm) | 50 nm | 200 nm | 1000 nm |
| --- | --- | --- | --- |
| 193 | 0.8 | 0.0 | 0.0 |
| 248 | 4.2 | 0.0 | 0.0 |
| 355 | 26.0 | 1.4 | 0.0 |
| 405 | 14.8 | 0.2 | 0.0 |
| 486 | 39.0 | 35.3 | 8.5 |
| 589 | 38.7 | 95.9 | 54.1 |
| 656 | 44.6 | 47.7 | 66.6 |
| 1064 | 65.7 | 97.3 | 63.7 |
| 1550 | 79.7 | 53.0 | 70.4 |
| 2500 | 90.9 | 51.1 | 99.5 |

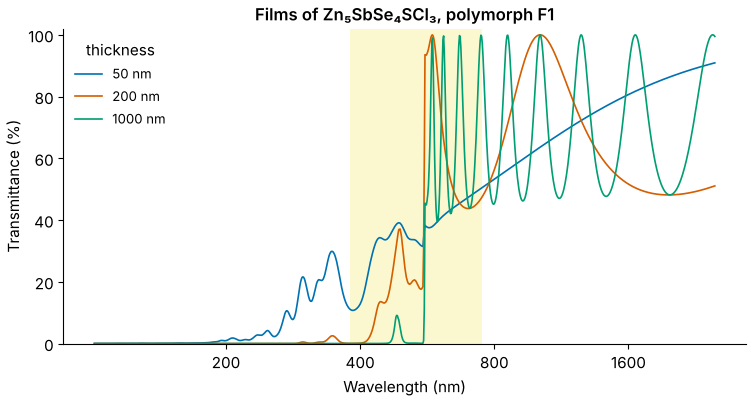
Ordering F1-54 (P1). The transmittance of free-standing films of fine grains, with their interference fringes, moved up by 0.38 eV to HSE06's gap. Yellow marks the visible range.

#### Refractive index

Under the gap the principal indices are the roots of the tensor's eigenvalues, and the birefringence is the greatest less the least. The lattice's part, which lowers the index in the infrared, is left out.

| Wavelength (nm) | Least | Middle | Greatest | Mean | Birefringence |
| --- | --- | --- | --- | --- | --- |
| 589 | 2.631 | 2.863 | 3.092 | 2.862 | 0.461 |
| 656 | 2.553 | 2.735 | 2.784 | 2.691 | 0.231 |
| 1064 | 2.443 | 2.558 | 2.576 | 2.526 | 0.133 |
| 1550 | 2.415 | 2.517 | 2.537 | 2.490 | 0.122 |
| 2500 | 2.401 | 2.496 | 2.518 | 2.472 | 0.116 |
| 5000 | 2.395 | 2.487 | 2.509 | 2.464 | 0.114 |

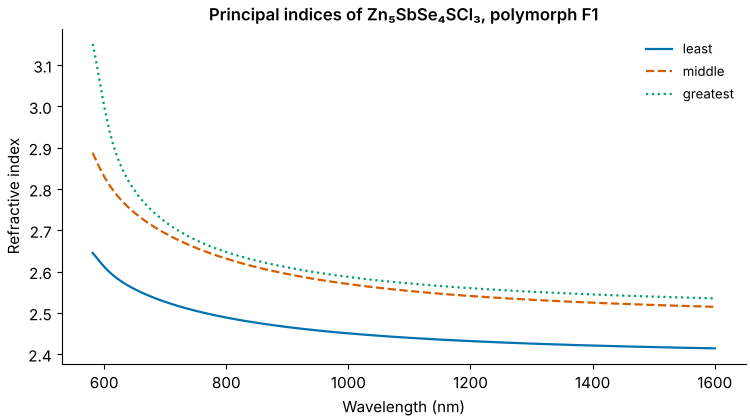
Ordering F1-54 (P1). The three principal refractive indices where the crystal doesn't absorb by direct transitions, moved up by 0.38 eV to HSE06's gap. The lattice's part is left out.

Up to 1.68 eV the mean permittivity fits Sellmeier's form n² = 3.9736 + 2.0863 λ²/(λ² − 0.15195), with λ in µm, and misses by 9.6e-04 as a root mean square. From it come the group index, n − λ dn/dλ, and the dispersion of the group velocity, λ³/(2πc²) d²n/dλ². The lattice's part, which turns the dispersion negative in the infrared, is left out.

| Wavelength (nm) | Index | Group index | Dispersion (fs²/mm) |
| --- | --- | --- | --- |
| 1064 | 2.527 | 2.674 | 992 |
| 1550 | 2.490 | 2.551 | 538 |
| 2500 | 2.472 | 2.494 | 295 |

#### Excitons

The gap is indirect, so this is the exciton between the two band edges, and not the one that light makes directly. The band structure's run gave the edges' curvatures along x, y and z, as inverse masses in units of the free electron's: 2.089, 0.472, 0.000 for holes and 2.730, 3.759, -0.640 for electrons. Their means are 0.854 and 1.950, so the reduced mass is μ = 1/(0.854 + 1.950) = 0.357. With the electronic permittivity ε = 6.06, the hydrogen model binds an exciton by 13.606 eV × μ/ε² = 132 meV, at a radius of 0.529 Å × ε/μ = 9.0 Å. The model leaves out the masses' anisotropy, and the lattice's own screening, which would lower the binding. kT at 300 K is 25.9 meV.

#### As a solar absorber

A film of thickness d with a mirror behind it absorbs the share 1 − exp(−2αd) of each energy in the standard spectrum AM1.5G (ASTM G173, 1000 W/m²), which gives its short-circuit current J. Its dark current is taken as the emission of a perfect absorber with its gap of 1.9527 eV, without spin–orbit coupling, at 300 K: J₀ = 2πq (kT)³ (x² + 2x + 2) exp(−x)/(h³c²) = 2.52e-27 mA/cm², with q the electron's charge and x the gap over kT. So a weak edge lowers the current, and isn't allowed to raise the open-circuit voltage, V = kT ln(J/J₀ + 1)/q. The efficiency is the greatest power on the diode's curve, J × V × the fill factor, over the sunlight's. All the sunlight above the gap would give 15.7 mA/cm² and 23.8%, which is Shockley and Queisser's limit. Defects, reflection and transport are left out.

| Thickness (nm) | J (mA/cm²) | Share of the light above the gap (%) | V (V) | Fill factor | Efficiency (%) |
| --- | --- | --- | --- | --- | --- |
| 50 | 5.31 | 34 | 1.626 | 0.919 | 7.9 |
| 100 | 7.27 | 46 | 1.635 | 0.920 | 10.9 |
| 200 | 8.90 | 57 | 1.640 | 0.920 | 13.4 |
| 500 | 9.86 | 63 | 1.643 | 0.920 | 14.9 |
| 1000 | 10.02 | 64 | 1.643 | 0.920 | 15.1 |
| 2000 | 10.03 | 64 | 1.643 | 0.920 | 15.2 |
| 5000 | 10.03 | 64 | 1.643 | 0.920 | 15.2 |

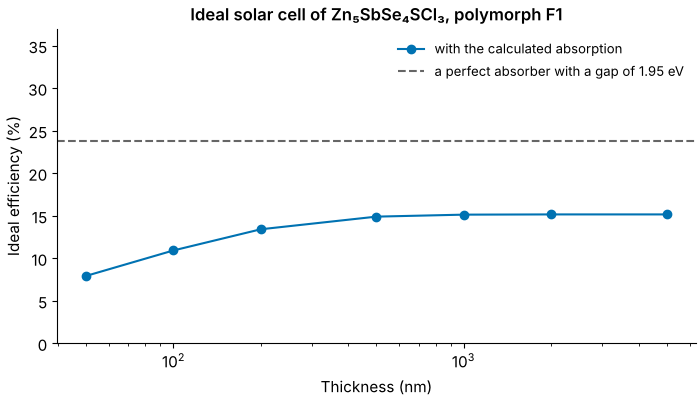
Ordering F1-54 (P1). An ideal solar cell's efficiency against the film's thickness, with two passes of the light and a perfect absorber's dark current.

#### Error bars

Each value was found again from the coarser mesh's spectrum, and with the gap raised by its own error bar. Its error bar is the root of the sum of the two changes' squares. That covers the sampling of the Brillouin zone alone, and not along a₃, where both meshes have the same count. The last column has each value with r²SCAN+rVV10's own gap, and so shows how much it hangs on the functional. Neither covers excitons, local fields or the lattice's motion.

|  | Finer mesh | Coarser mesh | Gap raised by its error bar | ± | With no shift |
| --- | --- | --- | --- | --- | --- |
| Mean electronic permittivity after the shift | 6.059 | 5.992 | 6.055 | 0.067 | 6.449 |
| Least principal permittivity | 5.725 | 5.716 | 5.723 | 0.010 | 6.059 |
| Greatest principal permittivity | 6.280 | 6.173 | 6.276 | 0.107 | 6.700 |
| Mean index at 1064 nm | 2.5259 | 2.5112 | 2.5250 | 0.0147 | 2.6324 |
| Birefringence at 1064 nm without local fields | 0.1333 | 0.1107 | 0.1331 | 0.0226 | 0.1630 |
| Energy at which absorption first reaches 1 per µm (eV) | 2.233 | 2.485 | 2.237 | 0.251 | 1.851 |
| Absorption 0.5 eV above the least direct gap (1/µm) | 6.92 | 7.14 | 6.93 | 0.22 | 5.91 |
| Absorption 1 eV above the least direct gap (1/µm) | 35.13 | 26.83 | 35.17 | 8.30 | 30.73 |
| Ideal solar efficiency of a 500 nm film (%) | 14.90 | 10.35 | 14.89 | 4.55 | 20.68 |
| Ideal solar efficiency of a 2 µm film (%) | 15.16 | 12.14 | 15.14 | 3.02 | 21.17 |
| Solar limit of a perfect absorber with the same gap (%) | 23.85 | 23.85 | 23.77 | 0.08 | 31.07 |
| Reflectance at 589 nm (%) | 23.19 | 19.70 | 23.13 | 3.49 | 21.80 |

The error bar of HSE06's gaps is the 0.0035 eV between its two meshes, and covers the mesh alone.

### Ordering F1-1 (Pm)

#### Set-up

The cell has 14 atoms, and these vectors in Å, which fix the axes x, y and z and all fractional coordinates: a₁ = (0.0000, -3.9067, 0.0000); a₂ = (-3.9274, 0.0000, 0.0049); a₃ = (1.7506, 0.0000, -21.3923). The ground state is that of r²SCAN+rVV10 in VASP, at 600 eV on a 6×6×1 mesh, with 126 valence electrons.

```
       N       E                     dE             d eps       ncg     rms          rms(c)
DAV:   1    -0.162187144701E+03   -0.16219E+03   -0.36427E+00  4632   0.302E+01    0.244E+00
DAV:   2    -0.162086592101E+03    0.10055E+00   -0.71954E-01  3848   0.275E+01    0.111E+00
DAV:   3    -0.162100215819E+03   -0.13624E-01   -0.15508E-01  4200   0.929E+00    0.591E-01
DAV:   4    -0.162099557080E+03    0.65874E-03   -0.38544E-02  4048   0.862E+00    0.249E-01
DAV:   5    -0.162100772935E+03   -0.12159E-02   -0.15979E-02  4704   0.179E+00    0.111E-01
DAV:   6    -0.162100482369E+03    0.29057E-03   -0.17450E-03  4088   0.166E+00    0.415E-02
DAV:   7    -0.162100564316E+03   -0.81947E-04   -0.10034E-03  4432   0.496E-01    0.192E-02
DAV:   8    -0.162100558379E+03    0.59363E-05   -0.10931E-04  4176   0.196E-01    0.128E-02
DAV:   9    -0.162100564659E+03   -0.62799E-05   -0.17056E-05  2412   0.942E-02    0.746E-03
DAV:  10    -0.162100567846E+03   -0.31870E-05   -0.38178E-06  1800   0.894E-02
   1 F= -.16210057E+03 E0= -.16210057E+03  d E =-.340205E-17
```

Its density was then held while many empty bands were found on other meshes. ε₂ is the sum of the squared dipoles of all the vertical transitions at each energy, integrated by tetrahedra, and ε₁ follows from it by the Kramers–Kronig relation. This treats electrons and holes as independent, so it has no excitons, no local fields and no transitions that need a phonon. These are the optical run's main settings.

```
ENCUT = 600
NBANDS = 168
ISMEAR = -5
SIGMA = 0.03
METAGGA = R2SCAN
LUSE_VDW = True
BPARAM = 11.95
CPARAM = 0.0093
ICHARG = 11
LOPTICS = True
OMEGAMAX = 120
NEDOS = 12001
CSHIFT = 1e-06
```

#### Convergence

On the 9×9×1 mesh VASP's real part begins with the static tensor:

```
  frequency dependent      REAL DIELECTRIC FUNCTION (independent particle, no local field effects) density-density
     E(ev)        X           Y           Z          XY          YZ          ZX
    0.000000    6.745419    6.825877    6.115773    0.000000    0.000000    0.071816
```

On the 12×12×2 mesh VASP's real part begins with the static tensor:

```
  frequency dependent      REAL DIELECTRIC FUNCTION (independent particle, no local field effects) density-density
     E(ev)        X           Y           Z          XY          YZ          ZX
    0.000000    6.727299    6.828924    6.102548    0.000000    0.000000    0.078328
```

| Mesh | Distinct points | Bands | Complete to (eV) | Least direct gap (eV) | ε₁(0) along x | Along y | Along z | Mean |
| --- | --- | --- | --- | --- | --- | --- | --- | --- |
| 9×9×1 | 25 | 168 | 23.81 | 1.528 | 6.745 | 6.826 | 6.116 | 6.562 |
| 12×12×2 | 98 | 176 | 24.28 | 1.528 | 6.727 | 6.829 | 6.103 | 6.553 |

A run is complete up to its top band's lowest level, measured from the valence top. VASP rounds the number of bands up to suit its processors, so two meshes can have unlike numbers. The finer mesh is the one used from here on. As a check, the static limit was also summed directly from the dipoles at the mesh's points, as ε = 1 + (8π e²/V) Σ w r²/ΔE, where r² is the squared dipole as a mean over x, y and z, with e² = 14.400 eV Å, V = 328.20 Å³ and w each point's weight with its spins. That gives 6.590, against 6.553 from VASP. Up to 21 eV, where both runs are complete, this sum is 6.549 on the coarser mesh and 6.538 on the finer. The table shows how this sum and the oscillator strengths build up with the transitions' energy.

| Up to (eV) | ε₁(0) so far | Electrons' worth of strength |
| --- | --- | --- |
| 2 | 1.172 | 0.13 |
| 3 | 1.930 | 1.38 |
| 4 | 2.631 | 3.46 |
| 5 | 3.438 | 7.38 |
| 6 | 4.178 | 12.65 |
| 7 | 4.834 | 19.23 |
| 8 | 5.308 | 25.52 |
| 9 | 5.636 | 31.13 |
| 10 | 5.886 | 36.48 |
| 12 | 6.206 | 45.55 |
| 14 | 6.365 | 51.85 |
| 16 | 6.445 | 56.08 |
| 18 | 6.493 | 59.36 |
| 20 | 6.525 | 62.08 |
| 22 | 6.548 | 64.42 |
| 24 | 6.562 | 66.16 |
| 26 | 6.571 | 67.51 |
| 28 | 6.576 | 68.51 |
| 30 | 6.580 | 69.17 |
| all | 6.590 | 73.12 |

A complete set of bands would give about the cell's 126 electrons, so 53 are missing, all in transitions above 24.28 eV. One electron's strength at the energy ΔE adds (4π e² ħ²/mV)/ΔE² = 4.20 eV²/ΔE² to the static permittivity. So the permittivity here is too low, by at most 53 × 4.20/24.28² = 0.38, and by less as far as those transitions lie higher.

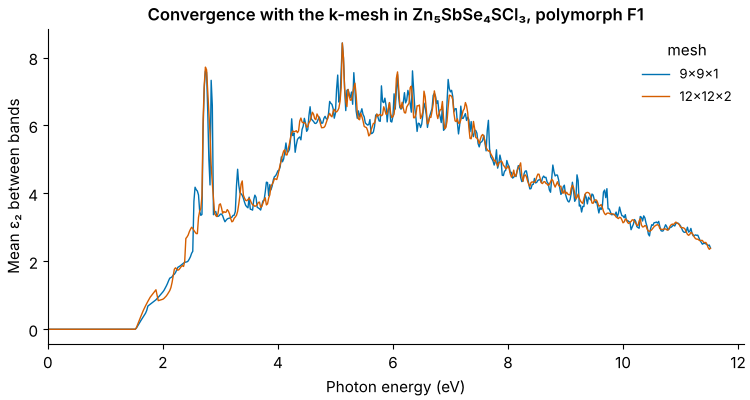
Ordering F1-1 (Pm). The mean ε₂ of transitions between bands on each k-mesh, as calculated, with no shift and no further smoothing.

#### The gap

The band edges were sought on the finer mesh and in a further run at the held density, at Γ and at the band edges' own points. These are VASP's levels in eV round the gap, where the edges and the least direct gap lie.

```
 k-point     1 :       0.0000    0.3333    0.0000
  band No.  band energies     occupation
     62       2.2149      2.00000
     63       2.8528      2.00000
     64       4.3813      0.00000
     65       5.7467      0.00000
```

So r²SCAN+rVV10 has the valence top at (0, 0.333, 0) and the conduction bottom at (0, 0.333, 0), and its gap is 4.3813 − 2.8528 = 1.529 eV. The least direct gap is 1.528 eV, at (0, 0.333, 0).

A semilocal functional tends to make gaps too narrow, so the levels were calculated again in the hybrid HSE06. A gap needs fewer k-points than a spectrum does. It was run at 500 eV on a 4×4×1 mesh, with the band edges' own points added at no weight where the mesh lacks them. r²SCAN was run first with the same settings and no rVV10, to give the starting orbitals and a gap to compare with.

```
 k-point    10 :       0.0000    0.3333    0.0000
  band No.  band energies     occupation
     62       2.2289      2.00000
     63       2.8734      2.00000
     64       4.4219      0.00000
     65       5.7709      0.00000
```

Its gap is 4.4219 − 2.8734 = 1.548 eV, and its least direct gap among these few points 1.548 eV. The hybrid then took these settings and cycles.

```
ENCUT = 500
NBANDS = 80
GGA = PE
LHFCALC = True
HFSCREEN = 0.20787
PRECFOCK = Fast
```

```
       N       E                     dE             d eps       ncg     rms          rms(c)
DAV:   1    -0.539729134967E+02   -0.53973E+02   -0.16273E+00  2920   0.402E+01    0.139E+00
DAV:   2    -0.540429754738E+02   -0.70062E-01   -0.72303E-01  3096   0.657E+00    0.124E+00
DAV:   3    -0.540397165042E+02    0.32590E-02   -0.31613E-02  2776   0.295E+00    0.102E+00
DAV:   4    -0.540388481396E+02    0.86836E-03   -0.10733E-02  2768   0.150E+00    0.748E-01
DAV:   5    -0.540386980075E+02    0.15013E-03   -0.16075E-03  1744   0.490E-01    0.581E-01
DAV:   6    -0.540386562406E+02    0.41767E-04   -0.92918E-04  1616   0.266E-01    0.444E-01
DAV:   7    -0.540386365199E+02    0.19721E-04   -0.20581E-04  1136   0.238E-01
   1 F= -.54038637E+02 E0= -.54038637E+02  d E =-.251829E-12
```

These are its levels at every point that was run.

```
 k-point     1 :       0.0000    0.0000    0.0000
  band No.  band energies     occupation
     62       2.0462      2.00000
     63       2.0913      2.00000
     64       4.6599      0.00000
     65       5.2382      0.00000
 k-point     2 :       0.2500    0.0000    0.0000
  band No.  band energies     occupation
     62       1.7867      2.00000
     63       2.0234      2.00000
     64       5.3208      0.00000
     65       6.2271      0.00000
 k-point     3 :       0.5000    0.0000    0.0000
  band No.  band energies     occupation
     62       1.7710      2.00000
     63       1.7974      2.00000
     64       5.2639      0.00000
     65       5.7584      0.00000
 k-point     4 :       0.0000    0.2500    0.0000
  band No.  band energies     occupation
     62       1.9821      2.00000
     63       2.5510      2.00000
     64       4.6382      0.00000
     65       6.1974      0.00000
 k-point     5 :       0.2500    0.2500    0.0000
  band No.  band energies     occupation
     62       1.4675      2.00000
     63       2.2724      2.00000
     64       5.5761      0.00000
     65       6.3814      0.00000
 k-point     6 :       0.5000    0.2500    0.0000
  band No.  band energies     occupation
     62       1.1687      2.00000
     63       1.4688      2.00000
     64       5.5135      0.00000
     65       5.9285      0.00000
 k-point     7 :       0.0000    0.5000    0.0000
  band No.  band energies     occupation
     62       1.6200      2.00000
     63       2.6138      2.00000
     64       4.7208      0.00000
     65       5.5550      0.00000
 k-point     8 :       0.2500    0.5000    0.0000
  band No.  band energies     occupation
     62       1.2849      2.00000
     63       1.5918      2.00000
     64       4.8415      0.00000
     65       6.6184      0.00000
 k-point     9 :       0.5000    0.5000    0.0000
  band No.  band energies     occupation
     62       0.5392      2.00000
     63       1.1621      2.00000
     64       5.3835      0.00000
     65       5.4888      0.00000
 k-point    10 :       0.0000    0.3333    0.0000
  band No.  band energies     occupation
     62       1.8747      2.00000
     63       2.6895      1.99799
     64       4.5556      0.00000
     65       6.0634      0.00000
```

The valence top lies at (0, 0.333, 0) and the conduction bottom at (0, 0.333, 0), so the gap is 4.5556 − 2.6895 = 1.866 eV. Among these points the least direct gap is 1.866 eV, at (0, 0.333, 0). At the same settings the hybrid thus changes the gap by +0.318 eV. Those settings, with no rVV10, a lower cutoff and fewer points, take the gap from r²SCAN+rVV10's 1.529 to 1.548 eV, which no error bar here covers. Against the gap of the spectrum's own bands, HSE06's lies 1.8661 − 1.5285 = 0.3376 eV higher. Moving all their empty levels up by that puts their least direct gap at 1.528 + 0.338 = 1.87 eV.

For an error bar both were run again on a 3×3×1 mesh. First r²SCAN, then HSE06:

```
 k-point     3 :       0.0000    0.3333    0.0000
  band No.  band energies     occupation
     62       2.2436      2.00000
     63       2.8744      2.00000
     64       4.4202      0.00000
     65       5.7625      0.00000
```

```
 k-point     3 :       0.0000    0.3333    0.0000
  band No.  band energies     occupation
     62       1.8681      2.00000
     63       2.6870      2.00000
     64       4.5678      0.00000
     65       6.0651      0.00000
```

Here the gaps are 4.4202 − 2.8744 = 1.546 eV and 4.5678 − 2.6870 = 1.881 eV, so the hybrid's change is +0.335 eV. HSE06's gaps on the two meshes differ by |1.8661 − 1.8808| = 0.0147 eV.

Heavy atoms' orbitals make up part of the band edges, so r²SCAN was also run with spinors and spin–orbit coupling, self-consistently on a 3×3×1 mesh with the band edges' own points added. These are the edges without the coupling, and then with it, where each level holds one electron.

```
 k-point     3 :       0.0000    0.3333    0.0000
  band No.  band energies     occupation
     62       2.2436      2.00000
     63       2.8745      2.00000
     64       4.4202      0.00000
     65       5.7625      0.00000
```

```
 k-point     3 :       0.0000    0.3333    0.0000
  band No.  band energies     occupation
    123       2.2502      1.00000
    124       2.2654      1.00000
    125       2.8585      1.00000
    126       2.9222      1.00000
    127       4.3178      0.00000
    128       4.4804      0.00000
    129       5.6970      0.00000
    130       5.7851      0.00000
```

The gap goes from 4.4202 − 2.8745 = 1.546 eV to 4.3178 − 2.9222 = 1.396 eV, a change of -0.150 eV. Added to HSE06's gap, that gives 1.72 eV. The spectrum below leaves the coupling out.

#### Which transitions are allowed

A transition's oscillator strength along an axis is f = ΔE |r|² / (ħ²/2m), with r the dipole between its two states, read from VASP's file WAVEDER. It is added up over degenerate levels, for one spin. ħ²/2m is 3.810 eV Å². Here and below, physical constants are CODATA's. V1 is the highest filled band and C1 the lowest empty one. Here a transition counts as allowed if f reaches 0.05 along some axis, as forbidden if it stays under 0.001, and as weak in between. These are the lowest at the points of the further run, among those from at most the 11 highest filled bands to at most the 7 lowest empty ones, with r²SCAN+rVV10's own energies.

At (0, 0.333, 0):

| ΔE (eV) | From | To | r² along x, y, z (Å²) | f along x | f along y | f along z | Kind |
| --- | --- | --- | --- | --- | --- | --- | --- |
| 1.529 | V1 (Se p 70% and Sb s 17%) | C1 (Sb p 47%, Se p 21% and Se s 11%) | 3.9221, 0.0000, 0.4321 | 1.5735 | 0.0000 | 0.1734 | allowed |
| 2.166 | V2 (Se p 76% and Zn d 13%) | C1 (Sb p 47%, Se p 21% and Se s 11%) | 0.0000, 0.8148, 0.0000 | 0.0000 | 0.4633 | 0.0000 | allowed |
| 2.447 | V3 (Se p 78%) | C1 (Sb p 47%, Se p 21% and Se s 11%) | 0.2200, 0.0000, 0.6280 | 0.1413 | 0.0000 | 0.4033 | allowed |
| 2.558 | V4 (Se p 73%, Zn d 12% and Zn p 11%) | C1 (Sb p 47%, Se p 21% and Se s 11%) | 0.0000, 0.2478, 0.0000 | 0.0000 | 0.1664 | 0.0000 | allowed |
| 2.894 | V1 (Se p 70% and Sb s 17%) | C2 (Sb p 66% and Se p 26%) | 0.0000, 2.3153, 0.0000 | 0.0000 | 1.7586 | 0.0000 | allowed |
| 2.971 | V5 (Se p 69%, Zn p 14% and Zn d 12%) | C1 (Sb p 47%, Se p 21% and Se s 11%) | 0.0000, 0.0380, 0.0000 | 0.0000 | 0.0297 | 0.0000 | weak |
| 3.046 | V6 (Se p 59%, Zn d 15% and Zn p 11%) | C1 (Sb p 47%, Se p 21% and Se s 11%) | 0.0043, 0.0000, 0.3610 | 0.0034 | 0.0000 | 0.2886 | allowed |
| 3.090 | V1 (Se p 70% and Sb s 17%) | C3 (Zn s 48% and Sb p 10%) | 0.2533, 0.0000, 0.4090 | 0.2055 | 0.0000 | 0.3318 | allowed |
| 3.342 | V1 (Se p 70% and Sb s 17%) | C4 (Zn s 52% and Cl p 10%) | 0.0123, 0.0000, 0.0107 | 0.0108 | 0.0000 | 0.0094 | weak |
| 3.384 | V7 (Se p 35%, S p 18%, Zn d 16% and Cl p 11%) | C1 (Sb p 47%, Se p 21% and Se s 11%) | 0.0418, 0.0000, 0.0946 | 0.0371 | 0.0000 | 0.0840 | allowed |
| 3.442 | V8 (S p 30%, Cl p 26%, Zn d 19%, Se p 13% and Zn p 12%) | C1 (Sb p 47%, Se p 21% and Se s 11%) | 0.0000, 0.0096, 0.0000 | 0.0000 | 0.0086 | 0.0000 | weak |
| 3.505 | V1 (Se p 70% and Sb s 17%) | C5 (Zn s 40%, Se s 15%, Se p 14% and Sb p 11%) | 0.0649, 0.0000, 0.5552 | 0.0597 | 0.0000 | 0.5108 | allowed |

At Γ:

| ΔE (eV) | From | To | r² along x, y, z (Å²) | f along x | f along y | f along z | Kind |
| --- | --- | --- | --- | --- | --- | --- | --- |
| 2.017 | V1 (Se p 75% and Zn d 16%) | C1 (Sb p 42%, Se p 20% and Se s 16%) | 0.0000, 1.4632, 0.0000 | 0.0000 | 0.7748 | 0.0000 | allowed |
| 2.076 | V2 (Se p 76% and Zn d 14%) | C1 (Sb p 42%, Se p 20% and Se s 16%) | 4.2410, 0.0000, 0.1664 | 2.3104 | 0.0000 | 0.0906 | allowed |
| 2.300 | V3 (Se p 69% and Zn d 13%) | C1 (Sb p 42%, Se p 20% and Se s 16%) | 0.0547, 0.0000, 1.1589 | 0.0330 | 0.0000 | 0.6995 | allowed |
| 2.520 | V1 (Se p 75% and Zn d 16%) | C2 (Zn s 45%, Se s 13% and Sb p 10%) | 0.0000, 2.8173, 0.0000 | 0.0000 | 1.8637 | 0.0000 | allowed |
| 2.579 | V2 (Se p 76% and Zn d 14%) | C2 (Zn s 45%, Se s 13% and Sb p 10%) | 0.9297, 0.0000, 0.2179 | 0.6292 | 0.0000 | 0.1474 | allowed |
| 2.711 | V4 (Se p 63%, Zn d 15% and Zn p 10%) | C1 (Sb p 42%, Se p 20% and Se s 16%) | 0.0000, 0.0365, 0.0000 | 0.0000 | 0.0260 | 0.0000 | weak |
| 2.752 | V5 (Se p 68%) | C1 (Sb p 42%, Se p 20% and Se s 16%) | 0.3367, 0.0000, 0.0601 | 0.2432 | 0.0000 | 0.0434 | allowed |
| 2.803 | V3 (Se p 69% and Zn d 13%) | C2 (Zn s 45%, Se s 13% and Sb p 10%) | 0.4713, 0.0000, 1.9437 | 0.3467 | 0.0000 | 1.4298 | allowed |
| 2.960 | V6 (Se p 51% and Zn d 11%) | C1 (Sb p 42%, Se p 20% and Se s 16%) | 0.1031, 0.0000, 0.2359 | 0.0801 | 0.0000 | 0.1833 | allowed |
| 3.083 | V1 (Se p 75% and Zn d 16%) | C3 (Zn s 49% and Cl p 14%) | 0.0000, 0.4923, 0.0000 | 0.0000 | 0.3984 | 0.0000 | allowed |
| 3.141 | V2 (Se p 76% and Zn d 14%) | C3 (Zn s 49% and Cl p 14%) | 0.6260, 0.0000, 0.0023 | 0.5161 | 0.0000 | 0.0019 | allowed |
| 3.214 | V4 (Se p 63%, Zn d 15% and Zn p 10%) | C2 (Zn s 45%, Se s 13% and Sb p 10%) | 0.0000, 0.2059, 0.0000 | 0.0000 | 0.1737 | 0.0000 | allowed |

The lowest transition, at (0, 0.333, 0), goes from Se p 70% and Sb s 17% to Sb p 47%, Se p 21% and Se s 11%. It is allowed, with f = 1.573 along x.

#### The spectrum

These are rows of VASP's imaginary part, every 0.1 eV and then every 0.5, on the 12×12×2 mesh, from just under the gap, before any shift.

```
  frequency dependent IMAGINARY DIELECTRIC FUNCTION (independent particle, no local field effects) density-density
     E(ev)      X         Y         Z        XY        YZ        ZX
    1.300000    0.000000    0.000000    0.000000    0.000000    0.000000    0.000000
    1.400000    0.000000    0.000000    0.000000    0.000000    0.000000    0.000000
    1.500000    0.000000    0.000000    0.000000    0.000000    0.000000    0.000000
    1.600000    0.712736    0.105161    0.099149    0.000000    0.000000    0.123500
    1.700000    1.561644    0.289323    0.230996    0.000000    0.000000    0.294527
    1.800000    2.011155    0.613869    0.336178    0.000000    0.000000    0.435176
    1.900000    1.800922    0.840893    0.343462    0.000000    0.000000    0.430002
    2.000000    1.395042    0.942728    0.312326    0.000000    0.000000    0.371702
    2.100000    1.565751    1.327481    0.357282    0.000000    0.000000    0.435963
    2.200000    2.172696    2.487598    0.693366    0.000000    0.000000    0.757207
    2.300000    2.160890    2.488443    0.750172    0.000000    0.000000    0.736719
    2.400000    2.193279    4.956425    0.860886    0.000000    0.000000    0.524982
    2.500000    2.291017    5.517299    1.237790    0.000000    0.000000    0.503346
    2.600000    2.301153    4.619596    1.362354    0.000000    0.000000    0.506037
    2.700000   10.156726    7.213780    2.025178    0.000000    0.000000   -1.065955
    2.800000    9.905465    7.219170    2.319651    0.000000    0.000000   -1.020413
    2.900000    4.852180    3.596412    1.728569    0.000000    0.000000   -0.508142
    3.000000    4.742172    4.139209    2.218213    0.000000    0.000000   -0.551285
    3.100000    4.346795    3.102591    2.918787    0.000000    0.000000   -0.704873
    3.200000    4.048325    2.324873    3.087846    0.000000    0.000000   -0.500130
    3.300000    4.311826    2.500648    3.593445    0.000000    0.000000   -0.580648
    3.400000    4.325876    3.350406    4.171677    0.000000    0.000000   -0.359596
    3.500000    3.636100    3.577628    4.392371    0.000000    0.000000   -0.431381
    3.600000    2.947143    3.634442    4.257916    0.000000    0.000000   -0.422776
    3.700000    3.123036    3.607431    3.979293    0.000000    0.000000   -0.399180
    3.800000    3.361240    3.536003    4.061858    0.000000    0.000000    0.041459
    3.900000    3.500103    5.068427    4.215845    0.000000    0.000000   -0.019513
    4.000000    3.445063    6.072058    4.040031    0.000000    0.000000   -0.204942
    4.100000    4.248089    6.846890    4.647353    0.000000    0.000000   -0.035838
    4.200000    3.737908    7.339675    5.307018    0.000000    0.000000   -0.540871
    4.300000    4.369748    7.097983    6.014850    0.000000    0.000000   -0.168270
    4.400000    4.835614    7.383820    6.388643    0.000000    0.000000    0.098193
    4.500000    4.730980    6.342404    6.714498    0.000000    0.000000    0.077910
    4.600000    5.465952    7.149134    6.567606    0.000000    0.000000    0.284593
    4.700000    5.251957    6.744501    6.795876    0.000000    0.000000    0.523954
    4.800000    4.890147    6.209866    6.744277    0.000000    0.000000    0.347691
    4.900000    5.152696    6.728213    7.229599    0.000000    0.000000    0.405733
    5.000000    5.222063    6.290698    7.703737    0.000000    0.000000    0.030875
    5.100000    5.561214    6.586737    9.111866    0.000000    0.000000    0.503399
    5.200000    5.613033    6.077837    7.981982    0.000000    0.000000   -0.374819
    5.300000    5.946230    6.510213    8.373402    0.000000    0.000000   -0.068014
    5.400000    5.498006    6.245061    6.798280    0.000000    0.000000    0.046306
    5.500000    5.443645    5.975601    6.478231    0.000000    0.000000   -0.140313
    5.600000    5.320120    5.909627    5.953463    0.000000    0.000000    0.088442
    5.700000    5.463872    7.287518    5.841112    0.000000    0.000000    0.141641
    5.800000    5.350706    7.588148    5.887776    0.000000    0.000000    0.129378
    5.900000    5.661131    7.424079    5.870597    0.000000    0.000000    0.362658
    6.000000    5.791311    6.987464    6.023350    0.000000    0.000000    0.656985
    6.100000    6.395245    7.162261    7.395853    0.000000    0.000000    1.207053
    6.200000    6.051257    6.741250    6.374017    0.000000    0.000000    0.308225
    6.300000    6.614118    7.220723    7.720152    0.000000    0.000000    0.526627
    6.400000    6.288412    6.509386    6.048022    0.000000    0.000000    0.579678
    6.500000    6.403176    6.435406    5.832359    0.000000    0.000000    0.263474
    6.600000    6.801418    6.195782    5.006224    0.000000    0.000000    0.585922
    6.700000    7.453270    6.743087    5.699904    0.000000    0.000000    0.556903
    6.800000    7.044262    6.342761    5.716042    0.000000    0.000000   -0.534340
    6.900000    6.639940    5.812821    5.320257    0.000000    0.000000    0.047530
    7.000000    7.767478    6.166812    6.717368    0.000000    0.000000    0.081611
    7.100000    6.852972    5.636943    5.790470    0.000000    0.000000   -0.315663
    7.200000    7.328621    5.627672    5.902717    0.000000    0.000000    0.277193
    7.300000    7.791452    6.102891    5.271355    0.000000    0.000000   -0.464536
    7.400000    7.024799    5.661265    5.676024    0.000000    0.000000   -0.414159
    7.500000    6.388438    5.145996    4.827648    0.000000    0.000000    0.028347
    7.600000    6.562336    5.259906    4.792958    0.000000    0.000000   -0.165426
    7.700000    5.656850    5.171077    4.682069    0.000000    0.000000    0.020022
    7.800000    6.092034    4.278645    4.289189    0.000000    0.000000    0.060463
    7.900000    5.641120    4.555181    4.536480    0.000000    0.000000    0.141729
    8.000000    5.523767    4.761978    4.184204    0.000000    0.000000    0.151731
    8.100000    5.150725    4.809427    4.334961    0.000000    0.000000    0.003733
    8.200000    5.264713    4.583274    4.520035    0.000000    0.000000   -0.010516
    8.300000    5.079220    4.238387    4.332343    0.000000    0.000000   -0.105620
    8.400000    4.727868    4.077997    4.187719    0.000000    0.000000   -0.109982
    8.500000    5.041377    4.013141    4.404388    0.000000    0.000000   -0.076537
    8.600000    4.716248    3.991642    4.143249    0.000000    0.000000   -0.138191
    8.700000    4.522791    3.776983    4.327216    0.000000    0.000000   -0.101423
    8.800000    4.411279    3.832389    4.549938    0.000000    0.000000   -0.162541
    8.900000    4.194505    3.639958    4.763921    0.000000    0.000000   -0.119600
    9.000000    4.036411    3.494745    4.311279    0.000000    0.000000   -0.131024
    9.100000    4.320015    3.806609    4.387135    0.000000    0.000000   -0.096209
    9.200000    4.045511    3.480172    4.006300    0.000000    0.000000   -0.101149
    9.300000    3.986545    3.257842    3.804899    0.000000    0.000000   -0.117947
    9.400000    4.286726    3.799487    4.030704    0.000000    0.000000   -0.181327
    9.500000    3.938998    3.717380    3.741341    0.000000    0.000000   -0.160951
    9.600000    3.725080    3.456980    3.692984    0.000000    0.000000   -0.168169
    9.700000    3.442201    3.068839    3.593018    0.000000    0.000000   -0.201007
    9.800000    3.454006    3.129855    3.666287    0.000000    0.000000   -0.105275
    9.900000    3.338269    3.049980    3.452776    0.000000    0.000000   -0.068281
   10.000000    3.085427    2.959585    3.324906    0.000000    0.000000   -0.009237
   10.100000    3.137802    2.960374    3.220402    0.000000    0.000000    0.005815
   10.200000    3.423206    2.740771    3.346850    0.000000    0.000000   -0.120742
   10.300000    3.154829    3.407034    3.277221    0.000000    0.000000   -0.037897
   10.400000    3.030435    2.840348    3.288239    0.000000    0.000000   -0.084663
   10.500000    2.980675    2.842851    2.964968    0.000000    0.000000   -0.022563
   10.600000    3.130552    2.897256    3.214816    0.000000    0.000000    0.034855
   10.700000    2.808570    3.053795    2.935914    0.000000    0.000000    0.081418
   10.800000    2.911696    3.114237    2.912187    0.000000    0.000000    0.069639
   10.900000    3.093555    3.194722    3.094454    0.000000    0.000000    0.094703
   11.000000    3.086947    2.879879    3.033567    0.000000    0.000000    0.094926
   11.100000    2.918904    2.843326    2.816391    0.000000    0.000000    0.044442
   11.200000    2.928196    2.839458    2.739330    0.000000    0.000000    0.032839
   11.300000    2.642219    2.624568    2.683749    0.000000    0.000000    0.031101
   11.400000    2.555438    2.505377    2.613724    0.000000    0.000000    0.004323
   11.500000    2.271580    2.425868    2.340695    0.000000    0.000000   -0.009757
   12.000000    1.970999    2.252437    2.117786    0.000000    0.000000   -0.048345
   12.500000    1.778806    1.879714    2.136107    0.000000    0.000000    0.016076
   13.000000    1.504475    1.534838    1.584800    0.000000    0.000000    0.012960
   13.500000    1.304384    1.444411    1.390380    0.000000    0.000000   -0.015102
   14.000000    1.166021    1.234317    1.233460    0.000000    0.000000   -0.036345
   14.500000    0.999312    0.976021    1.101962    0.000000    0.000000   -0.011622
   15.000000    0.890508    0.853598    0.972768    0.000000    0.000000   -0.003531
   15.500000    0.826537    0.806236    0.903810    0.000000    0.000000   -0.004379
   16.000000    0.734411    0.726906    0.796058    0.000000    0.000000    0.000982
   16.500000    0.658318    0.673829    0.695075    0.000000    0.000000   -0.010960
   17.000000    0.610509    0.662456    0.622123    0.000000    0.000000    0.003334
   17.500000    0.590489    0.627976    0.592193    0.000000    0.000000   -0.009910
   18.000000    0.545110    0.556516    0.544423    0.000000    0.000000   -0.007103
   18.500000    0.497709    0.509012    0.495709    0.000000    0.000000   -0.000443
   19.000000    0.462975    0.460431    0.445444    0.000000    0.000000   -0.005359
   19.500000    0.442647    0.465670    0.427519    0.000000    0.000000    0.001544
   20.000000    0.443862    0.447806    0.435970    0.000000    0.000000    0.003694
   20.500000    0.409675    0.455279    0.404284    0.000000    0.000000   -0.001724
   21.000000    0.364283    0.379240    0.351458    0.000000    0.000000    0.001562
   21.500000    0.330037    0.330058    0.323589    0.000000    0.000000   -0.003027
   22.000000    0.293364    0.297151    0.295138    0.000000    0.000000   -0.000546
   22.500000    0.275130    0.285932    0.271804    0.000000    0.000000   -0.003056
   23.000000    0.242791    0.249881    0.254474    0.000000    0.000000   -0.004013
   23.500000    0.217729    0.230527    0.241087    0.000000    0.000000   -0.003405
   24.000000    0.199400    0.203943    0.223230    0.000000    0.000000   -0.004574
```

Every transition under 30 eV was moved up by the 0.338 eV that brings the gap to HSE06's, with its dipole kept, and ε₁ was found again. That takes the mean static permittivity from 6.55 to 6.19, with principal values from 5.79 to 6.44.

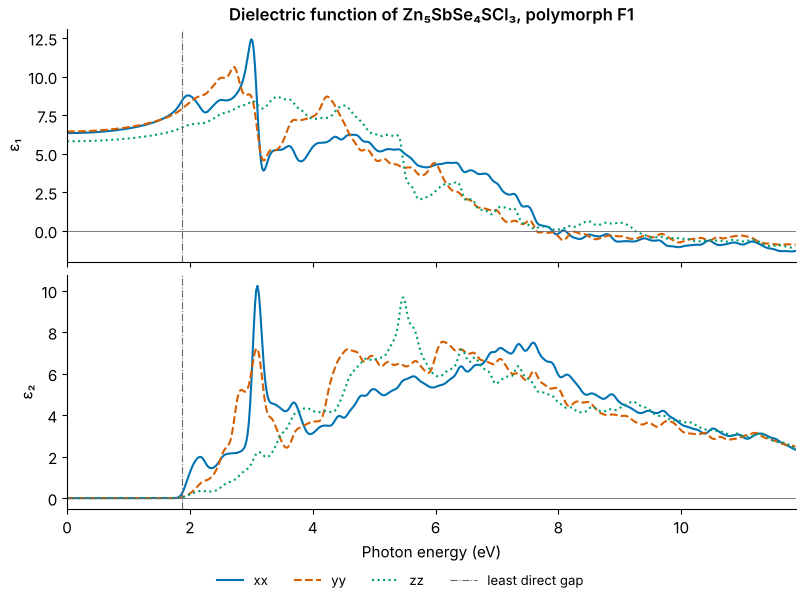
Ordering F1-1 (Pm). The real (top) and imaginary (bottom) diagonal parts of the dielectric tensor from independent transitions in r²SCAN+rVV10, moved up by 0.34 eV to HSE06's gap, smoothed by 0.05 eV.

The table gives the tensor that results, in the axes above, each value as a mean over 0.02 eV. The complex index is n + ik = √ε, the absorption coefficient is α = 4πk/λ, and the reflectance face on is |(√ε − 1)/(√ε + 1)|². In the table n, k and α are those of the mean of the tensor's diagonal, and R is the mean over its three principal polarisations.

| Energy (eV) | ε₁ xx | ε₁ yy | ε₁ zz | ε₁ xz | ε₂ xx | ε₂ yy | ε₂ zz | ε₂ xz | n | k | α (1/µm) | R (%) |
| --- | --- | --- | --- | --- | --- | --- | --- | --- | --- | --- | --- | --- |
| 0.0 | 6.34 | 6.44 | 5.80 | 0.07 | 0.00 | 0.00 | 0.00 | 0.00 | 2.488 | 0.000 | 0.00 | 18.2 |
| 0.5 | 6.40 | 6.50 | 5.84 | 0.07 | 0.00 | 0.00 | 0.00 | 0.00 | 2.500 | 0.000 | 0.00 | 18.4 |
| 0.9 | 6.57 | 6.66 | 5.95 | 0.08 | 0.00 | 0.00 | 0.00 | 0.00 | 2.529 | 0.000 | 0.00 | 18.7 |
| 1.0 | 6.63 | 6.72 | 5.98 | 0.08 | 0.00 | 0.00 | 0.00 | 0.00 | 2.539 | 0.000 | 0.00 | 18.9 |
| 1.1 | 6.71 | 6.78 | 6.03 | 0.09 | 0.00 | 0.00 | 0.00 | 0.00 | 2.551 | 0.000 | 0.00 | 19.1 |
| 1.2 | 6.79 | 6.86 | 6.08 | 0.10 | 0.00 | 0.00 | 0.00 | 0.00 | 2.564 | 0.000 | 0.00 | 19.2 |
| 1.3 | 6.89 | 6.95 | 6.13 | 0.10 | 0.00 | 0.00 | 0.00 | 0.00 | 2.580 | 0.000 | 0.00 | 19.5 |
| 1.4 | 7.01 | 7.05 | 6.19 | 0.11 | 0.00 | 0.00 | 0.00 | 0.00 | 2.598 | 0.000 | 0.00 | 19.7 |
| 1.5 | 7.16 | 7.17 | 6.26 | 0.13 | 0.00 | 0.00 | 0.00 | 0.00 | 2.620 | 0.000 | 0.00 | 20.0 |
| 1.6 | 7.34 | 7.31 | 6.35 | 0.15 | 0.00 | 0.00 | 0.00 | 0.00 | 2.645 | 0.000 | 0.00 | 20.3 |
| 1.7 | 7.58 | 7.48 | 6.44 | 0.18 | 0.00 | 0.00 | 0.00 | 0.00 | 2.677 | 0.000 | 0.00 | 20.8 |
| 1.8 | 7.94 | 7.69 | 6.57 | 0.23 | 0.00 | 0.00 | 0.00 | 0.00 | 2.720 | 0.000 | 0.00 | 21.3 |
| 1.9 | 8.72 | 8.01 | 6.76 | 0.35 | 0.34 | 0.05 | 0.05 | 0.06 | 2.799 | 0.026 | 0.50 | 22.3 |
| 2.0 | 8.82 | 8.33 | 6.89 | 0.38 | 1.29 | 0.21 | 0.18 | 0.23 | 2.832 | 0.099 | 2.01 | 22.9 |
| 2.1 | 8.41 | 8.65 | 6.95 | 0.30 | 1.90 | 0.48 | 0.30 | 0.39 | 2.833 | 0.158 | 3.35 | 23.0 |
| 2.2 | 7.80 | 8.79 | 6.97 | 0.13 | 2.13 | 0.85 | 0.38 | 0.48 | 2.810 | 0.200 | 4.45 | 22.9 |
| 2.3 | 7.77 | 9.02 | 7.09 | 0.06 | 1.43 | 0.86 | 0.30 | 0.37 | 2.825 | 0.153 | 3.56 | 22.9 |
| 2.4 | 8.21 | 9.48 | 7.30 | 0.08 | 1.44 | 1.18 | 0.33 | 0.40 | 2.891 | 0.171 | 4.15 | 23.7 |
| 2.5 | 8.58 | 10.13 | 7.63 | 0.13 | 1.86 | 1.85 | 0.48 | 0.56 | 2.973 | 0.235 | 5.96 | 24.9 |
| 2.6 | 8.40 | 9.76 | 7.65 | -0.21 | 2.10 | 2.41 | 0.70 | 0.73 | 2.948 | 0.295 | 7.78 | 24.8 |
| 2.7 | 8.56 | 10.87 | 7.79 | -0.53 | 2.13 | 2.63 | 0.85 | 0.67 | 3.028 | 0.308 | 8.44 | 25.7 |
| 2.8 | 9.08 | 9.69 | 8.11 | -0.59 | 2.19 | 5.37 | 1.07 | 0.52 | 3.030 | 0.475 | 13.48 | 26.6 |
| 2.9 | 10.04 | 8.51 | 8.12 | -0.80 | 2.32 | 4.91 | 1.34 | 0.49 | 3.018 | 0.473 | 13.90 | 26.5 |
| 3.0 | 13.12 | 8.95 | 8.41 | -1.65 | 3.60 | 5.72 | 1.47 | 0.48 | 3.235 | 0.556 | 16.91 | 29.1 |
| 3.1 | 6.74 | 6.25 | 8.15 | -0.60 | 12.51 | 7.84 | 2.35 | -1.46 | 2.948 | 1.283 | 40.32 | 32.0 |
| 3.2 | 3.41 | 3.98 | 7.80 | -0.19 | 5.67 | 4.97 | 2.11 | -0.41 | 2.416 | 0.879 | 28.50 | 24.3 |
| 3.3 | 5.22 | 5.60 | 8.43 | -0.29 | 4.34 | 3.96 | 2.05 | -0.47 | 2.618 | 0.659 | 22.04 | 23.2 |
| 3.4 | 5.28 | 5.15 | 8.78 | -0.26 | 4.57 | 3.40 | 2.41 | -0.68 | 2.616 | 0.662 | 22.80 | 23.1 |
| 3.5 | 5.18 | 5.55 | 8.43 | 0.09 | 4.31 | 2.64 | 3.18 | -0.66 | 2.609 | 0.647 | 22.96 | 22.6 |
| 3.6 | 5.54 | 6.68 | 8.53 | 0.10 | 4.17 | 2.33 | 3.44 | -0.58 | 2.700 | 0.613 | 22.38 | 23.4 |
| 3.7 | 5.15 | 7.42 | 8.28 | 0.31 | 5.14 | 3.40 | 4.31 | -0.46 | 2.749 | 0.779 | 29.21 | 25.4 |
| 3.8 | 4.47 | 7.22 | 7.92 | 0.13 | 3.94 | 3.36 | 4.07 | -0.30 | 2.654 | 0.714 | 27.50 | 23.6 |
| 3.9 | 4.77 | 7.29 | 7.42 | 0.25 | 3.11 | 3.48 | 4.40 | -0.46 | 2.640 | 0.694 | 27.41 | 23.0 |
| 4.0 | 5.49 | 7.38 | 7.24 | 0.37 | 3.14 | 3.75 | 4.31 | -0.42 | 2.681 | 0.696 | 28.24 | 23.5 |
| 4.1 | 5.80 | 7.65 | 7.35 | 0.62 | 3.53 | 3.72 | 4.19 | -0.09 | 2.725 | 0.700 | 29.08 | 24.1 |
| 4.2 | 5.74 | 8.99 | 7.30 | 0.29 | 3.59 | 4.13 | 4.25 | -0.01 | 2.802 | 0.712 | 30.32 | 25.0 |
| 4.3 | 5.88 | 8.43 | 7.34 | 0.16 | 3.41 | 5.73 | 4.12 | -0.16 | 2.799 | 0.790 | 34.42 | 25.4 |
| 4.4 | 6.18 | 7.86 | 7.98 | 0.27 | 4.06 | 6.62 | 4.31 | -0.08 | 2.848 | 0.878 | 39.14 | 26.8 |
| 4.5 | 5.89 | 7.19 | 8.15 | 0.11 | 3.59 | 6.91 | 4.97 | -0.41 | 2.813 | 0.916 | 41.80 | 26.7 |
| 4.6 | 6.25 | 6.12 | 7.85 | 0.59 | 4.27 | 7.19 | 6.04 | -0.21 | 2.798 | 1.043 | 48.62 | 27.9 |
| 4.7 | 6.34 | 5.94 | 7.41 | 0.71 | 4.40 | 6.99 | 6.24 | -0.08 | 2.772 | 1.060 | 50.51 | 27.8 |
| 4.8 | 5.77 | 5.05 | 7.12 | 0.46 | 5.14 | 6.55 | 6.55 | 0.24 | 2.693 | 1.129 | 54.91 | 27.8 |
| 4.9 | 5.98 | 5.49 | 6.34 | 0.55 | 4.85 | 6.74 | 6.86 | 0.13 | 2.691 | 1.143 | 56.75 | 27.9 |
| 5.0 | 5.37 | 4.72 | 6.43 | 0.47 | 5.26 | 6.76 | 6.56 | 0.43 | 2.626 | 1.179 | 59.74 | 27.8 |
| 5.1 | 5.08 | 4.49 | 6.09 | 0.14 | 5.02 | 6.09 | 6.69 | 0.39 | 2.561 | 1.158 | 59.87 | 26.9 |
| 5.2 | 5.37 | 4.67 | 6.28 | 0.14 | 4.96 | 6.74 | 6.90 | 0.36 | 2.616 | 1.185 | 62.45 | 27.7 |
| 5.3 | 5.27 | 4.30 | 6.27 | -0.05 | 5.25 | 6.37 | 7.63 | 0.12 | 2.606 | 1.231 | 66.13 | 28.2 |
| 5.4 | 5.36 | 4.29 | 6.50 | 0.49 | 5.27 | 6.52 | 7.81 | -0.03 | 2.631 | 1.241 | 67.94 | 28.5 |
| 5.5 | 4.81 | 3.97 | 2.16 | -0.96 | 5.62 | 6.23 | 9.29 | 0.33 | 2.406 | 1.465 | 81.66 | 30.3 |
| 5.6 | 4.70 | 4.07 | 3.02 | 0.09 | 5.78 | 6.29 | 8.17 | -0.21 | 2.423 | 1.392 | 79.01 | 29.1 |
| 5.7 | 4.08 | 3.44 | 1.53 | -0.02 | 5.83 | 6.84 | 7.86 | 0.23 | 2.290 | 1.494 | 86.30 | 30.2 |
| 5.8 | 4.11 | 3.55 | 2.08 | -0.01 | 5.63 | 6.32 | 6.79 | -0.07 | 2.268 | 1.377 | 80.97 | 28.2 |
| 5.9 | 4.13 | 3.93 | 2.08 | 0.39 | 5.35 | 5.93 | 6.21 | -0.09 | 2.249 | 1.296 | 77.53 | 26.9 |
| 6.0 | 4.30 | 4.54 | 2.52 | 0.35 | 5.28 | 7.05 | 5.86 | 0.14 | 2.339 | 1.296 | 78.84 | 27.2 |
| 6.1 | 4.26 | 3.62 | 2.95 | 0.35 | 5.43 | 7.66 | 5.86 | 0.21 | 2.333 | 1.354 | 83.71 | 27.9 |
| 6.2 | 4.39 | 2.93 | 2.75 | 0.61 | 5.70 | 7.41 | 6.20 | 0.16 | 2.304 | 1.397 | 87.77 | 28.6 |
| 6.3 | 4.28 | 2.38 | 2.72 | 0.44 | 5.79 | 6.97 | 6.26 | 0.69 | 2.257 | 1.405 | 89.69 | 28.4 |
| 6.4 | 4.44 | 2.51 | 3.53 | 0.41 | 6.91 | 7.47 | 7.86 | 1.74 | 2.418 | 1.533 | 99.44 | 30.9 |
| 6.5 | 3.87 | 2.04 | 1.85 | -0.58 | 5.96 | 7.19 | 6.83 | 0.17 | 2.206 | 1.510 | 99.48 | 30.1 |
| 6.6 | 3.94 | 2.01 | 2.31 | -0.14 | 6.26 | 7.12 | 6.43 | 0.29 | 2.226 | 1.484 | 99.24 | 29.6 |
| 6.7 | 3.48 | 1.34 | 1.00 | 0.00 | 6.24 | 6.40 | 6.04 | 0.50 | 2.057 | 1.514 | 102.79 | 29.7 |
| 6.8 | 3.56 | 1.27 | 1.16 | -0.54 | 6.64 | 6.67 | 6.35 | 0.75 | 2.104 | 1.558 | 107.40 | 30.7 |
| 6.9 | 3.25 | 1.16 | 0.62 | 0.14 | 7.47 | 6.49 | 6.44 | 0.42 | 2.084 | 1.632 | 114.15 | 32.0 |
| 7.0 | 3.28 | 1.46 | 1.54 | -0.62 | 6.99 | 6.49 | 5.30 | 0.54 | 2.085 | 1.501 | 106.49 | 29.3 |
| 7.1 | 2.25 | 0.45 | 1.30 | -1.13 | 6.97 | 6.46 | 5.57 | 0.11 | 1.976 | 1.603 | 115.33 | 31.3 |
| 7.2 | 2.15 | 0.42 | 1.19 | -0.01 | 7.18 | 6.26 | 6.51 | -0.90 | 2.002 | 1.660 | 121.15 | 32.1 |
| 7.3 | 2.73 | 0.87 | 1.93 | -0.16 | 7.22 | 6.06 | 6.47 | 0.35 | 2.084 | 1.580 | 116.92 | 30.8 |
| 7.4 | 1.25 | 0.33 | 0.21 | -0.45 | 7.23 | 5.94 | 5.84 | -0.16 | 1.866 | 1.698 | 127.37 | 32.9 |
| 7.5 | 1.70 | 0.60 | 0.54 | -0.05 | 7.05 | 5.53 | 5.64 | 0.16 | 1.883 | 1.612 | 122.55 | 31.1 |
| 7.6 | 1.07 | 0.42 | 0.04 | -0.47 | 7.71 | 6.80 | 5.47 | -0.09 | 1.896 | 1.757 | 135.34 | 34.0 |
| 7.7 | 0.50 | -0.04 | 0.56 | -0.08 | 6.65 | 5.37 | 4.86 | -0.22 | 1.729 | 1.628 | 127.02 | 31.4 |
| 7.8 | 0.26 | -0.24 | 0.25 | -0.02 | 6.55 | 5.40 | 4.92 | 0.11 | 1.690 | 1.663 | 131.48 | 32.4 |
| 7.9 | 0.05 | -0.05 | 0.08 | -0.17 | 6.74 | 5.29 | 5.16 | -0.13 | 1.696 | 1.688 | 135.18 | 32.9 |
| 8.0 | -0.29 | -0.33 | 0.22 | 0.09 | 5.67 | 5.50 | 4.57 | -0.02 | 1.599 | 1.640 | 133.01 | 32.2 |
| 8.1 | 0.20 | -0.71 | 0.09 | 0.01 | 5.94 | 4.66 | 4.26 | 0.02 | 1.551 | 1.597 | 131.08 | 31.6 |
| 8.2 | -0.42 | 0.00 | 0.41 | -0.04 | 5.86 | 4.39 | 4.52 | 0.10 | 1.568 | 1.570 | 130.46 | 30.6 |
| 8.3 | -0.47 | -0.11 | 0.31 | -0.10 | 5.45 | 4.71 | 4.03 | 0.22 | 1.523 | 1.552 | 130.56 | 30.3 |
| 8.4 | -0.52 | -0.14 | 0.49 | -0.28 | 4.93 | 4.46 | 4.05 | 0.17 | 1.488 | 1.507 | 128.27 | 29.6 |
| 8.5 | -0.09 | -0.31 | 0.80 | -0.29 | 4.96 | 4.74 | 4.32 | 0.10 | 1.551 | 1.508 | 129.87 | 29.4 |
| 8.6 | -0.29 | -0.55 | 0.33 | -0.28 | 4.76 | 4.23 | 4.14 | 0.00 | 1.451 | 1.508 | 131.46 | 30.0 |
| 8.7 | -0.43 | -0.47 | 0.35 | -0.25 | 4.71 | 4.03 | 4.06 | -0.05 | 1.430 | 1.492 | 131.56 | 29.7 |
| 8.8 | -0.16 | -0.33 | 0.58 | -0.11 | 4.80 | 3.95 | 4.25 | -0.15 | 1.477 | 1.467 | 130.81 | 28.8 |
| 8.9 | -0.73 | -0.39 | 0.34 | -0.17 | 5.13 | 4.03 | 4.12 | -0.13 | 1.445 | 1.532 | 138.18 | 30.5 |
| 9.0 | -0.66 | -0.46 | 0.51 | -0.07 | 4.61 | 3.90 | 4.37 | -0.17 | 1.431 | 1.500 | 136.82 | 30.1 |
| 9.1 | -0.63 | -0.43 | 0.42 | -0.14 | 4.53 | 4.14 | 4.56 | -0.08 | 1.450 | 1.521 | 140.32 | 30.5 |
| 9.2 | -0.73 | -0.54 | 0.24 | -0.11 | 4.37 | 3.89 | 4.73 | -0.07 | 1.415 | 1.530 | 142.71 | 31.0 |
| 9.3 | -0.61 | -0.38 | -0.16 | -0.07 | 4.01 | 3.65 | 4.39 | -0.19 | 1.351 | 1.486 | 140.09 | 30.2 |
| 9.4 | -0.46 | -0.20 | -0.31 | -0.09 | 4.05 | 3.46 | 4.37 | -0.02 | 1.352 | 1.465 | 139.62 | 29.5 |
| 9.5 | -0.76 | -0.54 | -0.57 | -0.08 | 4.11 | 3.58 | 4.24 | -0.09 | 1.304 | 1.524 | 146.76 | 31.6 |
| 9.6 | -0.68 | -0.45 | -0.44 | -0.09 | 3.99 | 3.35 | 3.99 | -0.10 | 1.283 | 1.472 | 143.21 | 30.4 |
| 9.7 | -0.71 | -0.16 | -0.37 | -0.10 | 4.34 | 3.65 | 4.08 | -0.14 | 1.347 | 1.493 | 146.79 | 30.3 |
| 9.8 | -1.03 | -0.50 | -0.58 | -0.03 | 3.82 | 3.64 | 3.69 | -0.17 | 1.241 | 1.497 | 148.70 | 31.7 |
| 9.9 | -1.06 | -0.78 | -0.49 | -0.02 | 3.80 | 3.59 | 3.74 | -0.14 | 1.227 | 1.511 | 151.63 | 32.3 |
| 10.0 | -1.09 | -0.83 | -0.59 | 0.01 | 3.50 | 3.21 | 3.69 | -0.22 | 1.169 | 1.483 | 150.31 | 32.3 |
| 10.1 | -0.94 | -0.57 | -0.53 | 0.14 | 3.46 | 3.15 | 3.63 | -0.17 | 1.183 | 1.442 | 147.66 | 30.9 |
| 10.2 | -0.93 | -0.52 | -0.73 | 0.10 | 3.28 | 3.11 | 3.67 | -0.05 | 1.163 | 1.441 | 149.01 | 31.1 |
| 10.3 | -0.97 | -0.50 | -0.68 | 0.11 | 3.32 | 3.09 | 3.42 | -0.01 | 1.149 | 1.427 | 148.94 | 30.9 |
| 10.4 | -0.68 | -0.68 | -0.67 | 0.03 | 3.03 | 3.35 | 3.29 | 0.04 | 1.144 | 1.409 | 148.57 | 30.5 |
| 10.5 | -0.68 | -0.59 | -0.55 | -0.03 | 3.47 | 2.88 | 3.32 | -0.03 | 1.156 | 1.394 | 148.33 | 29.9 |
| 10.6 | -0.94 | -0.23 | -0.57 | 0.06 | 3.20 | 2.86 | 3.16 | 0.00 | 1.128 | 1.361 | 146.26 | 29.3 |
| 10.7 | -0.89 | -0.50 | -0.61 | 0.04 | 3.07 | 2.79 | 3.21 | -0.08 | 1.102 | 1.371 | 148.72 | 30.0 |
| 10.8 | -0.79 | -0.40 | -0.63 | 0.10 | 2.96 | 2.81 | 2.88 | -0.02 | 1.083 | 1.333 | 145.93 | 29.2 |
| 10.9 | -0.75 | -0.31 | -0.57 | 0.10 | 3.11 | 2.87 | 3.17 | 0.01 | 1.130 | 1.350 | 149.12 | 28.9 |
| 11.0 | -0.97 | -0.25 | -0.74 | 0.10 | 2.97 | 2.96 | 2.89 | 0.04 | 1.087 | 1.354 | 150.96 | 29.9 |
| 11.1 | -0.73 | -0.42 | -0.66 | 0.04 | 2.82 | 3.00 | 2.97 | 0.07 | 1.092 | 1.340 | 150.78 | 29.3 |
| 11.2 | -0.73 | -0.56 | -0.60 | 0.05 | 3.08 | 3.17 | 3.03 | 0.08 | 1.124 | 1.376 | 156.25 | 29.8 |
| 11.3 | -0.90 | -0.85 | -0.83 | -0.01 | 3.17 | 2.99 | 3.16 | 0.11 | 1.087 | 1.428 | 163.56 | 32.0 |
| 11.4 | -1.13 | -0.80 | -1.01 | -0.05 | 3.03 | 2.90 | 2.99 | 0.06 | 1.037 | 1.434 | 165.67 | 33.1 |
| 11.5 | -1.10 | -0.79 | -0.95 | -0.04 | 2.89 | 2.75 | 2.76 | 0.03 | 1.003 | 1.396 | 162.75 | 32.7 |
| 11.6 | -1.35 | -0.92 | -0.93 | -0.05 | 2.72 | 2.64 | 2.64 | 0.03 | 0.950 | 1.403 | 164.99 | 34.1 |
| 11.7 | -1.27 | -0.87 | -1.01 | -0.06 | 2.56 | 2.58 | 2.71 | 0.01 | 0.940 | 1.391 | 164.99 | 34.1 |
| 11.8 | -1.41 | -0.96 | -1.13 | -0.05 | 2.41 | 2.57 | 2.47 | -0.01 | 0.889 | 1.398 | 167.22 | 35.7 |
| 12.0 | -1.28 | -0.91 | -1.00 | -0.01 | 2.11 | 2.38 | 2.24 | -0.04 | 0.843 | 1.331 | 161.91 | 34.9 |
| 12.5 | -0.95 | -0.94 | -0.71 | -0.01 | 1.90 | 2.07 | 1.99 | -0.03 | 0.806 | 1.231 | 155.98 | 32.5 |
| 13.0 | -0.93 | -0.91 | -0.86 | -0.04 | 1.68 | 1.76 | 1.87 | -0.02 | 0.737 | 1.201 | 158.20 | 33.9 |
| 13.5 | -0.80 | -0.88 | -0.79 | -0.04 | 1.48 | 1.53 | 1.60 | -0.02 | 0.677 | 1.133 | 155.00 | 33.9 |
| 14.0 | -0.74 | -0.76 | -0.73 | -0.02 | 1.26 | 1.34 | 1.33 | -0.02 | 0.618 | 1.061 | 150.50 | 34.0 |
| 14.5 | -0.66 | -0.73 | -0.58 | 0.00 | 1.09 | 1.16 | 1.21 | -0.03 | 0.580 | 0.996 | 146.42 | 33.6 |
| 15.0 | -0.50 | -0.54 | -0.52 | 0.00 | 0.95 | 0.92 | 1.06 | 0.00 | 0.542 | 0.903 | 137.25 | 32.2 |
| 15.5 | -0.43 | -0.38 | -0.43 | 0.00 | 0.86 | 0.84 | 0.96 | -0.01 | 0.531 | 0.834 | 130.94 | 30.1 |
| 16.0 | -0.37 | -0.31 | -0.39 | 0.00 | 0.79 | 0.77 | 0.86 | -0.01 | 0.512 | 0.786 | 127.52 | 29.5 |
| 16.5 | -0.29 | -0.22 | -0.32 | 0.00 | 0.72 | 0.72 | 0.76 | 0.00 | 0.504 | 0.729 | 121.88 | 27.8 |
| 17.0 | -0.18 | -0.14 | -0.24 | 0.01 | 0.63 | 0.66 | 0.66 | 0.00 | 0.496 | 0.655 | 112.92 | 25.7 |
| 17.5 | -0.09 | -0.08 | -0.14 | 0.00 | 0.61 | 0.64 | 0.62 | 0.01 | 0.515 | 0.606 | 107.47 | 22.6 |
| 18.0 | -0.07 | -0.06 | -0.10 | 0.00 | 0.56 | 0.60 | 0.56 | 0.00 | 0.502 | 0.572 | 104.36 | 22.3 |
| 18.5 | -0.02 | -0.02 | -0.04 | 0.01 | 0.52 | 0.53 | 0.52 | 0.00 | 0.497 | 0.525 | 98.43 | 21.0 |
| 19.0 | 0.04 | 0.02 | 0.00 | 0.00 | 0.50 | 0.51 | 0.48 | 0.00 | 0.507 | 0.488 | 93.92 | 19.2 |
| 19.5 | 0.08 | 0.09 | 0.06 | 0.00 | 0.47 | 0.47 | 0.44 | 0.00 | 0.521 | 0.441 | 87.25 | 16.9 |
| 20.0 | 0.12 | 0.12 | 0.12 | 0.00 | 0.45 | 0.46 | 0.44 | 0.00 | 0.542 | 0.414 | 83.86 | 15.0 |
| 20.5 | 0.12 | 0.14 | 0.13 | 0.00 | 0.43 | 0.49 | 0.45 | 0.00 | 0.550 | 0.412 | 85.56 | 14.5 |
| 21.0 | 0.15 | 0.13 | 0.15 | 0.00 | 0.39 | 0.43 | 0.38 | 0.00 | 0.534 | 0.376 | 80.05 | 14.4 |
| 21.5 | 0.16 | 0.15 | 0.18 | -0.01 | 0.34 | 0.36 | 0.34 | 0.00 | 0.523 | 0.333 | 72.48 | 13.9 |
| 22.0 | 0.19 | 0.18 | 0.21 | 0.00 | 0.32 | 0.32 | 0.31 | 0.00 | 0.530 | 0.296 | 65.98 | 12.7 |
| 22.5 | 0.24 | 0.24 | 0.24 | 0.00 | 0.30 | 0.30 | 0.29 | 0.00 | 0.554 | 0.265 | 60.40 | 10.8 |
| 23.0 | 0.25 | 0.25 | 0.28 | 0.00 | 0.26 | 0.27 | 0.26 | 0.00 | 0.561 | 0.237 | 55.24 | 10.0 |
| 23.5 | 0.28 | 0.28 | 0.30 | 0.00 | 0.23 | 0.24 | 0.25 | 0.00 | 0.573 | 0.211 | 50.28 | 9.0 |
| 24.0 | 0.31 | 0.30 | 0.32 | 0.00 | 0.20 | 0.22 | 0.24 | 0.00 | 0.589 | 0.187 | 45.49 | 8.0 |
| 24.5 | 0.34 | 0.34 | 0.33 | 0.00 | 0.19 | 0.20 | 0.21 | 0.00 | 0.604 | 0.167 | 41.47 | 7.1 |

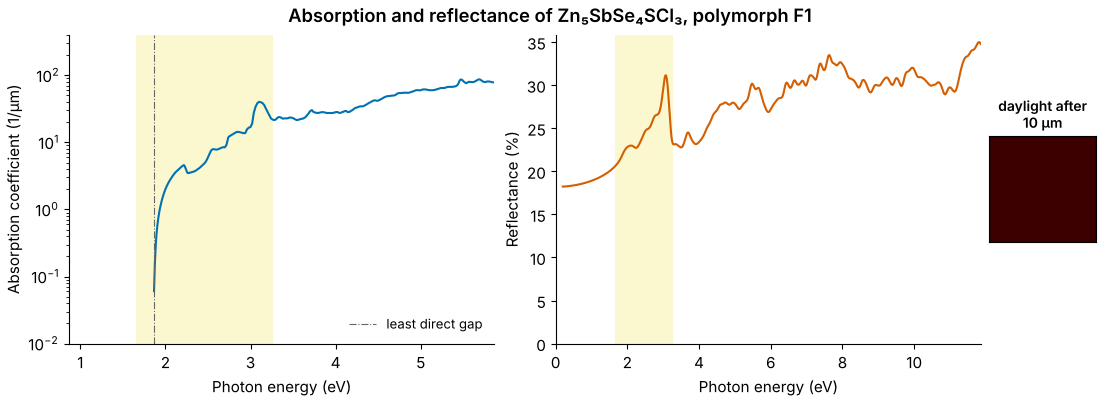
Ordering F1-1 (Pm). The absorption coefficient of the mean permittivity (left), and the reflectance face on as a mean over polarisations, smoothed by 0.05 eV (middle), moved up by 0.34 eV to HSE06's gap. Yellow marks the visible range. The square is the colour of daylight after 10 µm of the crystal, with no loss to reflection.

Daylight that has passed 10 µm of the crystal has the CIELAB coordinates L* 6, a* 38, b* 10, which is dark purple-red. With no shift it has L* 0, a* 0, b* 0, which is black. Daylight and the eye are the CIE's standards, D65 and the observer of 1931.

These are the most prominent peaks of the mean ε₂ between bands below 12 eV, after smoothing by 0.1 eV. The shares are those of the transitions within 0.25 eV of each, by the shells on which they start and end.

| Energy (eV) | ε₂ | Largest shares |
| --- | --- | --- |
| 3.10 | 5.35 | Se p → Sb p 32% and Se p → Se p 19% |
| 5.50 | 6.99 | Se p → Zn s 14%, Se p → Se p 11% and Se p → Sb p 10% |
| 6.46 | 6.70 | Se p → Zn s 13% and Se p → Se p 9% |

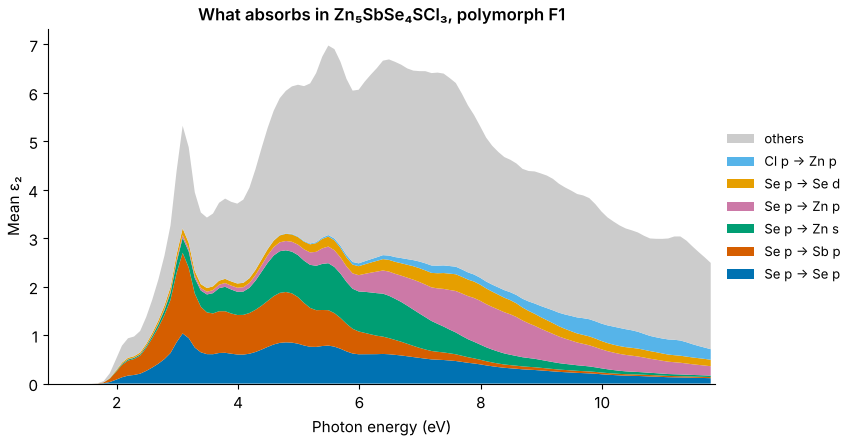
Ordering F1-1 (Pm). The mean ε₂, moved up by 0.34 eV to HSE06's gap, smoothed by 0.1 eV and split by the shells on which its transitions start and end. The shares are those at the coarser mesh's points, by the states' weights in the atoms' spheres.

#### Energy loss and films

A fast electron loses energy in proportion to −Im(1/ε), which peaks at a plasmon, where ε₁ passes through zero. A peak at which ε₁ stays far from zero comes from transitions between bands, and the main plasmon can lie above the range shown. Local fields, which are left out, move such peaks, and transitions above 30 eV count here only by their static part.

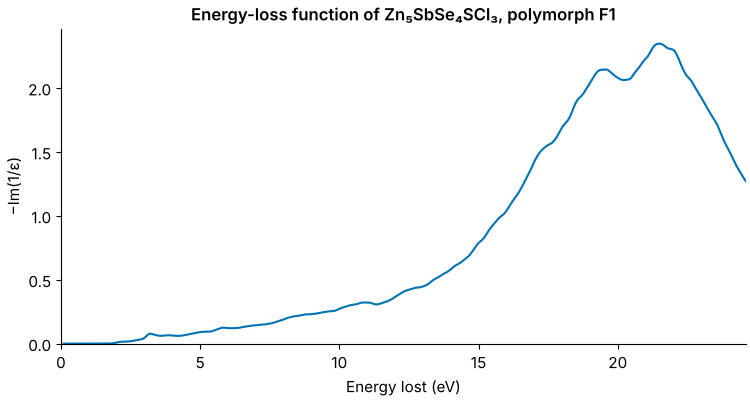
Ordering F1-1 (Pm). The loss function of the mean permittivity, as fast electrons would see it at small angles, moved up by 0.34 eV to HSE06's gap, smoothed by 0.1 eV.

| Peak (eV) | −Im(1/ε) | ε₁ there | ε₂ there |
| --- | --- | --- | --- |
| 21.48 | 2.35 | 0.16 | 0.35 |

A free-standing film of thickness d passes the share |(1 − r²) e^(iδ) / (1 − r² e^(2iδ))|² of the light, with r = (√ε − 1)/(√ε + 1) and δ = 2π √ε d/λ. The table gives it in %, for the mean permittivity.

| Wavelength (nm) | 50 nm | 200 nm | 1000 nm |
| --- | --- | --- | --- |
| 193 | 0.4 | 0.0 | 0.0 |
| 248 | 3.2 | 0.0 | 0.0 |
| 355 | 21.0 | 0.6 | 0.0 |
| 405 | 9.7 | 0.1 | 0.0 |
| 486 | 30.7 | 10.8 | 0.0 |
| 589 | 35.2 | 37.6 | 1.9 |
| 656 | 41.1 | 48.4 | 31.8 |
| 1064 | 64.4 | 98.4 | 73.1 |
| 1550 | 78.8 | 52.8 | 63.8 |
| 2500 | 90.5 | 50.1 | 100.0 |

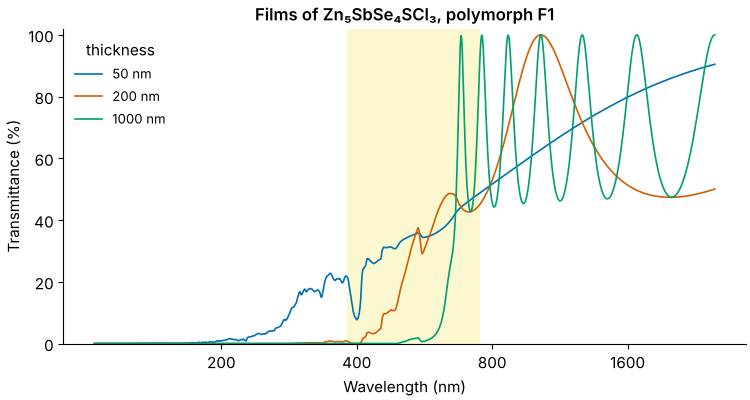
Ordering F1-1 (Pm). The transmittance of free-standing films of fine grains, with their interference fringes, moved up by 0.34 eV to HSE06's gap. Yellow marks the visible range.

#### Refractive index

Under the gap the principal indices are the roots of the tensor's eigenvalues, and the birefringence is the greatest less the least. The lattice's part, which lowers the index in the infrared, is left out.

| Wavelength (nm) | Least | Middle | Greatest | Mean | Birefringence |
| --- | --- | --- | --- | --- | --- |
| 1064 | 2.459 | 2.603 | 2.614 | 2.558 | 0.155 |
| 1550 | 2.430 | 2.555 | 2.571 | 2.519 | 0.141 |
| 2500 | 2.416 | 2.532 | 2.550 | 2.499 | 0.134 |
| 5000 | 2.409 | 2.522 | 2.541 | 2.491 | 0.132 |

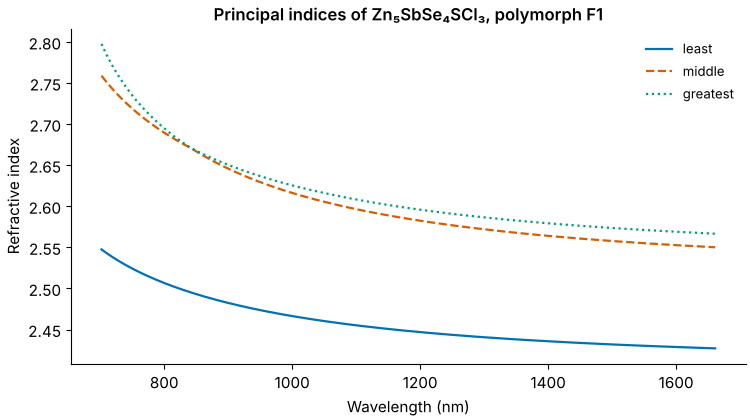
Ordering F1-1 (Pm). The three principal refractive indices where the crystal doesn't absorb by direct transitions, moved up by 0.34 eV to HSE06's gap. The lattice's part is left out.

Up to 1.40 eV the mean permittivity fits Sellmeier's form n² = 3.9848 + 2.2076 λ²/(λ² − 0.15827), with λ in µm, and misses by 3.2e-04 as a root mean square. From it come the group index, n − λ dn/dλ, and the dispersion of the group velocity, λ³/(2πc²) d²n/dλ². The lattice's part, which turns the dispersion negative in the infrared, is left out.

| Wavelength (nm) | Index | Group index | Dispersion (fs²/mm) |
| --- | --- | --- | --- |
| 1064 | 2.560 | 2.722 | 1101 |
| 1550 | 2.520 | 2.586 | 591 |
| 2500 | 2.500 | 2.523 | 322 |

#### Excitons

The band structure's run gave the edges' curvatures along x, y and z, as inverse masses in units of the free electron's: 1.323, -0.378, 0.026 for holes and 1.381, 5.659, 0.010 for electrons. Their means are 0.324 and 2.350, so the reduced mass is μ = 1/(0.324 + 2.350) = 0.374. With the electronic permittivity ε = 6.19, the hydrogen model binds an exciton by 13.606 eV × μ/ε² = 133 meV, at a radius of 0.529 Å × ε/μ = 8.8 Å. The model leaves out the masses' anisotropy, and the lattice's own screening, which would lower the binding. kT at 300 K is 25.9 meV.

#### As a solar absorber

A film of thickness d with a mirror behind it absorbs the share 1 − exp(−2αd) of each energy in the standard spectrum AM1.5G (ASTM G173, 1000 W/m²), which gives its short-circuit current J. Its dark current is taken as the emission of a perfect absorber with its gap of 1.8661 eV, without spin–orbit coupling, at 300 K: J₀ = 2πq (kT)³ (x² + 2x + 2) exp(−x)/(h³c²) = 6.56e-26 mA/cm², with q the electron's charge and x the gap over kT. So a weak edge lowers the current, and isn't allowed to raise the open-circuit voltage, V = kT ln(J/J₀ + 1)/q. The efficiency is the greatest power on the diode's curve, J × V × the fill factor, over the sunlight's. All the sunlight above the gap would give 17.8 mA/cm² and 25.7%, which is Shockley and Queisser's limit. Defects, reflection and transport are left out.

| Thickness (nm) | J (mA/cm²) | Share of the light above the gap (%) | V (V) | Fill factor | Efficiency (%) |
| --- | --- | --- | --- | --- | --- |
| 50 | 7.35 | 41 | 1.551 | 0.916 | 10.4 |
| 100 | 10.46 | 59 | 1.560 | 0.917 | 15.0 |
| 200 | 13.47 | 76 | 1.566 | 0.917 | 19.3 |
| 500 | 16.12 | 90 | 1.571 | 0.917 | 23.2 |
| 1000 | 16.99 | 95 | 1.572 | 0.917 | 24.5 |
| 2000 | 17.42 | 98 | 1.573 | 0.917 | 25.1 |
| 5000 | 17.70 | 99 | 1.573 | 0.917 | 25.5 |

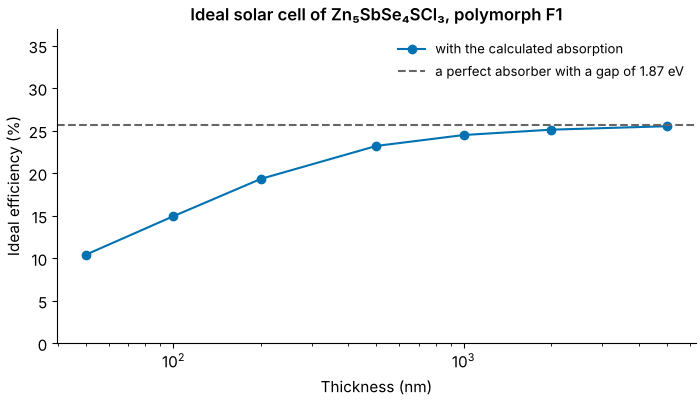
Ordering F1-1 (Pm). An ideal solar cell's efficiency against the film's thickness, with two passes of the light and a perfect absorber's dark current.

#### Error bars

Each value was found again from the coarser mesh's spectrum, and with the gap raised by its own error bar. Its error bar is the root of the sum of the two changes' squares. That covers the sampling of the Brillouin zone alone. The last column has each value with r²SCAN+rVV10's own gap, and so shows how much it hangs on the functional. Neither covers excitons, local fields or the lattice's motion.

|  | Finer mesh | Coarser mesh | Gap raised by its error bar | ± | With no shift |
| --- | --- | --- | --- | --- | --- |
| Mean electronic permittivity after the shift | 6.192 | 6.206 | 6.178 | 0.020 | 6.553 |
| Least principal permittivity | 5.793 | 5.811 | 5.781 | 0.022 | 6.093 |
| Greatest principal permittivity | 6.439 | 6.441 | 6.424 | 0.016 | 6.829 |
| Mean index at 1064 nm | 2.5585 | 2.5603 | 2.5547 | 0.0042 | 2.6589 |
| Birefringence at 1064 nm without local fields | 0.1551 | 0.1513 | 0.1541 | 0.0039 | 0.1845 |
| Energy at which absorption first reaches 1 per µm (eV) | 1.933 | 1.965 | 1.947 | 0.035 | 1.610 |
| Absorption 0.5 eV above the least direct gap (1/µm) | 3.86 | 4.84 | 3.89 | 0.98 | 3.28 |
| Absorption 1 eV above the least direct gap (1/µm) | 14.25 | 12.91 | 14.33 | 1.34 | 12.48 |
| Ideal solar efficiency of a 500 nm film (%) | 23.21 | 22.38 | 22.93 | 0.88 | 28.39 |
| Ideal solar efficiency of a 2 µm film (%) | 25.12 | 24.84 | 24.79 | 0.44 | 30.95 |
| Solar limit of a perfect absorber with the same gap (%) | 25.72 | 25.72 | 25.40 | 0.33 | 31.77 |
| Reflectance at 589 nm (%) | 23.03 | 22.99 | 23.01 | 0.04 | 24.48 |

The error bar of HSE06's gaps is the 0.0147 eV between its two meshes, and covers the mesh alone.

### Means over the orderings

The weights are scaled to add to one: 0.566 and 0.434. The spread is the weighted standard deviation, and the error bar is the weighted mean of the orderings' own.

|  | F1-54 (P1) | F1-1 (Pm) | Weighted mean | Spread |
| --- | --- | --- | --- | --- |
| Gap in r²SCAN+rVV10 (eV) | 1.57 | 1.53 | 1.55 | 0.02 |
| Least direct gap in r²SCAN+rVV10 (eV) | 1.85 | 1.53 | 1.71 | 0.16 |
| Gap in HSE06 (eV) | 1.95 | 1.87 | 1.92 ± 0.01 | 0.04 |
| Least direct gap after the shift (eV) | 2.23 | 1.87 | 2.07 ± 0.01 | 0.18 |
| Change of the gap by spin–orbit coupling (eV) | -0.05 | -0.15 | -0.09 | 0.05 |
| Gap in HSE06 with r²SCAN's spin–orbit change (eV) | 1.90 | 1.72 | 1.82 ± 0.01 | 0.09 |
| Mean electronic permittivity after the shift | 6.06 | 6.19 | 6.12 ± 0.05 | 0.07 |
| Most that the missing bands could add to it, by the sum rule | 0.46 | 0.38 | 0.42 | 0.04 |
| Least principal permittivity | 5.73 | 5.79 | 5.75 ± 0.01 | 0.03 |
| Greatest principal permittivity | 6.28 | 6.44 | 6.35 ± 0.07 | 0.08 |
| Mean permittivity with no shift | 6.45 | 6.55 | 6.49 | 0.05 |
| Mean index at 1064 nm | 2.526 | 2.558 | 2.540 ± 0.010 | 0.016 |
| Birefringence at 1064 nm without local fields | 0.133 | 0.155 | 0.143 ± 0.014 | 0.011 |
| Energy at which absorption first reaches 1 per µm (eV) | 2.23 | 1.93 | 2.10 ± 0.16 | 0.15 |
| Absorption 0.5 eV above the least direct gap (1/µm) | 6.9 | 3.9 | 5.6 ± 0.6 | 1.5 |
| Absorption 1 eV above the least direct gap (1/µm) | 35.1 | 14.3 | 26.1 ± 5.3 | 10.3 |
| Exciton's binding in the hydrogen model (meV) | 132 | 133 | 132 | 0 |
| Exciton's radius in the hydrogen model (Å) | 9.0 | 8.8 | 8.9 | 0.1 |
| Ideal solar efficiency of a 500 nm film (%) | 14.9 | 23.2 | 18.5 ± 3.0 | 4.1 |
| Ideal solar efficiency of a 2 µm film (%) | 15.2 | 25.1 | 19.5 ± 1.9 | 4.9 |
| Solar limit of a perfect absorber with the same gap (%) | 23.8 | 25.7 | 24.7 ± 0.2 | 0.9 |
| Reflectance at 589 nm (%) | 23.2 | 23.0 | 23.1 ± 2.0 | 0.1 |

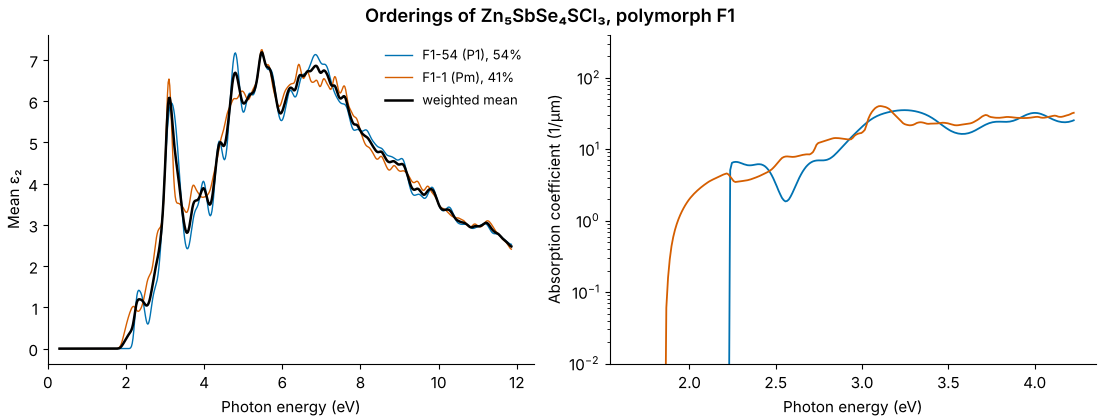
The mean ε₂ of each ordering, with the weight that it stands for at 300 K, and their weighted mean, smoothed by 0.05 eV (left), and each one's absorption near its edge (right). Any shift is each ordering's own.

### Limits

The least gap is 0.28 eV under the least direct one, and absorption between the two, which needs a phonon, is left out.

The shift rests on HSE06. Another hybrid can give another gap, which the error bars don't cover.

Tetrahedra give too little absorption just above a light band's edge, and that converges slowly with the mesh. So the onset may be too high, and any thin film's efficiency too low, by more than their error bars.

Local fields differ between the axes, so they can change the birefringence by far more than its error bar here. A self-consistent response to a field includes them, and this spectrum doesn't.

Gaussians at a few k-points give the absorption just above the edge as separate bumps, and what they spill under the least direct gap is cut from ε₂ but kept in ε₁. So the onset and any thin film's efficiency are rough.

The search for the band edges in F1-54 (P1) left out the ground state's mesh and the spectrum's coarser one. With them r²SCAN+rVV10's least direct gap is 1.70 eV, not 1.85 (8% narrower). After the shift that is 2.08 eV. The spectra and the other values, such as the onset, the colour and any mean, solar efficiency or gap with spin–orbit coupling, keep the first edges.

VASP, r²SCAN+rVV10's band edges in F1-54 (P1) on each set of k-points (eV; the other values and the pictures go by the last two sets alone)





Further known sources of error: the limited number of empty bands; the mesh of k-points or wave vectors.

## Carrier masses

The bands are VASP's, in r²SCAN, with a Hubbard U where the polymorph has one.

### Carrier masses of Zn5SbSe4SCl3 (F1)

The values are means over the orderings F1-1 (41%) and F1-54 (54%), by the shares that they stand for at 300 K. The other 4% of the polymorph is left out, and may differ. Each is treated as a perfect crystal, so the scattering by disorder among them is left out.

### Ordering F1-1

#### The bands

The cell, in Å, is the one relaxed in r²SCAN+rVV10, with 14 atoms. Tensors below are in its Cartesian frame, directions in square brackets are the nearest short multiples of its vectors, within 8°, and k-points are fractions of its reciprocal vectors.

```
    0.0000    -3.9067     0.0000
   -3.9274     0.0000     0.0049
    1.7506     0.0000   -21.3923
```

The density was found in r²SCAN without spin–orbit coupling, in VASP, with plane waves to 500 eV on a 7×7×2 mesh. rVV10, which serves the forces, is left out.

VASP printed these iterations, with the energy, its change and the residuals:

```
       N       E                     dE             d eps       ncg     rms          rms(c)
DAV:   1    -0.166173293063E+03   -0.16617E+03   -0.30461E+00  9152   0.325E+01    0.215E+00
DAV:   2    -0.166115931977E+03    0.57361E-01   -0.66466E-01  8840   0.211E+01    0.113E+00
DAV:   3    -0.166130973097E+03   -0.15041E-01   -0.13663E-01  9880   0.560E+00    0.626E-01
DAV:   4    -0.166131415003E+03   -0.44191E-03   -0.17524E-02  9176   0.384E+00    0.173E-01
DAV:   5    -0.166131555733E+03   -0.14073E-03   -0.48551E-03  9928   0.116E+00    0.499E-02
DAV:   6    -0.166131577935E+03   -0.22202E-04   -0.81221E-04  8248   0.533E-01    0.270E-02
DAV:   7    -0.166131575752E+03    0.21835E-05   -0.18377E-04  5720   0.371E-01    0.117E-02
DAV:   8    -0.166131575352E+03    0.39976E-06   -0.33364E-05  4016   0.191E-01    0.490E-03
DAV:   9    -0.166131578724E+03   -0.33717E-05   -0.24467E-05  3704   0.822E-02    0.318E-03
DAV:  10    -0.166131578206E+03    0.51732E-06   -0.11460E-05  3576   0.821E-02
   1 F= -.16613158E+03 E0= -.16613158E+03  d E =-.108577E-10
```

Transport needs the bands' slopes within a few kT of each edge, which a uniform mesh smooths over where a valley is narrow. So the levels were found on a 10×10×2 mesh, and its spacing was then halved, up to three times, wherever a band bends sharply near an edge. That gave 491 distinct k-points, 72 of them on the uniform mesh. 5 valence and 3 conduction bands come within 1.2 eV of the edges, and BoltzTraP2 fitted each by a Fourier series that reaches 158 Å in real space. The density, the levels and the fit took 1074 s on 16 CPUs (AMD EPYC).

These are the levels in eV that VASP returned at the 160 k-points that come nearest to either edge, with the nearest first. V1 is the highest valence level and C1 the lowest conduction level.

| k | V3 | V2 | V1 | C1 | C2 | C3 |
| --- | --- | --- | --- | --- | --- | --- |
| (0, 0.325, −0.25) | 1.9548 | 2.2375 | 2.8660 | 4.4106 | 5.8058 | 5.9624 |
| (0, 0.325, −0.125) | 1.9553 | 2.2375 | 2.8662 | 4.4106 | 5.8058 | 5.9623 |
| (0, 0.325, 0) | 1.9535 | 2.2375 | 2.8659 | 4.4109 | 5.8058 | 5.9734 |
| (0, 0.325, −0.375) | 1.9525 | 2.2375 | 2.8655 | 4.4110 | 5.8058 | 5.9738 |
| (0, 0.325, 0.125) | 1.9506 | 2.2375 | 2.8653 | 4.4114 | 5.8058 | 5.9927 |
| (0, 0.325, 0.5) | 1.9496 | 2.2375 | 2.8649 | 4.4114 | 5.8058 | 5.9934 |
| (0, 0.325, 0.25) | 1.9483 | 2.2375 | 2.8648 | 4.4118 | 5.8058 | 6.0111 |
| (0, 0.325, 0.375) | 1.9478 | 2.2375 | 2.8646 | 4.4118 | 5.8058 | 6.0115 |
| (0, 0.3, 0.125) | 1.9669 | 2.2733 | 2.8467 | 4.4174 | 5.9385 | 5.9658 |
| (0, 0.3, 0) | 1.9700 | 2.2733 | 2.8472 | 4.4175 | 5.9385 | 5.9497 |
| (0, 0.3, 0.25) | 1.9637 | 2.2733 | 2.8463 | 4.4175 | 5.9385 | 5.9786 |
| (0, 0.3, 0.375) | 1.9625 | 2.2733 | 2.8462 | 4.4176 | 5.9385 | 5.9772 |
| (0, 0.3, −0.125) | 1.9713 | 2.2733 | 2.8475 | 4.4177 | 5.9385 | 5.9392 |
| (0, 0.3, 0.5) | 1.9638 | 2.2733 | 2.8465 | 4.4178 | 5.9385 | 5.9629 |
| (0, 0.3, −0.25) | 1.9700 | 2.2733 | 2.8474 | 4.4178 | 5.9383 | 5.9385 |
| (0, 0.3, −0.375) | 1.9669 | 2.2733 | 2.8470 | 4.4179 | 5.9385 | 5.9472 |
| (0.025, 0.325, −0.125) | 1.9486 | 2.2176 | 2.8697 | 4.4443 | 5.7638 | 5.9914 |
| (0.025, 0.325, −0.25) | 1.9482 | 2.2176 | 2.8696 | 4.4444 | 5.7635 | 5.9926 |
| (0.05, 0.3, −0.25) | 1.9310 | 2.2022 | 2.8694 | 4.5391 | 5.7929 | 6.0489 |
| (0.025, 0.325, 0) | 1.9471 | 2.2175 | 2.8694 | 4.4447 | 5.7641 | 6.0011 |
| (0.05, 0.3, 0) | 1.9308 | 2.2019 | 2.8692 | 4.5389 | 5.7944 | 6.0538 |
| (0.025, 0.325, −0.375) | 1.9463 | 2.2175 | 2.8691 | 4.4447 | 5.7633 | 6.0046 |
| (0.025, 0.325, 0.125) | 1.9448 | 2.2174 | 2.8689 | 4.4451 | 5.7642 | 6.0195 |
| (0.05, 0.3, 0.5) | 1.9281 | 2.2010 | 2.8687 | 4.5391 | 5.7924 | 6.0727 |
| (0.025, 0.325, 0.5) | 1.9439 | 2.2174 | 2.8686 | 4.4451 | 5.7634 | 6.0238 |
| (0.05, 0.3, 0.25) | 1.9278 | 2.2007 | 2.8685 | 4.5389 | 5.7939 | 6.0800 |
| (0.025, 0.325, 0.25) | 1.9428 | 2.2174 | 2.8684 | 4.4454 | 5.7641 | 6.0381 |
| (0.025, 0.325, 0.375) | 1.9425 | 2.2174 | 2.8683 | 4.4454 | 5.7637 | 6.0405 |
| (0.025, 0.35, −0.125) | 1.9387 | 2.1781 | 2.8675 | 4.4579 | 5.6408 | 6.0133 |
| (0.025, 0.35, 0) | 1.9377 | 2.1781 | 2.8674 | 4.4585 | 5.6409 | 6.0205 |
| (0.025, 0.35, −0.25) | 1.9390 | 2.1781 | 2.8674 | 4.4577 | 5.6407 | 6.0162 |
| (0, 0.35, −0.125) | 1.9431 | 2.1977 | 2.8672 | 4.4215 | 5.6811 | 5.9863 |
| (0.025, 0.35, 0.125) | 1.9365 | 2.1781 | 2.8672 | 4.4592 | 5.6409 | 6.0365 |
| (0, 0.35, 0) | 1.9417 | 2.1977 | 2.8671 | 4.4222 | 5.6811 | 5.9943 |
| (0, 0.35, −0.25) | 1.9434 | 2.1977 | 2.8671 | 4.4213 | 5.6811 | 5.9885 |
| (0.025, 0.35, −0.375) | 1.9383 | 2.1782 | 2.8671 | 4.4580 | 5.6407 | 6.0287 |
| (0.025, 0.35, 0.25) | 1.9358 | 2.1781 | 2.8669 | 4.4595 | 5.6409 | 6.0556 |
| (0, 0.35, 0.125) | 1.9402 | 2.1977 | 2.8668 | 4.4229 | 5.6811 | 6.0112 |
| (0.025, 0.35, 0.5) | 1.9371 | 2.1782 | 2.8668 | 4.4587 | 5.6407 | 6.0474 |
| (0, 0.35, −0.375) | 1.9425 | 2.1977 | 2.8667 | 4.4217 | 5.6811 | 6.0006 |
| (0.025, 0.35, 0.375) | 1.9361 | 2.1782 | 2.8667 | 4.4593 | 5.6408 | 6.0619 |
| (0, 0.35, 0.25) | 1.9393 | 2.1977 | 2.8664 | 4.4233 | 5.6811 | 6.0304 |
| (0, 0.35, 0.5) | 1.9410 | 2.1977 | 2.8664 | 4.4224 | 5.6811 | 6.0195 |
| (0, 0.35, 0.375) | 1.9396 | 2.1977 | 2.8663 | 4.4231 | 5.6811 | 6.0353 |
| (0.1, 0.3, −0.25) | 1.7511 | 2.0895 | 2.8659 | 4.8832 | 5.5648 | 6.2680 |
| (0.1, 0.3, 0) | 1.7509 | 2.0891 | 2.8658 | 4.8832 | 5.5649 | 6.2705 |
| (0.1, 0.3, 0.5) | 1.7512 | 2.0878 | 2.8656 | 4.8831 | 5.5644 | 6.2823 |
| (0.1, 0.3, 0.25) | 1.7510 | 2.0874 | 2.8656 | 4.8831 | 5.5645 | 6.2855 |
| (0.05, 0.35, 0) | 1.9103 | 2.1299 | 2.8637 | 4.5646 | 5.5445 | 6.0892 |
| (0.05, 0.35, −0.25) | 1.9110 | 2.1302 | 2.8635 | 4.5640 | 5.5443 | 6.0877 |
| (0.05, 0.35, 0.25) | 1.9092 | 2.1300 | 2.8633 | 4.5654 | 5.5444 | 6.1215 |
| (0.05, 0.35, 0.5) | 1.9099 | 2.1303 | 2.8632 | 4.5648 | 5.5442 | 6.1180 |
| (0.125, 0.25, −0.375) | 1.7639 | 2.0910 | 2.8610 | 5.0694 | 5.7124 | 6.3298 |
| (0.125, 0.25, −0.125) | 1.7634 | 2.0923 | 2.8610 | 5.0694 | 5.7121 | 6.3388 |
| (0.125, 0.25, 0) | 1.7636 | 2.0920 | 2.8609 | 5.0694 | 5.7122 | 6.3380 |
| (0.125, 0.25, 0.125) | 1.7640 | 2.0912 | 2.8609 | 5.0694 | 5.7125 | 6.3334 |
| (0.125, 0.25, 0.375) | 1.7645 | 2.0898 | 2.8609 | 5.0693 | 5.7128 | 6.3250 |
| (0.125, 0.25, 0.5) | 1.7643 | 2.0901 | 2.8609 | 5.0694 | 5.7127 | 6.3257 |
| (0.1, 0.25, 0.5) | 1.8388 | 2.1392 | 2.8597 | 4.8671 | 5.8149 | 6.2081 |
| (0.1, 0.25, −0.25) | 1.8377 | 2.1418 | 2.8597 | 4.8675 | 5.8147 | 6.2156 |
| (0.1, 0.25, 0) | 1.8372 | 2.1423 | 2.8596 | 4.8673 | 5.8145 | 6.2197 |
| (0.1, 0.25, 0.25) | 1.8383 | 2.1396 | 2.8596 | 4.8669 | 5.8147 | 6.2119 |
| (0, 0.375, 0.25) | 1.9350 | 2.1543 | 2.8561 | 4.4480 | 5.5678 | 6.0381 |
| (0, 0.375, 0.125) | 1.9344 | 2.1543 | 2.8560 | 4.4478 | 5.5678 | 6.0219 |
| (0, 0.375, 0.375) | 1.9357 | 2.1543 | 2.8559 | 4.4476 | 5.5678 | 6.0507 |
| (0, 0.375, 0) | 1.9342 | 2.1543 | 2.8558 | 4.4473 | 5.5678 | 6.0119 |
| (0, 0.375, 0.5) | 1.9359 | 2.1543 | 2.8556 | 4.4469 | 5.5678 | 6.0450 |
| (0, 0.375, −0.125) | 1.9345 | 2.1543 | 2.8555 | 4.4466 | 5.5678 | 6.0103 |
| (0, 0.375, −0.375) | 1.9357 | 2.1543 | 2.8554 | 4.4464 | 5.5678 | 6.0297 |
| (0, 0.375, −0.25) | 1.9351 | 2.1543 | 2.8553 | 4.4462 | 5.5678 | 6.0168 |
| (0.025, 0.3, −0.125) | 1.9630 | 2.2534 | 2.8546 | 4.4482 | 5.8843 | 5.9806 |
| (0.025, 0.3, −0.25) | 1.9619 | 2.2533 | 2.8545 | 4.4484 | 5.8829 | 5.9819 |
| (0.025, 0.3, 0) | 1.9618 | 2.2533 | 2.8543 | 4.4481 | 5.8864 | 5.9878 |
| (0.125, 0.275, 0) | 1.6937 | 2.0671 | 2.8543 | 5.0869 | 5.5879 | 6.3745 |
| (0.125, 0.275, 0.5) | 1.6944 | 2.0657 | 2.8543 | 5.0868 | 5.5878 | 6.3707 |
| (0.125, 0.275, −0.125) | 1.6935 | 2.0675 | 2.8543 | 5.0869 | 5.5878 | 6.3741 |
| (0.125, 0.275, 0.375) | 1.6946 | 2.0653 | 2.8542 | 5.0867 | 5.5879 | 6.3711 |
| (0.025, 0.3, −0.375) | 1.9594 | 2.2532 | 2.8541 | 4.4484 | 5.8832 | 5.9910 |
| (0.025, 0.3, 0.125) | 1.9592 | 2.2531 | 2.8538 | 4.4480 | 5.8879 | 6.0016 |
| (0.025, 0.375, 0.25) | 1.9329 | 2.1358 | 2.8538 | 4.4861 | 5.5279 | 6.0629 |
| (0.025, 0.375, 0.125) | 1.9325 | 2.1356 | 2.8537 | 4.4860 | 5.5278 | 6.0473 |
| (0.025, 0.3, 0.5) | 1.9567 | 2.2530 | 2.8536 | 4.4484 | 5.8847 | 6.0047 |
| (0.025, 0.375, 0.375) | 1.9334 | 2.1358 | 2.8536 | 4.4858 | 5.5279 | 6.0760 |
| (0.025, 0.3, 0.25) | 1.9566 | 2.2530 | 2.8535 | 4.4481 | 5.8879 | 6.0146 |
| (0.025, 0.375, 0) | 1.9323 | 2.1355 | 2.8535 | 4.4855 | 5.5277 | 6.0381 |
| (0.025, 0.3, 0.375) | 1.9555 | 2.2530 | 2.8534 | 4.4482 | 5.8866 | 6.0160 |
| (0.025, 0.375, 0.5) | 1.9336 | 2.1358 | 2.8533 | 4.4852 | 5.5278 | 6.0718 |
| (0.025, 0.375, −0.125) | 1.9325 | 2.1355 | 2.8532 | 4.4848 | 5.5276 | 6.0372 |
| (0.025, 0.375, −0.375) | 1.9334 | 2.1356 | 2.8531 | 4.4846 | 5.5277 | 6.0571 |
| (0.025, 0.375, −0.25) | 1.9330 | 2.1355 | 2.8530 | 4.4845 | 5.5276 | 6.0441 |
| (0, 0.275, 0.25) | 1.9870 | 2.3052 | 2.8079 | 4.4417 | 5.9337 | 6.0753 |
| (0, 0.275, 0.375) | 1.9854 | 2.3052 | 2.8080 | 4.4419 | 5.9311 | 6.0753 |
| (0, 0.275, 0.125) | 1.9895 | 2.3051 | 2.8080 | 4.4421 | 5.9295 | 6.0753 |
| (0, 0.275, 0.5) | 1.9857 | 2.3052 | 2.8081 | 4.4425 | 5.9236 | 6.0753 |
| (0, 0.275, 0) | 1.9915 | 2.3051 | 2.8081 | 4.4427 | 5.9215 | 6.0753 |
| (0, 0.275, −0.375) | 1.9877 | 2.3051 | 2.8082 | 4.4431 | 5.9160 | 6.0753 |
| (0, 0.275, −0.125) | 1.9917 | 2.3051 | 2.8083 | 4.4433 | 5.9147 | 6.0753 |
| (0, 0.275, −0.25) | 1.9902 | 2.3051 | 2.8083 | 4.4435 | 5.9125 | 6.0753 |
| (0.125, 0.225, 0) | 1.8317 | 2.1177 | 2.8405 | 5.0659 | 5.8181 | 6.2849 |
| (0.125, 0.225, 0.125) | 1.8318 | 2.1171 | 2.8405 | 5.0660 | 5.8186 | 6.2803 |
| (0.125, 0.225, 0.25) | 1.8319 | 2.1164 | 2.8405 | 5.0661 | 5.8193 | 6.2749 |
| (0.125, 0.225, 0.375) | 1.8320 | 2.1159 | 2.8405 | 5.0661 | 5.8199 | 6.2718 |
| (0.125, 0.225, 0.5) | 1.8319 | 2.1160 | 2.8405 | 5.0661 | 5.8200 | 6.2726 |
| (0.125, 0.225, −0.375) | 1.8318 | 2.1166 | 2.8405 | 5.0660 | 5.8195 | 6.2770 |
| (0.125, 0.225, −0.25) | 1.8316 | 2.1173 | 2.8405 | 5.0659 | 5.8188 | 6.2826 |
| (0.125, 0.225, −0.125) | 1.8316 | 2.1178 | 2.8405 | 5.0658 | 5.8182 | 6.2860 |
| (0, 0.4, 0.25) | 1.9335 | 2.1078 | 2.8388 | 4.4803 | 5.4695 | 6.0381 |
| (0, 0.4, 0.375) | 1.9339 | 2.1078 | 2.8386 | 4.4800 | 5.4695 | 6.0575 |
| (0, 0.4, 0.125) | 1.9320 | 2.1078 | 2.8384 | 4.4805 | 5.4695 | 6.0260 |
| (0, 0.4, 0.5) | 1.9330 | 2.1078 | 2.8379 | 4.4797 | 5.4695 | 6.0695 |
| (0, 0.4, 0) | 1.9303 | 2.1078 | 2.8376 | 4.4804 | 5.4695 | 6.0238 |
| (0, 0.4, −0.375) | 1.9313 | 2.1078 | 2.8371 | 4.4795 | 5.4695 | 6.0595 |
| (0, 0.4, −0.125) | 1.9293 | 2.1078 | 2.8369 | 4.4800 | 5.4695 | 6.0304 |
| (0, 0.4, −0.25) | 1.9298 | 2.1078 | 2.8366 | 4.4797 | 5.4695 | 6.0435 |
| (0.15, 0.225, −0.125) | 1.7788 | 2.0688 | 2.8356 | 5.2686 | 5.7328 | 6.3935 |
| (0.15, 0.225, 0) | 1.7791 | 2.0687 | 2.8355 | 5.2688 | 5.7330 | 6.3924 |
| (0.15, 0.225, 0.125) | 1.7794 | 2.0684 | 2.8355 | 5.2690 | 5.7336 | 6.3887 |
| (0.15, 0.225, 0.25) | 1.7795 | 2.0681 | 2.8355 | 5.2691 | 5.7341 | 6.3847 |
| (0.15, 0.225, 0.375) | 1.7795 | 2.0679 | 2.8355 | 5.2691 | 5.7344 | 6.3826 |
| (0.15, 0.225, 0.5) | 1.7792 | 2.0681 | 2.8355 | 5.2690 | 5.7341 | 6.3835 |
| (0.15, 0.225, −0.375) | 1.7789 | 2.0684 | 2.8355 | 5.2688 | 5.7336 | 6.3870 |
| (0.15, 0.225, −0.25) | 1.7787 | 2.0687 | 2.8355 | 5.2687 | 5.7331 | 6.3911 |
| (0.025, 0.4, 0.25) | 1.9314 | 2.0913 | 2.8344 | 4.5197 | 5.4294 | 6.0630 |
| (0.025, 0.4, 0.375) | 1.9316 | 2.0914 | 2.8342 | 4.5194 | 5.4294 | 6.0817 |
| (0.025, 0.4, 0.125) | 1.9304 | 2.0911 | 2.8340 | 4.5198 | 5.4293 | 6.0522 |
| (0.025, 0.4, 0.5) | 1.9310 | 2.0912 | 2.8335 | 4.5191 | 5.4293 | 6.0952 |
| (0.025, 0.4, 0) | 1.9292 | 2.0909 | 2.8332 | 4.5197 | 5.4291 | 6.0511 |
| (0.15, 0.25, 0) | 1.7072 | 2.0429 | 2.8331 | 5.2904 | 5.6238 | 6.4473 |
| (0.15, 0.25, −0.25) | 1.7069 | 2.0430 | 2.8331 | 5.2903 | 5.6236 | 6.4454 |
| (0.15, 0.25, 0.125) | 1.7077 | 2.0425 | 2.8331 | 5.2905 | 5.6241 | 6.4430 |
| (0.15, 0.25, −0.125) | 1.7069 | 2.0431 | 2.8331 | 5.2903 | 5.6235 | 6.4483 |
| (0.15, 0.25, 0.25) | 1.7082 | 2.0422 | 2.8330 | 5.2905 | 5.6244 | 6.4383 |
| (0.15, 0.25, 0.5) | 1.7079 | 2.0423 | 2.8330 | 5.2905 | 5.6242 | 6.4367 |
| (0.15, 0.25, 0.375) | 1.7082 | 2.0421 | 2.8330 | 5.2905 | 5.6244 | 6.4358 |
| (0.15, 0.25, −0.375) | 1.7073 | 2.0426 | 2.8330 | 5.2904 | 5.6238 | 6.4406 |
| (0.025, 0.4, −0.375) | 1.9298 | 2.0910 | 2.8327 | 4.5190 | 5.4292 | 6.0873 |
| (0.025, 0.4, −0.125) | 1.9286 | 2.0908 | 2.8326 | 4.5194 | 5.4290 | 6.0584 |
| (0.025, 0.4, −0.25) | 1.9289 | 2.0908 | 2.8323 | 4.5191 | 5.4290 | 6.0718 |
| (0, 0.425, 0.25) | 1.9331 | 2.0594 | 2.8196 | 4.5144 | 5.3893 | 6.0354 |
| (0, 0.425, 0.375) | 1.9329 | 2.0594 | 2.8193 | 4.5142 | 5.3893 | 6.0544 |
| (0, 0.425, 0.125) | 1.9315 | 2.0594 | 2.8189 | 4.5147 | 5.3893 | 6.0271 |
| (0.025, 0.275, −0.25) | 1.9816 | 2.2852 | 2.8189 | 4.4707 | 5.9202 | 6.0544 |
| (0.025, 0.275, −0.125) | 1.9829 | 2.2853 | 2.8189 | 4.4706 | 5.9227 | 6.0531 |
| (0.025, 0.275, 0.25) | 1.9788 | 2.2848 | 2.8185 | 4.4691 | 5.9369 | 6.0567 |
| (0.025, 0.275, −0.375) | 1.9795 | 2.2850 | 2.8188 | 4.4704 | 5.9223 | 6.0562 |
| (0.025, 0.275, 0.375) | 1.9776 | 2.2847 | 2.8185 | 4.4692 | 5.9340 | 6.0583 |
| (0.025, 0.275, 0) | 1.9826 | 2.2852 | 2.8187 | 4.4700 | 5.9286 | 6.0529 |
| (0.025, 0.275, 0.5) | 1.9779 | 2.2848 | 2.8187 | 4.4698 | 5.9279 | 6.0579 |
| (0.025, 0.275, 0.125) | 1.9809 | 2.2850 | 2.8186 | 4.4694 | 5.9346 | 6.0542 |
| (0, 0.425, 0.5) | 1.9311 | 2.0594 | 2.8183 | 4.5144 | 5.3893 | 6.0775 |
| (0, 0.425, 0) | 1.9291 | 2.0594 | 2.8177 | 4.5150 | 5.3893 | 6.0299 |
| (0.05, 0.4, 0.25) | 1.8961 | 2.0576 | 2.8175 | 4.6329 | 5.3323 | 6.1302 |
| (0, 0.425, −0.375) | 1.9287 | 2.0594 | 2.8171 | 4.5147 | 5.3893 | 6.0776 |
| (0.05, 0.4, 0.5) | 1.8959 | 2.0573 | 2.8168 | 4.6324 | 5.3321 | 6.1616 |
| (0.05, 0.4, 0) | 1.8956 | 2.0563 | 2.8167 | 4.6329 | 5.3318 | 6.1224 |
| (0, 0.425, −0.125) | 1.9273 | 2.0594 | 2.8167 | 4.5151 | 5.3893 | 6.0418 |
| (0, 0.425, −0.25) | 1.9271 | 2.0594 | 2.8165 | 4.5150 | 5.3893 | 6.0596 |
| (0.05, 0.4, −0.25) | 1.8954 | 2.0560 | 2.8159 | 4.6324 | 5.3316 | 6.1445 |
| (0.025, 0.425, 0.25) | 1.9281 | 2.0472 | 2.8135 | 4.5544 | 5.3489 | 6.0607 |
| (0.025, 0.425, 0.375) | 1.9280 | 2.0472 | 2.8133 | 4.5542 | 5.3489 | 6.0785 |

BoltzTraP2 returned 2.8775 eV for the valence band's top and 4.4105 eV for the conduction band's bottom. Their difference is a gap of 1.533 eV, against 1.528 eV in the run that relaxed the cell, which had rVV10 and other settings. A semilocal gap is too narrow, and a hybrid functional widens it by mixing in exact exchange. In separate runs in our DFT code, the dielectric-dependent hybrid of r²SCAN made this state's gap 0.823 eV wider than r²SCAN did, so for transport the two sides were moved that much further apart. That matters only for carriers that heat excites across it, and leaves the masses as they are.

A series can swing between its points, so 28 further k-points beside the edges were calculated and kept out of the fit:

| k | V1 calculated | V1 fitted | C1 calculated | C1 fitted |
| --- | --- | --- | --- | --- |
| (0.003, −0.007, 0.479) | 2.4449 | 2.4448 | 4.4804 | 4.4804 |
| (−0.016, −0.005, −0.444) | 2.4411 | 2.4419 | 4.4882 | 4.4884 |
| (−0.01, 0.019, 0.359) | 2.4428 | 2.4424 | 4.4947 | 4.4949 |
| (−0.041, 0.035, −0.387) | 2.4170 | 2.4196 | 4.5712 | 4.5710 |
| (0.003, 0.293, −0.022) | 2.8385 | 2.8384 | 4.4233 | 4.4233 |
| (−0.016, 0.295, 0.056) | 2.8439 | 2.8438 | 4.4329 | 4.4329 |
| (−0.01, 0.319, −0.141) | 2.8642 | 2.8642 | 4.4155 | 4.4156 |
| (−0.041, 0.335, 0.114) | 2.8716 | 2.8717 | 4.5066 | 4.5056 |
| (0.003, 0.293, 0.479) | 2.8378 | 2.8378 | 4.4233 | 4.4233 |
| (−0.016, 0.295, −0.444) | 2.8437 | 2.8436 | 4.4333 | 4.4333 |
| (−0.01, 0.319, 0.359) | 2.8627 | 2.8627 | 4.4165 | 4.4166 |
| (−0.041, 0.335, −0.387) | 2.8716 | 2.8717 | 4.5060 | 4.5050 |
| (0.003, 0.393, −0.022) | 2.8430 | 2.8430 | 4.4710 | 4.4711 |
| (−0.016, 0.395, 0.056) | 2.8405 | 2.8405 | 4.4888 | 4.4894 |
| (−0.01, 0.419, −0.141) | 2.8205 | 2.8205 | 4.5131 | 4.5132 |
| (−0.041, 0.435, 0.114) | 2.7928 | 2.7927 | 4.6329 | 4.6340 |
| (0.003, 0.393, 0.479) | 2.8434 | 2.8434 | 4.4705 | 4.4706 |
| (−0.016, 0.395, −0.444) | 2.8400 | 2.8401 | 4.4879 | 4.4885 |
| (−0.01, 0.419, 0.359) | 2.8231 | 2.8231 | 4.5124 | 4.5125 |
| (−0.041, 0.435, −0.387) | 2.7915 | 2.7915 | 4.6332 | 4.6343 |
| (0.103, 0.293, −0.022) | 2.8678 | 2.8677 | 4.9024 | 4.8976 |
| (0.084, 0.295, 0.056) | 2.8770 | 2.8767 | 4.7519 | 4.7476 |
| (0.09, 0.319, −0.141) | 2.8601 | 2.8602 | 4.8186 | 4.8259 |
| (0.059, 0.335, 0.114) | 2.8693 | 2.8694 | 4.6040 | 4.6080 |
| (0.103, 0.293, 0.479) | 2.8676 | 2.8675 | 4.9023 | 4.8975 |
| (0.084, 0.295, −0.444) | 2.8770 | 2.8766 | 4.7520 | 4.7476 |
| (0.09, 0.319, 0.359) | 2.8597 | 2.8597 | 4.8188 | 4.8261 |
| (0.059, 0.335, −0.387) | 2.8692 | 2.8693 | 4.6036 | 4.6076 |

Over all the bands, weighted by how near each level is to its edge, the root mean square miss is 0.6 meV. The series overshoots the calculated edges by 8 meV at most.

#### Valleys and band edges

A valley is a minimum of a band's distance from the gap. Minima with a barrier of under 15 meV between them count as one valley, which is placed at a point of symmetry if it holds one, and its depth is that of its lowest point. These lie within 0.3 eV of their edge. Copies are those that symmetry makes, less any that are joined in that way, and more copies or bands hold more carriers at the same energy.

| Carriers | k | Depth (eV) | Copies | Bands |
| --- | --- | --- | --- | --- |
| holes | (0.073, 0.302, −0.208) | 0.000 | 2 | 1 |
| electrons | (0, 0.323, −0.208) | 0.000 | 2 | 1 |
| electrons | (0, 0, 0.5) | 0.068 | 1 | 1 |
| electrons | (0.219, 0.5, −0.083) | 0.224 | 2 | 1 |

The highest valence band is 1.35 eV wide among the calculated points, and the lowest conduction band 1.08 eV.

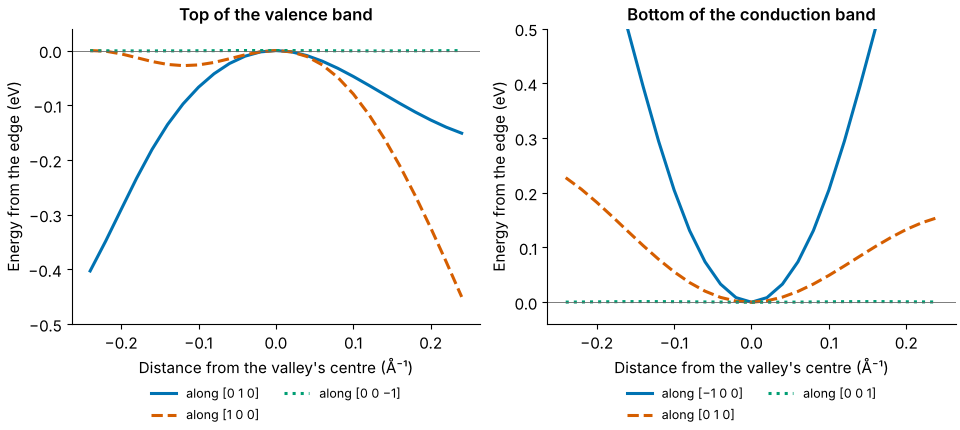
The interpolated bands of ordering F1-1 of Zn5SbSe4SCl3 (F1) near each edge, in r²SCAN, along the three principal axes of that side's conductivity. Thick lines are the band at the edge, and thin ones any of the next three that come into view. The two panels have their own scales.

The band at the holes' edge, in eV from that edge, through k = (0.073, 0.302, −0.208):

| Distance (Å⁻¹) | Along [0 1 0] | Along [1 0 0] | Along [0 0 −1] |
| --- | --- | --- | --- |
| −0.24 | −0.4029 | −0.0001 | −0.0003 |
| −0.22 | −0.3485 | −0.0012 | −0.0004 |
| −0.20 | −0.2907 | −0.0061 | −0.0006 |
| −0.18 | −0.2334 | −0.0130 | −0.0007 |
| −0.16 | −0.1807 | −0.0201 | −0.0007 |
| −0.14 | −0.1353 | −0.0254 | −0.0006 |
| −0.12 | −0.0976 | −0.0276 | −0.0006 |
| −0.10 | −0.0670 | −0.0263 | −0.0004 |
| −0.08 | −0.0425 | −0.0218 | −0.0003 |
| −0.06 | −0.0237 | −0.0150 | −0.0001 |
| −0.04 | −0.0104 | −0.0079 | 0.0000 |
| −0.02 | −0.0025 | −0.0023 | 0.0000 |
| 0.00 | 0.0000 | 0.0000 | 0.0000 |
| 0.02 | −0.0024 | −0.0024 | 0.0000 |
| 0.04 | −0.0092 | −0.0109 | −0.0002 |
| 0.06 | −0.0195 | −0.0263 | −0.0003 |
| 0.08 | −0.0325 | −0.0491 | −0.0005 |
| 0.10 | −0.0474 | −0.0794 | −0.0006 |
| 0.12 | −0.0635 | −0.1167 | −0.0007 |
| 0.14 | −0.0801 | −0.1607 | −0.0007 |
| 0.16 | −0.0966 | −0.2105 | −0.0006 |
| 0.18 | −0.1124 | −0.2653 | −0.0005 |
| 0.20 | −0.1270 | −0.3241 | −0.0004 |
| 0.22 | −0.1401 | −0.3861 | −0.0002 |
| 0.24 | −0.1511 | −0.4503 | −0.0001 |

Its rise is its mean move away from the gap at ±0.04 Å⁻¹, and a parabola has m/mₑ = 3.81 eV Å² × k² over that rise. These masses are the fitted series' at this one point, and the next section's average over all the warm carriers.

| Along | Rise (meV) | Mass (mₑ) |
| --- | --- | --- |
| [0 1 0] | 9.80 | 0.62 |
| [1 0 0] | 9.40 | 0.65 |
| [0 0 −1] | 0.10 | flat |

The band at the electrons' edge, in eV from that edge, through k = (0, 0.323, −0.208):

| Distance (Å⁻¹) | Along [−1 0 0] | Along [0 1 0] | Along [0 0 1] |
| --- | --- | --- | --- |
| −0.24 | 0.8236 | 0.2276 | 0.0002 |
| −0.22 | 0.7761 | 0.2067 | 0.0004 |
| −0.20 | 0.6995 | 0.1827 | 0.0007 |
| −0.18 | 0.6039 | 0.1568 | 0.0009 |
| −0.16 | 0.4995 | 0.1300 | 0.0011 |
| −0.14 | 0.3942 | 0.1035 | 0.0012 |
| −0.12 | 0.2943 | 0.0784 | 0.0011 |
| −0.10 | 0.2052 | 0.0556 | 0.0009 |
| −0.08 | 0.1310 | 0.0359 | 0.0007 |
| −0.06 | 0.0738 | 0.0202 | 0.0005 |
| −0.04 | 0.0331 | 0.0088 | 0.0003 |
| −0.02 | 0.0084 | 0.0020 | 0.0000 |
| 0.00 | 0.0000 | 0.0000 | 0.0000 |
| 0.02 | 0.0084 | 0.0025 | 0.0000 |
| 0.04 | 0.0331 | 0.0093 | 0.0001 |
| 0.06 | 0.0738 | 0.0197 | 0.0002 |
| 0.08 | 0.1310 | 0.0332 | 0.0005 |
| 0.10 | 0.2052 | 0.0490 | 0.0007 |
| 0.12 | 0.2943 | 0.0663 | 0.0010 |
| 0.14 | 0.3942 | 0.0841 | 0.0011 |
| 0.16 | 0.4995 | 0.1017 | 0.0012 |
| 0.18 | 0.6039 | 0.1182 | 0.0010 |
| 0.20 | 0.6995 | 0.1330 | 0.0008 |
| 0.22 | 0.7761 | 0.1452 | 0.0006 |
| 0.24 | 0.8236 | 0.1545 | 0.0004 |

Its rises and masses are found in the same way.

| Along | Rise (meV) | Mass (mₑ) |
| --- | --- | --- |
| [−1 0 0] | 33.10 | 0.18 |
| [0 1 0] | 9.05 | 0.67 |
| [0 0 1] | 0.20 | flat |

#### Effective masses

The mass that counts for conduction averages over every valley and band that the carriers occupy. With one time τ between collisions, σ = ne²τ/m, so the calculated σ/τ and n give the tensor 1/m without any knowledge of τ.

For holes at 300 K, BoltzTraP2 returned these densities and conductivities, with σ/τ in 10¹⁶ S/(m s):

| Fermi level into the band (eV) | Holes per cm³ | xx | xy | xz | yy | yz | zz |
| --- | --- | --- | --- | --- | --- | --- | --- |
| −0.250 | 1.37×10¹⁶ | 0.0546 | 0.0000 | −0.0001 | 0.0473 | 0.0000 | 0.0000 |
| −0.230 | 2.97×10¹⁶ | 0.1182 | 0.0000 | −0.0002 | 0.1026 | 0.0000 | 0.0000 |
| −0.210 | 6.44×10¹⁶ | 0.2563 | 0.0000 | −0.0003 | 0.2223 | 0.0000 | 0.0000 |
| −0.190 | 1.39×10¹⁷ | 0.5554 | 0.0000 | −0.0007 | 0.4818 | 0.0000 | 0.0001 |
| −0.170 | 3.02×10¹⁷ | 1.2035 | 0.0000 | −0.0016 | 1.0439 | 0.0000 | 0.0002 |
| −0.150 | 6.54×10¹⁷ | 2.6063 | 0.0000 | −0.0034 | 2.2608 | 0.0000 | 0.0004 |
| −0.130 | 1.42×10¹⁸ | 5.6381 | 0.0000 | −0.0073 | 4.8913 | 0.0000 | 0.0009 |
| −0.110 | 3.06×10¹⁸ | 12.1685 | 0.0000 | −0.0158 | 10.5592 | 0.0000 | 0.0020 |
| −0.090 | 6.57×10¹⁸ | 26.1331 | 0.0000 | −0.0340 | 22.6884 | 0.0000 | 0.0043 |
| −0.070 | 1.40×10¹⁹ | 55.5415 | 0.0000 | −0.0722 | 48.2727 | 0.0000 | 0.0090 |
| −0.050 | 2.91×10¹⁹ | 115.5680 | 0.0000 | −0.1500 | 100.6770 | 0.0000 | 0.0183 |
| −0.030 | 5.83×10¹⁹ | 230.9490 | 0.0000 | −0.2991 | 202.1770 | 0.0000 | 0.0348 |

Between those rows, the 1.0×10¹⁷ holes per cm³ of a net doping of 10¹⁷ have this σ/τ, in the same unit:

```
    0.3982     0.0000    -0.0005
    0.0000     0.3454     0.0000
   -0.0005     0.0000     0.0001
```

Dividing by ne²/mₑ = 0.2818, also in that unit, gives 1/m in 1/mₑ:

```
    1.413     0.000    -0.002
    0.000     1.226     0.000
   -0.002     0.000     0.000
```

Its principal masses are 0.71 along [0 −1 0], 0.82 along [−1 0 0] and over 30 along [0 0 −1]. The conductivity mass of grains side by side is their harmonic mean, 1.14 mₑ. The Fermi level lies 0.199 eV from the edge, inside the gap, where one parabolic band of free electrons would hold 1.16×10¹⁶ per cm³. The density-of-states mass is therefore (1.00×10¹⁷/1.16×10¹⁶)^(2/3) = 4.21 mₑ.

With four different tenths of the k-points left out of the fit, though never the two at the edges, the conductivity mass is 1.137, 1.136, 1.137 and 1.138. Its largest change, 0.0014 mₑ, is taken as the error from the sampling.

For electrons at 300 K, BoltzTraP2 returned these densities and conductivities, with σ/τ in 10¹⁶ S/(m s):

| Fermi level into the band (eV) | Electrons per cm³ | xx | xy | xz | yy | yz | zz |
| --- | --- | --- | --- | --- | --- | --- | --- |
| −0.206 | 1.30×10¹⁶ | 0.0476 | 0.0000 | 0.0000 | 0.1919 | 0.0000 | 0.0001 |
| −0.186 | 2.81×10¹⁶ | 0.1031 | 0.0000 | −0.0001 | 0.4160 | 0.0000 | 0.0002 |
| −0.166 | 6.08×10¹⁶ | 0.2234 | 0.0000 | −0.0002 | 0.9013 | 0.0000 | 0.0005 |
| −0.146 | 1.32×10¹⁷ | 0.4837 | 0.0000 | −0.0005 | 1.9519 | 0.0000 | 0.0010 |
| −0.126 | 2.85×10¹⁷ | 1.0464 | 0.0000 | −0.0010 | 4.2228 | 0.0000 | 0.0022 |
| −0.106 | 6.15×10¹⁷ | 2.2583 | 0.0000 | −0.0022 | 9.1151 | 0.0000 | 0.0047 |
| −0.086 | 1.32×10¹⁸ | 4.8493 | 0.0000 | −0.0048 | 19.5807 | 0.0000 | 0.0102 |
| −0.066 | 2.81×10¹⁸ | 10.3039 | 0.0000 | −0.0102 | 41.6414 | 0.0000 | 0.0219 |
| −0.046 | 5.87×10¹⁸ | 21.4361 | 0.0000 | −0.0212 | 86.7818 | 0.0000 | 0.0467 |
| −0.026 | 1.18×10¹⁹ | 42.8678 | 0.0000 | −0.0425 | 174.1420 | 0.0000 | 0.0982 |
| −0.006 | 2.23×10¹⁹ | 80.3421 | 0.0000 | −0.0797 | 328.3810 | 0.0000 | 0.2015 |
| +0.014 | 3.89×10¹⁹ | 137.8700 | 0.0000 | −0.1358 | 568.9630 | 0.0000 | 0.4013 |
| +0.034 | 6.18×10¹⁹ | 215.0280 | 0.0000 | −0.2078 | 898.8780 | 0.0000 | 0.7653 |
| +0.054 | 9.09×10¹⁹ | 308.3130 | 0.0000 | −0.2890 | 1308.4300 | 0.0000 | 1.3586 |

Between those rows, the 1.0×10¹⁷ electrons per cm³ of a net doping of 10¹⁷ have this σ/τ, in the same unit:

```
    0.3672     0.0000    -0.0004
    0.0000     1.4816     0.0000
   -0.0004     0.0000     0.0008
```

Dividing by ne²/mₑ = 0.2818, also in that unit, gives 1/m in 1/mₑ:

```
    1.303     0.000    -0.001
    0.000     5.258     0.000
   -0.001     0.000     0.003
```

Its principal masses are 0.19 along [−1 0 0], 0.77 along [0 −1 0] and over 30 along [0 0 −1]. The conductivity mass of grains side by side is their harmonic mean, 0.457 mₑ. The Fermi level lies 0.153 eV from the edge, inside the gap, where one parabolic band of free electrons would hold 6.71×10¹⁶ per cm³. The density-of-states mass is therefore (1.00×10¹⁷/6.71×10¹⁶)^(2/3) = 1.31 mₑ.

With four different tenths of the k-points left out of the fit, though never the two at the edges, the conductivity mass is 0.4574, 0.4564, 0.4587 and 0.4563. Its largest change, 0.0017 mₑ, is taken as the error from the sampling. BoltzTraP2's four fits and sums, for both carriers, took 40 s on 4 CPUs (Intel Xeon @ 2.80GHz).

Hotter carriers reach further from the edge, where a band is no longer a parabola and other valleys begin:

| Carriers | T (K) | Lightest | Middle | Heaviest | Conductivity mass | Density-of-states mass |
| --- | --- | --- | --- | --- | --- | --- |
| holes | 300 | 0.708 | 0.816 | over 30 | 1.14 | 4.21 |
| holes | 600 | 0.744 | 0.781 | over 30 | 1.14 | 3.08 |
| holes | 900 | 0.764 | 0.775 | over 30 | 1.15 | 2.56 |
| electrons | 300 | 0.190 | 0.767 | over 30 | 0.457 | 1.31 |
| electrons | 600 | 0.202 | 0.894 | over 30 | 0.493 | 1.16 |
| electrons | 900 | 0.221 | 1.04 | over 30 | 0.547 | 1.13 |

#### The undoped crystal

A band holds carriers as N = 2(m kT/2πħ²)^(3/2) levels at its edge would, with m the density-of-states mass above. Heat then excites nᵢ = √(N_c N_v) exp(−E_g/2kT) of each kind. The gap is 1.533 + 0.823 = 2.356 eV, with the correction from the dielectric-dependent hybrid of r²SCAN, and is kept at its value for atoms at rest. Hybrids differ in how much exact exchange they mix in, and so in the gap. In the calculation of this polymorph's optics, HSE06 widens it by 1.915 − 1.552 = 0.363 eV. That would multiply nᵢ at 300 K by exp((0.823 − 0.363) eV/2kT), which is about 7300, and shows how uncertain nᵢ is.

| T (K) | N_c (per cm³) | N_v (per cm³) | E_g/2kT | nᵢ (per cm³) | Fermi level above the valence top (eV) |
| --- | --- | --- | --- | --- | --- |
| 300 | 3.74×10¹⁹ | 2.17×10²⁰ | 45.57 | 1.46 | 1.201 |
| 600 | 8.87×10¹⁹ | 3.84×10²⁰ | 22.78 | 2.35×10¹⁰ | 1.216 |
| 900 | 1.57×10²⁰ | 5.33×10²⁰ | 15.19 | 7.33×10¹³ | 1.225 |

#### The Hall effect

With one kind of carrier alone, a Hall measurement gives n/r in place of the carriers' density n. With one time between collisions, the factor r is 1 for a single parabolic band, and departs from it where bands are warped or where light and heavy carriers conduct together. The sums were taken on a mesh of 125×125×25. For each carrier, S is the sum of v²(−∂f/∂E) along an axis, in 1/mₑ, and A is that of the slopes times the band's curvature in the plane of two axes, in 1/mₑ². For a field along axis 3, r₃ = A₁₂/(S₁S₂), and likewise for the others. None is given where the carriers would have to move along an axis with a mass over 3, since they would hop. A time that changes with energy would raise r. The fit and these sums took 5 s on 16 CPUs (AMD EPYC).

For holes, axes 1, 2 and 3 lie along [0 1 0], [1 0 0] and [0 0 −1].

| T (K) | Per cm³ | S₁ | S₂ | S₃ | A₂₃ | A₁₃ | A₁₂ | r₃ |
| --- | --- | --- | --- | --- | --- | --- | --- | --- |
| 300 | 10¹⁷ | 1.413 | 1.227 | 2.323×10⁻⁴ | 1.548×10⁻⁴ | 1.917×10⁻⁴ | 0.4555 | 0.26 |
| 300 | 10¹⁹ | 1.412 | 1.227 | 2.281×10⁻⁴ | 1.539×10⁻⁴ | 1.827×10⁻⁴ | 0.4545 | 0.26 |
| 300 | 10²⁰ | 1.399 | 1.235 | 1.956×10⁻⁴ | 1.520×10⁻⁴ | 1.098×10⁻⁴ | 0.4448 | 0.26 |
| 600 | 10¹⁷ | 1.345 | 1.282 | 1.409×10⁻⁴ | 1.360×10⁻⁴ | 1.052×10⁻⁵ | 0.3604 | 0.21 |
| 600 | 10¹⁹ | 1.344 | 1.282 | 1.396×10⁻⁴ | 1.357×10⁻⁴ | 7.897×10⁻⁶ | 0.3591 | 0.21 |
| 600 | 10²⁰ | 1.335 | 1.290 | 1.282×10⁻⁴ | 1.329×10⁻⁴ | −1.426×10⁻⁵ | 0.3456 | 0.20 |
| 900 | 10¹⁷ | 1.309 | 1.291 | 1.202×10⁻⁴ | 9.310×10⁻⁵ | −1.339×10⁻⁴ | 0.2650 | 0.16 |
| 900 | 10¹⁹ | 1.308 | 1.291 | 1.196×10⁻⁴ | 9.250×10⁻⁵ | −1.362×10⁻⁴ | 0.2635 | 0.16 |
| 900 | 10²⁰ | 1.302 | 1.294 | 1.149×10⁻⁴ | 8.661×10⁻⁵ | −1.569×10⁻⁴ | 0.2491 | 0.15 |

For electrons, axes 1, 2 and 3 lie along [1 0 0], [0 −1 0] and [0 0 −1].

| T (K) | Per cm³ | S₁ | S₂ | S₃ | A₂₃ | A₁₃ | A₁₂ | r₃ |
| --- | --- | --- | --- | --- | --- | --- | --- | --- |
| 300 | 10¹⁷ | 5.256 | 1.303 | 0.002715 | 0.006340 | 0.009863 | 6.623 | 0.97 |
| 300 | 10¹⁹ | 5.241 | 1.292 | 0.002913 | 0.006966 | 0.01034 | 6.528 | 0.96 |
| 300 | 10²⁰ | 5.095 | 1.195 | 0.005556 | 0.01450 | 0.01766 | 5.645 | 0.93 |
| 600 | 10¹⁷ | 4.958 | 1.119 | 0.004236 | 0.01059 | 0.01294 | 5.118 | 0.92 |
| 600 | 10¹⁹ | 4.944 | 1.110 | 0.004305 | 0.01078 | 0.01308 | 5.048 | 0.92 |
| 600 | 10²⁰ | 4.812 | 1.031 | 0.004648 | 0.01167 | 0.01347 | 4.418 | 0.89 |
| 900 | 10¹⁷ | 4.524 | 0.9581 | 0.003844 | 0.009456 | 0.01072 | 3.846 | 0.89 |
| 900 | 10¹⁹ | 4.509 | 0.9519 | 0.003841 | 0.009446 | 0.01067 | 3.797 | 0.88 |
| 900 | 10²⁰ | 4.374 | 0.8981 | 0.003721 | 0.009092 | 0.009942 | 3.374 | 0.86 |

### Ordering F1-54

#### The bands

The cell, in Å, is the one relaxed in r²SCAN+rVV10, with 56 atoms. Tensors below are in its Cartesian frame, directions in square brackets are the nearest short multiples of its vectors, within 8°, and k-points are fractions of its reciprocal vectors.

```
    7.8699     0.0000     0.0140
    3.9345     7.7918     0.0065
    1.7823    -0.0084    21.4944
```

The density was found in r²SCAN without spin–orbit coupling, in VASP, with plane waves to 500 eV on a 4×4×2 mesh. rVV10, which serves the forces, is left out.

VASP printed these iterations, with the energy, its change and the residuals:

```
       N       E                     dE             d eps       ncg     rms          rms(c)
DAV:   1    -0.664647956478E+03   -0.66465E+03   -0.11408E+01 21000   0.263E+01    0.426E+00
DAV:   2    -0.664382472841E+03    0.26548E+00   -0.26336E+00 17430   0.270E+01    0.212E+00
DAV:   3    -0.664435024051E+03   -0.52551E-01   -0.89265E-01 18660   0.155E+01    0.117E+00
DAV:   4    -0.664475549697E+03   -0.40526E-01   -0.53476E-01 22530   0.787E+00    0.652E-01
DAV:   5    -0.664495163064E+03   -0.19613E-01   -0.23998E-01 23550   0.320E+00    0.233E-01
DAV:   6    -0.664496595883E+03   -0.14328E-02   -0.38440E-02 18435   0.248E+00    0.171E-01
DAV:   7    -0.664496479799E+03    0.11608E-03   -0.96209E-03 18690   0.127E+00    0.933E-02
DAV:   8    -0.664496546698E+03   -0.66900E-04   -0.72307E-03 18150   0.611E-01    0.391E-02
DAV:   9    -0.664496674498E+03   -0.12780E-03   -0.87130E-04 14715   0.431E-01    0.261E-02
DAV:  10    -0.664496614713E+03    0.59785E-04   -0.27500E-04 10485   0.206E-01    0.713E-03
DAV:  11    -0.664496629164E+03   -0.14451E-04   -0.10035E-04  9150   0.134E-01    0.351E-03
DAV:  12    -0.664496639714E+03   -0.10551E-04   -0.46167E-05  8910   0.954E-02
   1 F= -.66449664E+03 E0= -.66449664E+03  d E =-.347695E-20
```

Transport needs the bands' slopes within a few kT of each edge, which a uniform mesh smooths over where a valley is narrow. So the levels were found on a 6×6×2 mesh, and its spacing was then halved at some of the places where a band bends sharply near an edge, the sharpest first. That gave 466 distinct k-points, 40 of them on the uniform mesh. 12 valence and 7 conduction bands come within 1.2 eV of the edges, and BoltzTraP2 fitted each by a Fourier series that reaches 173 Å in real space. The density, the levels and the fit took 19965 s on 60 CPUs (AMD EPYC).

These are the levels in eV that VASP returned at the 160 k-points that come nearest to either edge, with the nearest first. V1 is the highest valence level and C1 the lowest conduction level.

| k | V3 | V2 | V1 | C1 | C2 | C3 |
| --- | --- | --- | --- | --- | --- | --- |
| (0, 0, 0.5) | 2.1230 | 2.2949 | 2.3268 | 4.4123 | 4.5866 | 4.6126 |
| (0.417, −0.417, −0.25) | 2.3679 | 2.7489 | 2.8332 | 4.6162 | 5.2303 | 5.2987 |
| (0.417, −0.167, −0.25) | 2.3682 | 2.7491 | 2.8332 | 4.6164 | 5.2317 | 5.3020 |
| (0.417, −0.417, 0) | 2.3679 | 2.7490 | 2.8330 | 4.6159 | 5.2297 | 5.2988 |
| (0.417, −0.167, 0) | 2.3682 | 2.7492 | 2.8330 | 4.6161 | 5.2312 | 5.3021 |
| (0.417, −0.417, 0.5) | 2.3680 | 2.7489 | 2.8325 | 4.6160 | 5.2311 | 5.2988 |
| (0.417, −0.167, 0.5) | 2.3683 | 2.7491 | 2.8325 | 4.6162 | 5.2325 | 5.3021 |
| (0.417, −0.417, 0.25) | 2.3680 | 2.7489 | 2.8324 | 4.6156 | 5.2305 | 5.2990 |
| (0.417, −0.167, 0.25) | 2.3682 | 2.7491 | 2.8324 | 4.6158 | 5.2320 | 5.3022 |
| (0.5, 0.5, 0) | 2.0282 | 2.8173 | 2.8321 | 5.0868 | 5.0980 | 5.2523 |
| (0.5, 0.5, 0.5) | 2.0263 | 2.8172 | 2.8321 | 5.0866 | 5.0979 | 5.2524 |
| (0.5, 0.5, 0.25) | 2.0273 | 2.8172 | 2.8321 | 5.0867 | 5.0979 | 5.2524 |
| (0.5, 0, 0) | 2.0290 | 2.8184 | 2.8312 | 5.0882 | 5.0982 | 5.2538 |
| (0.5, 0, 0.5) | 2.0274 | 2.8183 | 2.8312 | 5.0881 | 5.0981 | 5.2540 |
| (0.5, 0, 0.25) | 2.0282 | 2.8184 | 2.8312 | 5.0882 | 5.0981 | 5.2539 |
| (0.417, −0.292, 0.125) | 2.5762 | 2.5969 | 2.8063 | 4.4205 | 5.2524 | 5.3629 |
| (0.417, −0.292, 0.25) | 2.5762 | 2.5969 | 2.8059 | 4.4205 | 5.2534 | 5.3629 |
| (0.417, −0.292, 0.375) | 2.5762 | 2.5969 | 2.8058 | 4.4207 | 5.2542 | 5.3628 |
| (0.417, −0.292, 0) | 2.5763 | 2.5969 | 2.8068 | 4.4208 | 5.2518 | 5.3630 |
| (0.417, −0.292, 0.5) | 2.5763 | 2.5970 | 2.8061 | 4.4210 | 5.2543 | 5.3628 |
| (0.417, −0.292, −0.125) | 2.5763 | 2.5970 | 2.8071 | 4.4211 | 5.2519 | 5.3630 |
| (0.417, −0.292, −0.375) | 2.5763 | 2.5970 | 2.8066 | 4.4213 | 5.2537 | 5.3629 |
| (0.417, −0.292, −0.25) | 2.5763 | 2.5970 | 2.8070 | 4.4214 | 5.2527 | 5.3630 |
| (0, 0, 0.25) | 2.1298 | 2.2958 | 2.3272 | 4.4226 | 4.5867 | 4.6126 |
| (0.375, −0.333, −0.125) | 2.5911 | 2.6492 | 2.8191 | 4.4247 | 5.2489 | 5.3572 |
| (0.375, −0.333, 0) | 2.5911 | 2.6491 | 2.8187 | 4.4248 | 5.2486 | 5.3573 |
| (0.375, −0.292, 0) | 2.5912 | 2.6491 | 2.8187 | 4.4248 | 5.2490 | 5.3595 |
| (0.375, −0.292, −0.125) | 2.5912 | 2.6491 | 2.8191 | 4.4248 | 5.2493 | 5.3594 |
| (0.375, −0.333, −0.25) | 2.5911 | 2.6492 | 2.8189 | 4.4249 | 5.2498 | 5.3572 |
| (0.375, −0.292, −0.25) | 2.5913 | 2.6491 | 2.8189 | 4.4249 | 5.2502 | 5.3594 |
| (0.375, −0.333, 0.125) | 2.5910 | 2.6491 | 2.8181 | 4.4250 | 5.2489 | 5.3574 |
| (0.375, −0.333, −0.375) | 2.5912 | 2.6492 | 2.8184 | 4.4251 | 5.2506 | 5.3572 |
| (0.375, −0.292, 0.125) | 2.5912 | 2.6490 | 2.8181 | 4.4251 | 5.2493 | 5.3596 |
| (0.417, 0.5, −0.25) | 2.2287 | 2.7888 | 2.8244 | 4.9347 | 5.2034 | 5.2496 |
| (0.375, −0.292, −0.375) | 2.5913 | 2.6491 | 2.8184 | 4.4252 | 5.2511 | 5.3594 |
| (0.417, 0.5, 0) | 2.2287 | 2.7889 | 2.8243 | 4.9346 | 5.2032 | 5.2492 |
| (0.375, −0.333, 0.25) | 2.5911 | 2.6491 | 2.8175 | 4.4253 | 5.2498 | 5.3574 |
| (0.375, −0.292, 0.25) | 2.5912 | 2.6490 | 2.8175 | 4.4253 | 5.2502 | 5.3596 |
| (0.375, −0.333, 0.375) | 2.5911 | 2.6491 | 2.8174 | 4.4254 | 5.2506 | 5.3574 |
| (0.375, −0.333, 0.5) | 2.5911 | 2.6492 | 2.8178 | 4.4254 | 5.2510 | 5.3573 |
| (0.375, −0.292, 0.5) | 2.5913 | 2.6491 | 2.8178 | 4.4254 | 5.2514 | 5.3595 |
| (0.417, 0.5, 0.25) | 2.2288 | 2.7889 | 2.8241 | 4.9343 | 5.2035 | 5.2492 |
| (0.417, 0.5, 0.5) | 2.2288 | 2.7888 | 2.8241 | 4.9345 | 5.2037 | 5.2496 |
| (0.417, −0.083, −0.25) | 2.2290 | 2.7894 | 2.8241 | 4.9354 | 5.2045 | 5.2535 |
| (0.375, −0.292, 0.375) | 2.5912 | 2.6491 | 2.8174 | 4.4255 | 5.2510 | 5.3595 |
| (0.417, −0.083, 0) | 2.2289 | 2.7894 | 2.8240 | 4.9353 | 5.2043 | 5.2531 |
| (0.375, −0.375, −0.125) | 2.5321 | 2.6934 | 2.8240 | 4.4719 | 5.2361 | 5.3281 |
| (0.375, −0.25, −0.125) | 2.5323 | 2.6934 | 2.8240 | 4.4720 | 5.2371 | 5.3309 |
| (0.375, −0.375, −0.25) | 2.5322 | 2.6934 | 2.8239 | 4.4720 | 5.2368 | 5.3281 |
| (0.375, −0.25, −0.25) | 2.5324 | 2.6934 | 2.8239 | 4.4722 | 5.2378 | 5.3309 |
| (0.417, −0.083, 0.25) | 2.2291 | 2.7894 | 2.8238 | 4.9350 | 5.2046 | 5.2532 |
| (0.417, −0.083, 0.5) | 2.2291 | 2.7894 | 2.8238 | 4.9351 | 5.2047 | 5.2536 |
| (0.375, −0.375, 0) | 2.5321 | 2.6934 | 2.8237 | 4.4720 | 5.2358 | 5.3282 |
| (0.375, −0.25, 0) | 2.5323 | 2.6934 | 2.8237 | 4.4721 | 5.2368 | 5.3310 |
| (0.375, −0.375, −0.375) | 2.5322 | 2.6934 | 2.8234 | 4.4723 | 5.2375 | 5.3282 |
| (0.375, −0.25, −0.375) | 2.5324 | 2.6934 | 2.8234 | 4.4724 | 5.2385 | 5.3310 |
| (0.375, −0.375, 0.125) | 2.5320 | 2.6934 | 2.8231 | 4.4722 | 5.2360 | 5.3284 |
| (0.375, −0.25, 0.125) | 2.5323 | 2.6934 | 2.8231 | 4.4723 | 5.2370 | 5.3312 |
| (0.375, −0.375, 0.5) | 2.5322 | 2.6934 | 2.8228 | 4.4725 | 5.2378 | 5.3283 |
| (0.375, −0.25, 0.5) | 2.5324 | 2.6934 | 2.8228 | 4.4726 | 5.2388 | 5.3311 |
| (0.417, −0.375, −0.125) | 2.4418 | 2.7063 | 2.8227 | 4.5090 | 5.2409 | 5.3160 |
| (0.417, −0.208, −0.125) | 2.4421 | 2.7064 | 2.8227 | 4.5091 | 5.2421 | 5.3189 |
| (0.375, −0.375, 0.25) | 2.5321 | 2.6934 | 2.8226 | 4.4724 | 5.2367 | 5.3284 |
| (0.375, −0.25, 0.25) | 2.5323 | 2.6934 | 2.8226 | 4.4725 | 5.2377 | 5.3312 |
| (0.417, −0.375, −0.25) | 2.4419 | 2.7063 | 2.8226 | 4.5092 | 5.2415 | 5.3159 |
| (0.417, −0.208, −0.25) | 2.4421 | 2.7063 | 2.8226 | 4.5093 | 5.2427 | 5.3189 |
| (0.375, −0.375, 0.375) | 2.5321 | 2.6934 | 2.8225 | 4.4725 | 5.2374 | 5.3284 |
| (0.375, −0.25, 0.375) | 2.5324 | 2.6934 | 2.8225 | 4.4726 | 5.2385 | 5.3312 |
| (0.417, −0.208, 0) | 2.4421 | 2.7063 | 2.8225 | 4.5089 | 5.2420 | 5.3190 |
| (0.417, −0.375, 0) | 2.4418 | 2.7063 | 2.8224 | 4.5087 | 5.2408 | 5.3161 |
| (0.417, −0.375, −0.375) | 2.4419 | 2.7062 | 2.8223 | 4.5091 | 5.2423 | 5.3159 |
| (0.417, −0.208, −0.375) | 2.4422 | 2.7063 | 2.8223 | 4.5092 | 5.2434 | 5.3188 |
| (0.417, −0.375, 0.125) | 2.4418 | 2.7062 | 2.8220 | 4.5085 | 5.2412 | 5.3161 |
| (0.417, −0.208, 0.125) | 2.4421 | 2.7063 | 2.8220 | 4.5086 | 5.2424 | 5.3190 |
| (0.417, −0.375, 0.5) | 2.4419 | 2.7062 | 2.8218 | 4.5089 | 5.2427 | 5.3160 |
| (0.417, −0.208, 0.5) | 2.4422 | 2.7063 | 2.8218 | 4.5090 | 5.2439 | 5.3189 |
| (0.417, −0.375, 0.25) | 2.4419 | 2.7062 | 2.8217 | 4.5084 | 5.2420 | 5.3161 |
| (0.417, −0.208, 0.25) | 2.4421 | 2.7063 | 2.8217 | 4.5086 | 5.2432 | 5.3190 |
| (0.417, −0.375, 0.375) | 2.4419 | 2.7062 | 2.8216 | 4.5086 | 5.2426 | 5.3160 |
| (0.417, −0.208, 0.375) | 2.4422 | 2.7062 | 2.8216 | 4.5087 | 5.2438 | 5.3190 |
| (0.333, −0.333, −0.25) | 2.6208 | 2.6413 | 2.8170 | 4.4283 | 5.2486 | 5.3468 |
| (0.333, −0.333, −0.125) | 2.6208 | 2.6413 | 2.8171 | 4.4283 | 5.2477 | 5.3467 |
| (0.333, −0.333, −0.375) | 2.6208 | 2.6414 | 2.8165 | 4.4287 | 5.2491 | 5.3470 |
| (0.333, −0.333, 0) | 2.6208 | 2.6413 | 2.8168 | 4.4288 | 5.2470 | 5.3467 |
| (0.333, −0.333, 0.5) | 2.6208 | 2.6414 | 2.8160 | 4.4293 | 5.2491 | 5.3471 |
| (0.333, −0.333, 0.125) | 2.6207 | 2.6413 | 2.8163 | 4.4294 | 5.2469 | 5.3468 |
| (0.333, −0.333, 0.375) | 2.6208 | 2.6413 | 2.8157 | 4.4297 | 5.2484 | 5.3471 |
| (0.333, −0.333, 0.25) | 2.6208 | 2.6413 | 2.8158 | 4.4298 | 5.2475 | 5.3470 |
| (0.5, 0.083, 0.25) | 2.1159 | 2.7603 | 2.8195 | 4.7561 | 5.2524 | 5.2590 |
| (0.5, 0.417, 0.25) | 2.1153 | 2.7601 | 2.8195 | 4.7559 | 5.2499 | 5.2564 |
| (0.5, 0.083, 0.5) | 2.1156 | 2.7603 | 2.8194 | 4.7553 | 5.2525 | 5.2592 |
| (0.5, 0.417, 0.5) | 2.1150 | 2.7600 | 2.8194 | 4.7551 | 5.2500 | 5.2567 |
| (0.333, −0.417, −0.25) | 2.5377 | 2.6924 | 2.8193 | 4.5272 | 5.2050 | 5.2991 |
| (0.333, −0.25, −0.25) | 2.5379 | 2.6924 | 2.8193 | 4.5274 | 5.2061 | 5.3018 |
| (0.5, 0.083, 0) | 2.1160 | 2.7603 | 2.8193 | 4.7557 | 5.2524 | 5.2588 |
| (0.5, 0.083, −0.25) | 2.1157 | 2.7603 | 2.8193 | 4.7550 | 5.2525 | 5.2591 |
| (0.5, 0.417, 0) | 2.1154 | 2.7601 | 2.8193 | 4.7555 | 5.2499 | 5.2563 |
| (0.5, 0.417, −0.25) | 2.1151 | 2.7600 | 2.8193 | 4.7548 | 5.2500 | 5.2565 |
| (0.333, −0.417, 0) | 2.5376 | 2.6924 | 2.8192 | 4.5276 | 5.2040 | 5.2990 |
| (0.333, −0.25, 0) | 2.5378 | 2.6924 | 2.8192 | 4.5278 | 5.2050 | 5.3018 |
| (0.333, −0.417, 0.5) | 2.5377 | 2.6923 | 2.8185 | 4.5280 | 5.2053 | 5.2996 |
| (0.333, −0.25, 0.5) | 2.5380 | 2.6924 | 2.8185 | 4.5281 | 5.2064 | 5.3023 |
| (0.333, −0.417, 0.25) | 2.5376 | 2.6924 | 2.8184 | 4.5283 | 5.2043 | 5.2996 |
| (0.333, −0.25, 0.25) | 2.5379 | 2.6924 | 2.8184 | 4.5285 | 5.2053 | 5.3023 |
| (0.333, −0.375, −0.125) | 2.5862 | 2.6678 | 2.8183 | 4.4534 | 5.2331 | 5.3275 |
| (0.333, −0.292, −0.125) | 2.5864 | 2.6678 | 2.8182 | 4.4535 | 5.2340 | 5.3299 |
| (0.333, −0.375, −0.25) | 2.5862 | 2.6678 | 2.8181 | 4.4534 | 5.2339 | 5.3276 |
| (0.333, −0.292, −0.25) | 2.5864 | 2.6678 | 2.8181 | 4.4534 | 5.2348 | 5.3300 |
| (0.333, −0.375, 0) | 2.5861 | 2.6678 | 2.8180 | 4.4538 | 5.2325 | 5.3276 |
| (0.333, −0.292, 0) | 2.5863 | 2.6677 | 2.8180 | 4.4539 | 5.2334 | 5.3300 |
| (0.333, −0.375, −0.375) | 2.5862 | 2.6678 | 2.8177 | 4.4537 | 5.2344 | 5.3278 |
| (0.333, −0.292, −0.375) | 2.5864 | 2.6678 | 2.8177 | 4.4538 | 5.2353 | 5.3302 |
| (0.333, −0.375, 0.125) | 2.5861 | 2.6678 | 2.8175 | 4.4544 | 5.2324 | 5.3278 |
| (0.333, −0.292, 0.125) | 2.5863 | 2.6677 | 2.8175 | 4.4545 | 5.2333 | 5.3302 |
| (0.333, −0.375, 0.5) | 2.5862 | 2.6678 | 2.8172 | 4.4543 | 5.2343 | 5.3281 |
| (0.333, −0.292, 0.5) | 2.5864 | 2.6678 | 2.8172 | 4.4544 | 5.2352 | 5.3304 |
| (0.333, −0.375, 0.25) | 2.5862 | 2.6678 | 2.8170 | 4.4547 | 5.2329 | 5.3281 |
| (0.333, −0.292, 0.25) | 2.5864 | 2.6677 | 2.8170 | 4.4548 | 5.2338 | 5.3304 |
| (0.333, −0.375, 0.375) | 2.5862 | 2.6678 | 2.8169 | 4.4547 | 5.2337 | 5.3282 |
| (0.333, −0.292, 0.375) | 2.5864 | 2.6677 | 2.8169 | 4.4548 | 5.2346 | 5.3305 |
| (0, 0, 0) | 2.1395 | 2.2968 | 2.3276 | 4.4338 | 4.5869 | 4.6126 |
| (0.417, −0.333, −0.125) | 2.5152 | 2.6517 | 2.8117 | 4.4433 | 5.2488 | 5.3394 |
| (0.417, −0.25, −0.125) | 2.5154 | 2.6517 | 2.8117 | 4.4433 | 5.2495 | 5.3420 |
| (0.417, −0.333, −0.25) | 2.5153 | 2.6517 | 2.8116 | 4.4435 | 5.2495 | 5.3393 |
| (0.417, −0.25, −0.25) | 2.5154 | 2.6517 | 2.8116 | 4.4435 | 5.2502 | 5.3419 |
| (0.417, −0.25, 0) | 2.5154 | 2.6517 | 2.8115 | 4.4430 | 5.2494 | 5.3420 |
| (0.417, −0.333, 0) | 2.5152 | 2.6517 | 2.8114 | 4.4429 | 5.2487 | 5.3394 |
| (0.417, −0.333, −0.375) | 2.5153 | 2.6517 | 2.8112 | 4.4434 | 5.2505 | 5.3392 |
| (0.417, −0.25, −0.375) | 2.5154 | 2.6517 | 2.8112 | 4.4435 | 5.2512 | 5.3418 |
| (0.417, −0.333, 0.125) | 2.5152 | 2.6517 | 2.8110 | 4.4427 | 5.2492 | 5.3394 |
| (0.417, −0.25, 0.125) | 2.5154 | 2.6516 | 2.8110 | 4.4427 | 5.2499 | 5.3420 |
| (0.417, −0.333, 0.5) | 2.5153 | 2.6517 | 2.8107 | 4.4431 | 5.2510 | 5.3392 |
| (0.417, −0.25, 0.5) | 2.5154 | 2.6516 | 2.8107 | 4.4432 | 5.2517 | 5.3418 |
| (0.458, −0.292, 0.25) | 2.4905 | 2.5732 | 2.7827 | 4.4389 | 5.2518 | 5.3282 |
| (0.417, −0.25, 0.25) | 2.5154 | 2.6516 | 2.8106 | 4.4427 | 5.2509 | 5.3419 |
| (0.458, −0.25, 0.25) | 2.4907 | 2.5731 | 2.7828 | 4.4390 | 5.2522 | 5.3302 |
| (0.417, −0.333, 0.25) | 2.5152 | 2.6516 | 2.8105 | 4.4426 | 5.2502 | 5.3393 |
| (0.417, −0.25, 0.375) | 2.5154 | 2.6516 | 2.8105 | 4.4429 | 5.2516 | 5.3418 |
| (0.458, −0.292, 0.375) | 2.4905 | 2.5732 | 2.7827 | 4.4391 | 5.2524 | 5.3282 |
| (0.458, −0.25, 0.375) | 2.4907 | 2.5730 | 2.7828 | 4.4391 | 5.2528 | 5.3301 |
| (0.417, −0.333, 0.375) | 2.5152 | 2.6516 | 2.8104 | 4.4428 | 5.2509 | 5.3393 |
| (0.458, −0.292, 0.125) | 2.4905 | 2.5732 | 2.7829 | 4.4393 | 5.2509 | 5.3284 |
| (0.458, −0.25, 0.125) | 2.4907 | 2.5731 | 2.7829 | 4.4394 | 5.2512 | 5.3303 |
| (0.458, −0.292, 0.5) | 2.4905 | 2.5732 | 2.7829 | 4.4397 | 5.2524 | 5.3282 |
| (0.458, −0.25, 0.5) | 2.4907 | 2.5731 | 2.7829 | 4.4398 | 5.2527 | 5.3302 |
| (0.458, −0.292, 0) | 2.4906 | 2.5733 | 2.7830 | 4.4401 | 5.2502 | 5.3285 |
| (0.458, −0.25, 0) | 2.4908 | 2.5731 | 2.7831 | 4.4401 | 5.2505 | 5.3304 |
| (0.458, −0.292, −0.375) | 2.4906 | 2.5732 | 2.7830 | 4.4405 | 5.2517 | 5.3283 |
| (0.458, −0.25, −0.375) | 2.4907 | 2.5731 | 2.7831 | 4.4405 | 5.2521 | 5.3303 |
| (0.458, −0.292, −0.125) | 2.4906 | 2.5733 | 2.7832 | 4.4407 | 5.2502 | 5.3285 |
| (0.458, −0.25, −0.125) | 2.4908 | 2.5732 | 2.7832 | 4.4407 | 5.2505 | 5.3305 |
| (0.458, −0.292, −0.25) | 2.4906 | 2.5733 | 2.7832 | 4.4409 | 5.2508 | 5.3285 |
| (0.458, −0.25, −0.25) | 2.4908 | 2.5732 | 2.7832 | 4.4409 | 5.2511 | 5.3304 |
| (0.292, −0.375, −0.125) | 2.5958 | 2.6288 | 2.8062 | 4.4546 | 5.2330 | 5.3021 |
| (0.292, −0.333, −0.125) | 2.5960 | 2.6286 | 2.8062 | 4.4546 | 5.2338 | 5.3026 |
| (0.292, −0.375, 0) | 2.5958 | 2.6287 | 2.8061 | 4.4552 | 5.2321 | 5.3020 |
| (0.292, −0.375, −0.25) | 2.5958 | 2.6288 | 2.8061 | 4.4543 | 5.2338 | 5.3023 |
| (0.292, −0.333, 0) | 2.5959 | 2.6286 | 2.8061 | 4.4552 | 5.2328 | 5.3026 |
| (0.292, −0.333, −0.25) | 2.5960 | 2.6287 | 2.8060 | 4.4544 | 5.2345 | 5.3028 |
| (0.292, −0.375, 0.125) | 2.5958 | 2.6287 | 2.8059 | 4.4559 | 5.2316 | 5.3023 |

BoltzTraP2 returned 2.8372 eV for the valence band's top and 4.4124 eV for the conduction band's bottom. Their difference is a gap of 1.575 eV, against 1.571 eV in the run that relaxed the cell, which had rVV10 and other settings. A semilocal gap is too narrow, and a hybrid functional widens it by mixing in exact exchange. In separate runs in our DFT code, the dielectric-dependent hybrid of r²SCAN made this state's gap 0.863 eV wider than r²SCAN did, so for transport the two sides were moved that much further apart. That matters only for carriers that heat excites across it, and leaves the masses as they are.

A series can swing between its points, so 36 further k-points beside the edges were calculated and kept out of the fit:

| k | V1 calculated | V1 fitted | C1 calculated | C1 fitted |
| --- | --- | --- | --- | --- |
| (−0.005, 0.007, 0.035) | 2.3276 | 2.3280 | 4.4345 | 4.4343 |
| (0.026, −0.019, 0.026) | 2.3273 | 2.3282 | 4.4477 | 4.4469 |
| (0.016, 0.047, −0.095) | 2.3273 | 2.3297 | 4.4474 | 4.4463 |
| (0.068, −0.038, −0.176) | 2.3162 | 2.3145 | 4.5023 | 4.5029 |
| (−0.005, 0.007, −0.464) | 2.3268 | 2.3271 | 4.4136 | 4.4135 |
| (0.026, −0.019, −0.474) | 2.3264 | 2.3272 | 4.4266 | 4.4259 |
| (0.016, 0.047, 0.405) | 2.3269 | 2.3292 | 4.4302 | 4.4292 |
| (0.068, −0.038, 0.324) | 2.3172 | 2.3152 | 4.4968 | 4.4973 |
| (0.329, −0.326, 0.035) | 2.8160 | 2.8159 | 4.4321 | 4.4321 |
| (0.359, −0.352, 0.026) | 2.8201 | 2.8201 | 4.4355 | 4.4353 |
| (0.349, −0.286, −0.095) | 2.8204 | 2.8204 | 4.4450 | 4.4449 |
| (0.401, −0.371, −0.176) | 2.8231 | 2.8231 | 4.4863 | 4.4866 |
| (0.329, −0.326, −0.464) | 2.8154 | 2.8154 | 4.4323 | 4.4323 |
| (0.359, −0.352, −0.474) | 2.8194 | 2.8194 | 4.4360 | 4.4358 |
| (0.349, −0.286, 0.405) | 2.8190 | 2.8190 | 4.4461 | 4.4460 |
| (0.401, −0.371, 0.324) | 2.8218 | 2.8218 | 4.4861 | 4.4864 |
| (0.495, 0.007, 0.035) | 2.8310 | 2.8307 | 5.0489 | 5.0788 |
| (−0.474, −0.019, 0.026) | 2.8221 | 2.8200 | 4.9524 | 5.0003 |
| (−0.484, 0.047, −0.095) | 2.8347 | 2.8332 | 4.9251 | 4.9792 |
| (−0.432, −0.038, −0.176) | 2.7644 | 2.7617 | 4.8159 | 4.8182 |
| (0.495, 0.007, −0.464) | 2.8310 | 2.8307 | 5.0487 | 5.0787 |
| (−0.474, −0.019, −0.474) | 2.8222 | 2.8201 | 4.9523 | 5.0002 |
| (−0.484, 0.047, 0.405) | 2.8348 | 2.8333 | 4.9253 | 4.9793 |
| (−0.432, −0.038, 0.324) | 2.7646 | 2.7620 | 4.8155 | 4.8180 |
| (0.495, 0.174, −0.464) | 2.7598 | 2.7596 | 4.5210 | 4.5234 |
| (−0.474, 0.148, −0.474) | 2.8100 | 2.8108 | 4.5932 | 4.5820 |
| (−0.484, 0.214, 0.405) | 2.7670 | 2.7668 | 4.4712 | 4.4732 |
| (−0.432, 0.129, 0.324) | 2.8366 | 2.8366 | 4.7147 | 4.7194 |
| (0.495, −0.493, 0.035) | 2.8325 | 2.8323 | 5.0504 | 5.0778 |
| (−0.474, 0.481, 0.026) | 2.8351 | 2.8342 | 4.9575 | 5.0040 |
| (−0.484, −0.453, −0.095) | 2.8257 | 2.8237 | 4.9231 | 4.9755 |
| (−0.432, 0.462, −0.176) | 2.8364 | 2.8360 | 4.8003 | 4.8148 |
| (0.495, −0.493, −0.464) | 2.8325 | 2.8323 | 5.0503 | 5.0776 |
| (−0.474, 0.481, −0.474) | 2.8350 | 2.8341 | 4.9572 | 5.0037 |
| (−0.484, −0.453, 0.405) | 2.8257 | 2.8238 | 4.9226 | 4.9750 |
| (−0.432, 0.462, 0.324) | 2.8367 | 2.8363 | 4.8008 | 4.8153 |

Over all the bands, weighted by how near each level is to its edge, the root mean square miss is 2.1 meV. The series overshoots the calculated edges by 4 meV at most.

#### Valleys and band edges

A valley is a minimum of a band's distance from the gap. Minima with a barrier of under 15 meV between them count as one valley, which is placed at a point of symmetry if it holds one, and its depth is that of its lowest point. These lie within 0.3 eV of their edge. Copies are those that symmetry makes, less any that are joined in that way, and more copies or bands hold more carriers at the same energy.

| Carriers | k | Depth (eV) | Copies | Bands |
| --- | --- | --- | --- | --- |
| holes | (0.5, 0.5, 0) | 0.000 | 1 | 1 |
| holes | (0.5, 0, 0) | 0.000 | 1 | 1 |
| holes | (0.5, 0, 0) | 0.019 | 1 | 1 |
| holes | (0.5, 0.5, 0) | 0.020 | 1 | 1 |
| electrons | (0, 0, 0.5) | 0.000 | 1 | 1 |
| electrons | (−0.383, 0.312, 0.083) | 0.006 | 2 | 1 |
| electrons | (0, 0, 0.5) | 0.174 | 1 | 1 |
| electrons | (0, 0, 0.5) | 0.200 | 1 | 1 |

The highest valence band is 0.53 eV wide among the calculated points, and the lowest conduction band 0.68 eV.

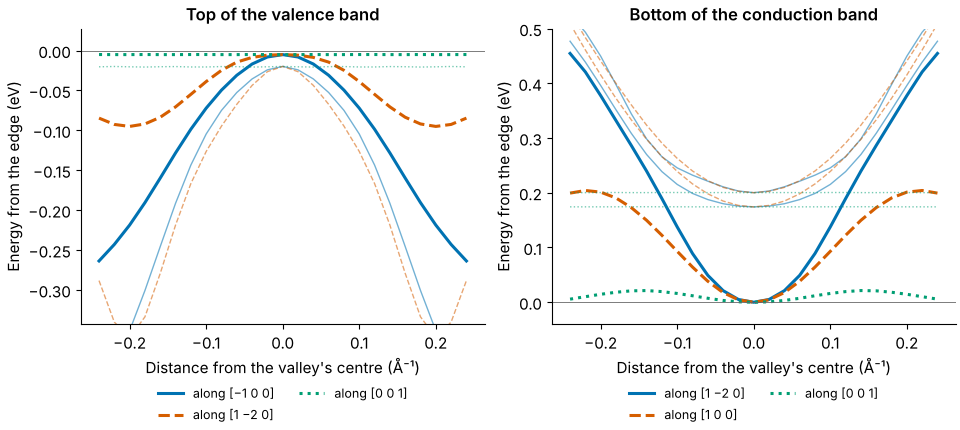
The interpolated bands of ordering F1-54 of Zn5SbSe4SCl3 (F1) near each edge, in r²SCAN, along the three principal axes of that side's conductivity. Thick lines are the band at the edge, and thin ones any of the next three that come into view. The two panels have their own scales.

The band at the holes' edge, in eV from that edge, through k = (0.5, 0.5, 0):

| Distance (Å⁻¹) | Along [−1 0 0] | Along [1 −2 0] | Along [0 0 1] |
| --- | --- | --- | --- |
| −0.24 | −0.2637 | −0.0847 | −0.0050 |
| −0.22 | −0.2430 | −0.0926 | −0.0051 |
| −0.20 | −0.2187 | −0.0951 | −0.0051 |
| −0.18 | −0.1906 | −0.0920 | −0.0050 |
| −0.16 | −0.1598 | −0.0836 | −0.0051 |
| −0.14 | −0.1283 | −0.0706 | −0.0051 |
| −0.12 | −0.0986 | −0.0549 | −0.0050 |
| −0.10 | −0.0722 | −0.0389 | −0.0050 |
| −0.08 | −0.0496 | −0.0248 | −0.0051 |
| −0.06 | −0.0310 | −0.0145 | −0.0051 |
| −0.04 | −0.0169 | −0.0086 | −0.0050 |
| −0.02 | −0.0081 | −0.0058 | −0.0051 |
| 0.00 | −0.0051 | −0.0051 | −0.0051 |
| 0.02 | −0.0081 | −0.0058 | −0.0051 |
| 0.04 | −0.0169 | −0.0086 | −0.0050 |
| 0.06 | −0.0310 | −0.0145 | −0.0051 |
| 0.08 | −0.0496 | −0.0248 | −0.0051 |
| 0.10 | −0.0722 | −0.0389 | −0.0050 |
| 0.12 | −0.0986 | −0.0549 | −0.0050 |
| 0.14 | −0.1283 | −0.0706 | −0.0051 |
| 0.16 | −0.1598 | −0.0836 | −0.0051 |
| 0.18 | −0.1906 | −0.0920 | −0.0050 |
| 0.20 | −0.2187 | −0.0951 | −0.0051 |
| 0.22 | −0.2430 | −0.0926 | −0.0051 |
| 0.24 | −0.2637 | −0.0847 | −0.0050 |

Its rise is its mean move away from the gap at ±0.04 Å⁻¹, and a parabola has m/mₑ = 3.81 eV Å² × k² over that rise. These masses are the fitted series' at this one point, and the next section's average over all the warm carriers.

| Along | Rise (meV) | Mass (mₑ) |
| --- | --- | --- |
| [−1 0 0] | 11.80 | 0.52 |
| [1 −2 0] | 3.50 | 1.7 |
| [0 0 1] | −0.10 | flat |

The band at the electrons' edge, in eV from that edge, through k = (0, 0, 0.5):

| Distance (Å⁻¹) | Along [1 −2 0] | Along [1 0 0] | Along [0 0 1] |
| --- | --- | --- | --- |
| −0.24 | 0.4547 | 0.1994 | 0.0056 |
| −0.22 | 0.4209 | 0.2042 | 0.0101 |
| −0.20 | 0.3776 | 0.2012 | 0.0145 |
| −0.18 | 0.3320 | 0.1905 | 0.0182 |
| −0.16 | 0.2865 | 0.1729 | 0.0208 |
| −0.14 | 0.2396 | 0.1497 | 0.0213 |
| −0.12 | 0.1894 | 0.1223 | 0.0194 |
| −0.10 | 0.1376 | 0.0930 | 0.0160 |
| −0.08 | 0.0890 | 0.0642 | 0.0118 |
| −0.06 | 0.0491 | 0.0383 | 0.0072 |
| −0.04 | 0.0211 | 0.0176 | 0.0032 |
| −0.02 | 0.0050 | 0.0044 | 0.0007 |
| 0.00 | −0.0001 | −0.0001 | −0.0001 |
| 0.02 | 0.0050 | 0.0044 | 0.0007 |
| 0.04 | 0.0211 | 0.0176 | 0.0032 |
| 0.06 | 0.0491 | 0.0383 | 0.0072 |
| 0.08 | 0.0890 | 0.0642 | 0.0118 |
| 0.10 | 0.1376 | 0.0930 | 0.0160 |
| 0.12 | 0.1894 | 0.1223 | 0.0194 |
| 0.14 | 0.2396 | 0.1497 | 0.0213 |
| 0.16 | 0.2865 | 0.1729 | 0.0208 |
| 0.18 | 0.3320 | 0.1905 | 0.0182 |
| 0.20 | 0.3776 | 0.2012 | 0.0145 |
| 0.22 | 0.4209 | 0.2042 | 0.0101 |
| 0.24 | 0.4547 | 0.1994 | 0.0056 |

Its rises and masses are found in the same way.

| Along | Rise (meV) | Mass (mₑ) |
| --- | --- | --- |
| [1 −2 0] | 21.20 | 0.29 |
| [1 0 0] | 17.70 | 0.34 |
| [0 0 1] | 3.30 | 1.8 |

#### Effective masses

The mass that counts for conduction averages over every valley and band that the carriers occupy. With one time τ between collisions, σ = ne²τ/m, so the calculated σ/τ and n give the tensor 1/m without any knowledge of τ.

For holes at 300 K, BoltzTraP2 returned these densities and conductivities, with σ/τ in 10¹⁶ S/(m s):

| Fermi level into the band (eV) | Holes per cm³ | xx | xy | xz | yy | yz | zz |
| --- | --- | --- | --- | --- | --- | --- | --- |
| −0.250 | 1.22×10¹⁶ | 0.0531 | 0.0001 | 0.0001 | 0.0345 | 0.0000 | 0.0000 |
| −0.230 | 2.65×10¹⁶ | 0.1151 | 0.0002 | 0.0002 | 0.0748 | 0.0000 | 0.0000 |
| −0.210 | 5.74×10¹⁶ | 0.2495 | 0.0004 | 0.0004 | 0.1620 | 0.0000 | 0.0000 |
| −0.190 | 1.24×10¹⁷ | 0.5407 | 0.0008 | 0.0010 | 0.3512 | 0.0000 | 0.0001 |
| −0.170 | 2.69×10¹⁷ | 1.1715 | 0.0017 | 0.0021 | 0.7609 | 0.0000 | 0.0002 |
| −0.150 | 5.83×10¹⁷ | 2.5372 | 0.0038 | 0.0046 | 1.6479 | −0.0001 | 0.0005 |
| −0.130 | 1.26×10¹⁸ | 5.4892 | 0.0081 | 0.0099 | 3.5657 | −0.0002 | 0.0010 |
| −0.110 | 2.73×10¹⁸ | 11.8501 | 0.0173 | 0.0213 | 7.6988 | −0.0005 | 0.0022 |
| −0.090 | 5.86×10¹⁸ | 25.4624 | 0.0363 | 0.0459 | 16.5487 | −0.0010 | 0.0046 |
| −0.070 | 1.25×10¹⁹ | 54.1749 | 0.0731 | 0.0975 | 35.2383 | −0.0021 | 0.0097 |
| −0.050 | 2.61×10¹⁹ | 112.9770 | 0.1353 | 0.2033 | 73.6183 | −0.0045 | 0.0199 |
| −0.030 | 5.25×10¹⁹ | 226.7560 | 0.2105 | 0.4078 | 148.3460 | −0.0092 | 0.0383 |
| −0.010 | 9.93×10¹⁹ | 426.3820 | 0.2220 | 0.7657 | 281.3280 | −0.0176 | 0.0673 |

Between those rows, the 1.0×10¹⁷ holes per cm³ of a net doping of 10¹⁷ have this σ/τ, in the same unit:

```
    0.4349     0.0006     0.0008
    0.0006     0.2824     0.0000
    0.0008     0.0000     0.0001
```

Dividing by ne²/mₑ = 0.2818, also in that unit, gives 1/m in 1/mₑ:

```
    1.543     0.002     0.003
    0.002     1.002     0.000
    0.003     0.000     0.000
```

Its principal masses are 0.65 along [1 0 0], 1.0 along [−1 2 0] and over 30 along [0 0 1]. The conductivity mass of grains side by side is their harmonic mean, 1.18 mₑ. The Fermi level lies 0.196 eV from the edge, inside the gap, where one parabolic band of free electrons would hold 1.30×10¹⁶ per cm³. The density-of-states mass is therefore (1.00×10¹⁷/1.30×10¹⁶)^(2/3) = 3.90 mₑ.

With four different tenths of the k-points left out of the fit, though never the two at the edges, the conductivity mass is 1.181, 1.181, 1.180 and 1.181. Its largest change, 0.0028 mₑ, is taken as the error from the sampling.

For electrons at 300 K, BoltzTraP2 returned these densities and conductivities, with σ/τ in 10¹⁶ S/(m s):

| Fermi level into the band (eV) | Electrons per cm³ | xx | xy | xz | yy | yz | zz |
| --- | --- | --- | --- | --- | --- | --- | --- |
| −0.208 | 1.32×10¹⁶ | 0.0583 | 0.0000 | 0.0000 | 0.1796 | 0.0000 | 0.0012 |
| −0.188 | 2.86×10¹⁶ | 0.1264 | 0.0000 | 0.0000 | 0.3892 | 0.0000 | 0.0027 |
| −0.168 | 6.20×10¹⁶ | 0.2739 | 0.0001 | 0.0001 | 0.8435 | −0.0001 | 0.0058 |
| −0.148 | 1.34×10¹⁷ | 0.5933 | 0.0002 | 0.0002 | 1.8271 | −0.0001 | 0.0125 |
| −0.128 | 2.91×10¹⁷ | 1.2841 | 0.0003 | 0.0004 | 3.9547 | −0.0003 | 0.0269 |
| −0.108 | 6.28×10¹⁷ | 2.7739 | 0.0007 | 0.0010 | 8.5454 | −0.0006 | 0.0580 |
| −0.088 | 1.35×10¹⁸ | 5.9690 | 0.0016 | 0.0022 | 18.3982 | −0.0012 | 0.1241 |
| −0.068 | 2.89×10¹⁸ | 12.7382 | 0.0034 | 0.0049 | 39.3092 | −0.0026 | 0.2619 |
| −0.048 | 6.08×10¹⁸ | 26.7272 | 0.0074 | 0.0114 | 82.6802 | −0.0055 | 0.5368 |
| −0.028 | 1.24×10¹⁹ | 54.2683 | 0.0159 | 0.0274 | 168.7040 | −0.0112 | 1.0406 |
| −0.008 | 2.41×10¹⁹ | 104.0490 | 0.0328 | 0.0662 | 326.4680 | −0.0215 | 1.8361 |
| +0.012 | 4.33×10¹⁹ | 183.1390 | 0.0622 | 0.1504 | 583.9360 | −0.0378 | 2.8353 |
| +0.032 | 7.08×10¹⁹ | 290.3590 | 0.1040 | 0.2990 | 949.6190 | −0.0604 | 3.7718 |

Between those rows, the 1.0×10¹⁷ electrons per cm³ of a net doping of 10¹⁷ have this σ/τ, in the same unit:

```
    0.4416     0.0001     0.0002
    0.0001     1.3598    -0.0001
    0.0002    -0.0001     0.0093
```

Dividing by ne²/mₑ = 0.2818, also in that unit, gives 1/m in 1/mₑ:

```
    1.567     0.000     0.001
    0.000     4.826     0.000
    0.001     0.000     0.033
```

Its principal masses are 0.21 along [−1 2 0], 0.64 along [1 0 0] and over 30 along [0 0 1]. The conductivity mass of grains side by side is their harmonic mean, 0.467 mₑ. The Fermi level lies 0.156 eV from the edge, inside the gap, where one parabolic band of free electrons would hold 6.06×10¹⁶ per cm³. The density-of-states mass is therefore (1.00×10¹⁷/6.06×10¹⁶)^(2/3) = 1.40 mₑ.

With four different tenths of the k-points left out of the fit, though never the two at the edges, the conductivity mass is 0.4653, 0.4668, 0.4661 and 0.4679. Its largest change, 0.0016 mₑ, is taken as the error from the sampling. BoltzTraP2's four fits and sums, for both carriers, took 19 s on 4 CPUs (AMD EPYC).

Hotter carriers reach further from the edge, where a band is no longer a parabola and other valleys begin:

| Carriers | T (K) | Lightest | Middle | Heaviest | Conductivity mass | Density-of-states mass |
| --- | --- | --- | --- | --- | --- | --- |
| holes | 300 | 0.648 | 0.998 | over 30 | 1.18 | 3.90 |
| holes | 600 | 0.690 | 0.946 | over 30 | 1.20 | 2.95 |
| holes | 900 | 0.723 | 0.932 | over 30 | 1.22 | 2.49 |
| electrons | 300 | 0.207 | 0.638 | over 30 | 0.467 | 1.40 |
| electrons | 600 | 0.221 | 0.808 | over 30 | 0.519 | 1.30 |
| electrons | 900 | 0.241 | 0.988 | over 30 | 0.580 | 1.27 |

#### The undoped crystal

A band holds carriers as N = 2(m kT/2πħ²)^(3/2) levels at its edge would, with m the density-of-states mass above. Heat then excites nᵢ = √(N_c N_v) exp(−E_g/2kT) of each kind. The gap is 1.575 + 0.863 = 2.438 eV, with the correction from the dielectric-dependent hybrid of r²SCAN, and is kept at its value for atoms at rest. Hybrids differ in how much exact exchange they mix in, and so in the gap. In the calculation of this polymorph's optics, HSE06 widens it by 1.915 − 1.552 = 0.363 eV. That would multiply nᵢ at 300 K by exp((0.863 − 0.363) eV/2kT), which is about 16000, and shows how uncertain nᵢ is.

| T (K) | N_c (per cm³) | N_v (per cm³) | E_g/2kT | nᵢ (per cm³) | Fermi level above the valence top (eV) |
| --- | --- | --- | --- | --- | --- |
| 300 | 4.14×10¹⁹ | 1.93×10²⁰ | 47.16 | 0.297 | 1.239 |
| 600 | 1.05×10²⁰ | 3.60×10²⁰ | 23.58 | 1.12×10¹⁰ | 1.251 |
| 900 | 1.87×10²⁰ | 5.12×10²⁰ | 15.72 | 4.61×10¹³ | 1.258 |

#### The Hall effect

With one kind of carrier alone, a Hall measurement gives n/r in place of the carriers' density n. With one time between collisions, the factor r is 1 for a single parabolic band, and departs from it where bands are warped or where light and heavy carriers conduct together. The sums were taken on a mesh of 75×63×25. For each carrier, S is the sum of v²(−∂f/∂E) along an axis, in 1/mₑ, and A is that of the slopes times the band's curvature in the plane of two axes, in 1/mₑ². For a field along axis 3, r₃ = A₁₂/(S₁S₂), and likewise for the others. None is given where the carriers would have to move along an axis with a mass over 3, since they would hop. A time that changes with energy would raise r. The fit and these sums took 8 s on 16 CPUs (AMD EPYC).

For holes, axes 1, 2 and 3 lie along [−1 0 0], [1 −2 0] and [0 0 1].

| T (K) | Per cm³ | S₁ | S₂ | S₃ | A₂₃ | A₁₃ | A₁₂ | r₃ |
| --- | --- | --- | --- | --- | --- | --- | --- | --- |
| 300 | 10¹⁷ | 1.543 | 1.002 | 2.777×10⁻⁴ | 2.194×10⁻⁴ | 3.430×10⁻⁴ | 0.4107 | 0.27 |
| 300 | 10¹⁹ | 1.541 | 1.002 | 2.730×10⁻⁴ | 2.142×10⁻⁴ | 3.307×10⁻⁴ | 0.4108 | 0.27 |
| 300 | 10²⁰ | 1.523 | 1.005 | 2.352×10⁻⁴ | 1.691×10⁻⁴ | 2.186×10⁻⁴ | 0.4146 | 0.27 |
| 600 | 10¹⁷ | 1.449 | 1.057 | 2.871×10⁻⁴ | 1.068×10⁻⁴ | −1.041×10⁻⁴ | 0.3613 | 0.24 |
| 600 | 10¹⁹ | 1.448 | 1.058 | 2.873×10⁻⁴ | 1.052×10⁻⁴ | −1.107×10⁻⁴ | 0.3605 | 0.24 |
| 600 | 10²⁰ | 1.435 | 1.066 | 2.912×10⁻⁴ | 9.142×10⁻⁵ | −1.701×10⁻⁴ | 0.3528 | 0.23 |
| 900 | 10¹⁷ | 1.383 | 1.073 | 3.893×10⁻⁴ | 2.342×10⁻⁴ | −2.327×10⁻⁴ | 0.2720 | 0.18 |
| 900 | 10¹⁹ | 1.381 | 1.074 | 3.907×10⁻⁴ | 2.354×10⁻⁴ | −2.359×10⁻⁴ | 0.2707 | 0.18 |
| 900 | 10²⁰ | 1.371 | 1.078 | 4.049×10⁻⁴ | 2.484×10⁻⁴ | −2.629×10⁻⁴ | 0.2577 | 0.17 |

For electrons, axes 1, 2 and 3 lie along [1 −2 0], [1 0 0] and [0 0 1].

| T (K) | Per cm³ | S₁ | S₂ | S₃ | A₂₃ | A₁₃ | A₁₂ | r₃ |
| --- | --- | --- | --- | --- | --- | --- | --- | --- |
| 300 | 10¹⁷ | 4.826 | 1.567 | 0.03289 | 0.09117 | 0.1184 | 7.071 | 0.93 |
| 300 | 10¹⁹ | 4.820 | 1.553 | 0.03031 | 0.08355 | 0.1091 | 6.998 | 0.93 |
| 300 | 10²⁰ | 4.719 | 1.400 | 0.01537 | 0.03997 | 0.05355 | 6.141 | 0.93 |
| 600 | 10¹⁷ | 4.524 | 1.238 | 0.01497 | 0.03928 | 0.05065 | 5.145 | 0.92 |
| 600 | 10¹⁹ | 4.513 | 1.225 | 0.01432 | 0.03740 | 0.04819 | 5.073 | 0.92 |
| 600 | 10²⁰ | 4.402 | 1.113 | 0.009801 | 0.02440 | 0.03075 | 4.407 | 0.90 |
| 900 | 10¹⁷ | 4.148 | 1.012 | 0.009154 | 0.02188 | 0.02573 | 3.673 | 0.87 |
| 900 | 10¹⁹ | 4.137 | 1.005 | 0.008917 | 0.02119 | 0.02476 | 3.625 | 0.87 |
| 900 | 10²⁰ | 4.036 | 0.9383 | 0.007156 | 0.01598 | 0.01738 | 3.202 | 0.85 |

### The polymorph's means

Each ordering counts by the share that it stands for at 300 K, among those that have the value.

| Ordering | Share | Holes' mass | Electrons' mass |
| --- | --- | --- | --- |
| F1-1 | 0.415 | 1.14 | 0.457 |
| F1-54 | 0.540 | 1.18 | 0.467 |
| Mean | 0.955 | 1.16 | 0.463 |

#### Limits

A mass's error bar is its largest change when a tenth of the k-points is left out of the fit. That covers the sampling alone, and not the functional or the model. Along [0 0 −1] the holes' mass is over 3, so their motion that way would be by hopping, and band transport's values along it aren't to be believed. Along [0 0 −1] the electrons' mass is over 3, so their motion that way would be by hopping, and band transport's values along it aren't to be believed. Spin–orbit coupling is left out of F1-1 and F1-54, though heavy elements make up much of a band edge in the run that relaxed the cell, so that side's mass is uncertain. No Boltzmann mobility of F1-1 is given. It would need the static permittivity and the elastic constants of this cell from DFT. Whether the crystal can be doped is a question for its defects.

## Thermoelectric transport

The bands are VASP's, in r²SCAN, with a Hubbard U where the polymorph has one.

### Thermoelectric transport in Zn5SbSe4SCl3 (F1)

The values are means over the orderings F1-1 (41%) and F1-54 (54%), by the shares that they stand for at 300 K. The other 4% of the polymorph is left out, and may differ. Each is treated as a perfect crystal, so the scattering by disorder among them is left out. The bands, and any rates of scattering, are those of the calculation of the carriers.

### Ordering F1-1

#### From the bands alone

The Seebeck coefficient S is the mean entropy that a carrier takes with it, over its charge. It depends on how the time between collisions changes with energy, and not on its size, so with few carriers, all of one kind, the bands nearly settle it. Rigid bands are filled to each doping. Two simple models show how much it hangs on the scattering: one time for all carriers, and a rate in proportion to the density of states, as sound waves give. σ/τ is the conductivity for each second of that one time. A mean S is tr(σS)/tr σ, in which each direction counts by its conductivity, so off-diagonal terms can put it outside the three entries shown. The second model's rate can turn the sign of S, which is that model's doing and no prediction. Where heat excites about as many carriers as the doping gives, electrons and holes cancel in S, which then hangs on the gap and on the ratio of their times.

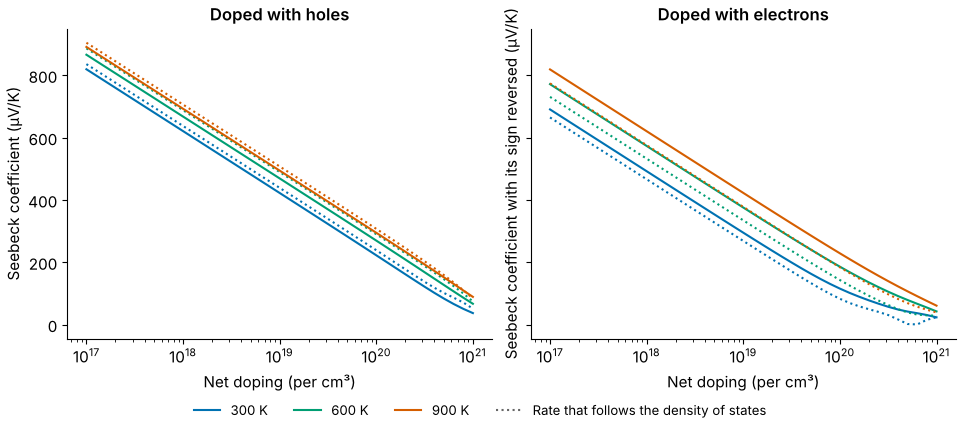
The Seebeck coefficient of ordering F1-1 of Zn5SbSe4SCl3 (F1) from its bands alone, for grains side by side. Solid lines give every carrier the same time between collisions, and dotted ones a rate of scattering in proportion to the density of states.

With holes, BoltzTraP2's sums give the following, with S in μV/K:

| T (K) | Net doping per cm³ | Fermi level into the band (eV) | S xx | S yy | S zz | Mean S | Mean S in the second model | σ/τ (S/(m s)) |
| --- | --- | --- | --- | --- | --- | --- | --- | --- |
| 300 | 10¹⁷ | −0.199 | +815 | +825 | +759 | +820 | +836 | 2.48×10¹⁵ |
| 300 | 3×10¹⁷ | −0.170 | +720 | +731 | +664 | +725 | +741 | 7.44×10¹⁵ |
| 300 | 10¹⁸ | −0.139 | +616 | +627 | +560 | +621 | +638 | 2.48×10¹⁶ |
| 300 | 3×10¹⁸ | −0.110 | +521 | +532 | +466 | +526 | +543 | 7.44×10¹⁶ |
| 300 | 10¹⁹ | −0.079 | +417 | +428 | +362 | +423 | +439 | 2.48×10¹⁷ |
| 300 | 3×10¹⁹ | −0.049 | +322 | +334 | +268 | +327 | +344 | 7.43×10¹⁷ |
| 300 | 10²⁰ | −0.013 | +217 | +229 | +166 | +222 | +239 | 2.47×10¹⁸ |
| 300 | 3×10²⁰ | +0.032 | +120 | +133 | +74 | +126 | +142 | 7.40×10¹⁸ |
| 300 | 10²¹ | +0.157 | +38 | +36 | −24 | +37 | +51 | 2.47×10¹⁹ |
| 600 | 10¹⁷ | −0.427 | +861 | +871 | +808 | +866 | +887 | 2.47×10¹⁵ |
| 600 | 3×10¹⁷ | −0.370 | +767 | +777 | +714 | +772 | +792 | 7.40×10¹⁵ |
| 600 | 10¹⁸ | −0.308 | +663 | +673 | +610 | +668 | +688 | 2.47×10¹⁶ |
| 600 | 3×10¹⁸ | −0.251 | +568 | +578 | +515 | +573 | +594 | 7.40×10¹⁶ |
| 600 | 10¹⁹ | −0.188 | +464 | +474 | +411 | +469 | +490 | 2.47×10¹⁷ |
| 600 | 3×10¹⁹ | −0.129 | +370 | +379 | +317 | +374 | +395 | 7.40×10¹⁷ |
| 600 | 10²⁰ | −0.062 | +265 | +274 | +212 | +270 | +290 | 2.47×10¹⁸ |
| 600 | 3×10²⁰ | +0.013 | +169 | +177 | +118 | +173 | +193 | 7.39×10¹⁸ |
| 600 | 10²¹ | +0.161 | +69 | +65 | +158 | +67 | +74 | 2.46×10¹⁹ |
| 900 | 10¹⁷ | −0.665 | +889 | +894 | +905 | +891 | +905 | 2.44×10¹⁵ |
| 900 | 3×10¹⁷ | −0.580 | +794 | +799 | +810 | +797 | +810 | 7.33×10¹⁵ |
| 900 | 10¹⁸ | −0.487 | +691 | +695 | +707 | +693 | +706 | 2.44×10¹⁶ |
| 900 | 3×10¹⁸ | −0.401 | +596 | +600 | +612 | +598 | +612 | 7.32×10¹⁶ |
| 900 | 10¹⁹ | −0.307 | +492 | +497 | +509 | +494 | +508 | 2.44×10¹⁷ |
| 900 | 3×10¹⁹ | −0.221 | +397 | +402 | +416 | +399 | +413 | 7.32×10¹⁷ |
| 900 | 10²⁰ | −0.121 | +293 | +297 | +320 | +295 | +307 | 2.44×10¹⁸ |
| 900 | 3×10²⁰ | −0.017 | +197 | +199 | +251 | +198 | +208 | 7.29×10¹⁸ |
| 900 | 10²¹ | +0.157 | +91 | +86 | +264 | +89 | +84 | 2.37×10¹⁹ |

With four different tenths of the k-points left out of the fit, the mean S at 300 K and 10¹⁹ holes per cm³ is +422.6, +422.6, +422.7 and +422.7.

With electrons, BoltzTraP2's sums give the following, with S in μV/K:

| T (K) | Net doping per cm³ | Fermi level into the band (eV) | S xx | S yy | S zz | Mean S | Mean S in the second model | σ/τ (S/(m s)) |
| --- | --- | --- | --- | --- | --- | --- | --- | --- |
| 300 | 10¹⁷ | −0.153 | −685 | −692 | −803 | −691 | −665 | 6.17×10¹⁵ |
| 300 | 3×10¹⁷ | −0.125 | −590 | −597 | −708 | −596 | −570 | 1.85×10¹⁶ |
| 300 | 10¹⁸ | −0.093 | −486 | −494 | −605 | −492 | −466 | 6.16×10¹⁶ |
| 300 | 3×10¹⁸ | −0.064 | −392 | −399 | −510 | −398 | −372 | 1.85×10¹⁷ |
| 300 | 10¹⁹ | −0.031 | −289 | −296 | −405 | −295 | −269 | 6.14×10¹⁷ |
| 300 | 3×10¹⁹ | +0.004 | −197 | −205 | −304 | −204 | −175 | 1.83×10¹⁸ |
| 300 | 10²⁰ | +0.060 | −108 | −117 | −156 | −116 | −83 | 5.91×10¹⁸ |
| 300 | 3×10²⁰ | +0.148 | −43 | −63 | −17 | −59 | −33 | 1.64×10¹⁹ |
| 300 | 10²¹ | +0.309 | −33 | −22 | −3 | −23 | −24 | 3.92×10¹⁹ |
| 600 | 10¹⁷ | −0.351 | −759 | −775 | −790 | −772 | −731 | 5.71×10¹⁵ |
| 600 | 3×10¹⁷ | −0.294 | −665 | −680 | −695 | −677 | −636 | 1.71×10¹⁶ |
| 600 | 10¹⁸ | −0.232 | −561 | −576 | −591 | −573 | −533 | 5.71×10¹⁶ |
| 600 | 3×10¹⁸ | −0.174 | −466 | −482 | −496 | −479 | −438 | 1.71×10¹⁷ |
| 600 | 10¹⁹ | −0.110 | −363 | −379 | −391 | −376 | −335 | 5.69×10¹⁷ |
| 600 | 3×10¹⁹ | −0.049 | −270 | −286 | −292 | −283 | −241 | 1.69×10¹⁸ |
| 600 | 10²⁰ | +0.030 | −172 | −189 | −174 | −186 | −143 | 5.49×10¹⁸ |
| 600 | 3×10²⁰ | +0.131 | −98 | −111 | −63 | −109 | −66 | 1.51×10¹⁹ |
| 600 | 10²¹ | +0.306 | −62 | −39 | −34 | −42 | −29 | 3.74×10¹⁹ |
| 900 | 10¹⁷ | −0.571 | −812 | −821 | −812 | −819 | −774 | 5.15×10¹⁵ |
| 900 | 3×10¹⁷ | −0.486 | −717 | −726 | −717 | −724 | −680 | 1.55×10¹⁶ |
| 900 | 10¹⁸ | −0.392 | −613 | −622 | −613 | −621 | −576 | 5.15×10¹⁶ |
| 900 | 3×10¹⁸ | −0.307 | −519 | −528 | −518 | −526 | −481 | 1.54×10¹⁷ |
| 900 | 10¹⁹ | −0.212 | −416 | −424 | −414 | −423 | −378 | 5.13×10¹⁷ |
| 900 | 3×10¹⁹ | −0.123 | −322 | −331 | −318 | −329 | −284 | 1.53×10¹⁸ |
| 900 | 10²⁰ | −0.017 | −224 | −230 | −212 | −229 | −184 | 4.96×10¹⁸ |
| 900 | 3×10²⁰ | +0.103 | −145 | −143 | −123 | −143 | −101 | 1.37×10¹⁹ |
| 900 | 10²¹ | +0.298 | −90 | −55 | −143 | −61 | −39 | 3.50×10¹⁹ |

With four different tenths of the k-points left out of the fit, the mean S at 300 K and 10¹⁹ electrons per cm³ is −295.4, −295.2, −295.4 and −295.5.

### Ordering F1-54

#### From the bands alone

The Seebeck coefficient S is the mean entropy that a carrier takes with it, over its charge. It depends on how the time between collisions changes with energy, and not on its size, so with few carriers, all of one kind, the bands nearly settle it. Rigid bands are filled to each doping. Two simple models show how much it hangs on the scattering: one time for all carriers, and a rate in proportion to the density of states, as sound waves give. σ/τ is the conductivity for each second of that one time. A mean S is tr(σS)/tr σ, in which each direction counts by its conductivity, so off-diagonal terms can put it outside the three entries shown. The second model's rate can turn the sign of S, which is that model's doing and no prediction. Where heat excites about as many carriers as the doping gives, electrons and holes cancel in S, which then hangs on the gap and on the ratio of their times.

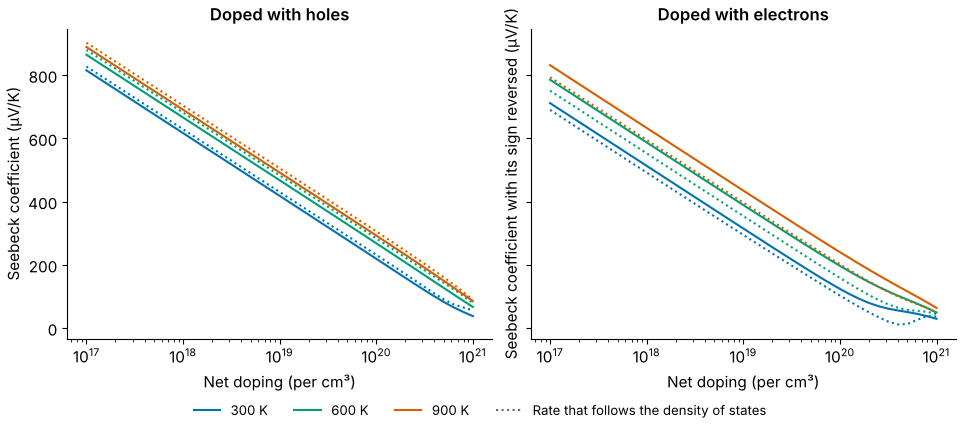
The Seebeck coefficient of ordering F1-54 of Zn5SbSe4SCl3 (F1) from its bands alone, for grains side by side. Solid lines give every carrier the same time between collisions, and dotted ones a rate of scattering in proportion to the density of states.

With holes, BoltzTraP2's sums give the following, with S in μV/K:

| T (K) | Net doping per cm³ | Fermi level into the band (eV) | S xx | S yy | S zz | Mean S | Mean S in the second model | σ/τ (S/(m s)) |
| --- | --- | --- | --- | --- | --- | --- | --- | --- |
| 300 | 10¹⁷ | −0.196 | +811 | +822 | +774 | +815 | +828 | 2.39×10¹⁵ |
| 300 | 3×10¹⁷ | −0.167 | +716 | +728 | +680 | +721 | +733 | 7.17×10¹⁵ |
| 300 | 10¹⁸ | −0.136 | +613 | +624 | +576 | +617 | +629 | 2.39×10¹⁶ |
| 300 | 3×10¹⁸ | −0.108 | +518 | +529 | +481 | +522 | +534 | 7.17×10¹⁶ |
| 300 | 10¹⁹ | −0.076 | +414 | +426 | +378 | +419 | +431 | 2.39×10¹⁷ |
| 300 | 3×10¹⁹ | −0.046 | +319 | +331 | +285 | +324 | +336 | 7.16×10¹⁷ |
| 300 | 10²⁰ | −0.010 | +214 | +227 | +191 | +219 | +232 | 2.38×10¹⁸ |
| 300 | 3×10²⁰ | +0.036 | +118 | +134 | +143 | +124 | +135 | 7.08×10¹⁸ |
| 300 | 10²¹ | +0.157 | +35 | +42 | +114 | +38 | +56 | 2.32×10¹⁹ |
| 600 | 10¹⁷ | −0.423 | +858 | +874 | +919 | +865 | +880 | 2.35×10¹⁵ |
| 600 | 3×10¹⁷ | −0.367 | +764 | +779 | +824 | +770 | +786 | 7.06×10¹⁵ |
| 600 | 10¹⁸ | −0.304 | +660 | +675 | +721 | +666 | +682 | 2.35×10¹⁶ |
| 600 | 3×10¹⁸ | −0.247 | +565 | +581 | +626 | +572 | +587 | 7.06×10¹⁶ |
| 600 | 10¹⁹ | −0.185 | +461 | +477 | +523 | +468 | +483 | 2.35×10¹⁷ |
| 600 | 3×10¹⁹ | −0.126 | +366 | +382 | +430 | +373 | +389 | 7.06×10¹⁷ |
| 600 | 10²⁰ | −0.058 | +262 | +277 | +332 | +268 | +284 | 2.35×10¹⁸ |
| 600 | 3×10²⁰ | +0.016 | +166 | +180 | +250 | +172 | +188 | 7.02×10¹⁸ |
| 600 | 10²¹ | +0.161 | +66 | +69 | +131 | +67 | +80 | 2.29×10¹⁹ |
| 900 | 10¹⁷ | −0.662 | +885 | +895 | +969 | +889 | +903 | 2.31×10¹⁵ |
| 900 | 3×10¹⁷ | −0.577 | +790 | +800 | +875 | +795 | +808 | 6.92×10¹⁵ |
| 900 | 10¹⁸ | −0.484 | +687 | +697 | +771 | +691 | +704 | 2.31×10¹⁶ |
| 900 | 3×10¹⁸ | −0.398 | +592 | +602 | +676 | +596 | +610 | 6.92×10¹⁶ |
| 900 | 10¹⁹ | −0.304 | +488 | +498 | +573 | +492 | +506 | 2.31×10¹⁷ |
| 900 | 3×10¹⁹ | −0.218 | +393 | +403 | +478 | +398 | +411 | 6.92×10¹⁷ |
| 900 | 10²⁰ | −0.118 | +289 | +298 | +375 | +293 | +306 | 2.30×10¹⁸ |
| 900 | 3×10²⁰ | −0.015 | +193 | +200 | +279 | +196 | +208 | 6.85×10¹⁸ |
| 900 | 10²¹ | +0.158 | +87 | +83 | +156 | +85 | +90 | 2.18×10¹⁹ |

With four different tenths of the k-points left out of the fit, the mean S at 300 K and 10¹⁹ holes per cm³ is +418.9, +418.9, +419.0 and +418.7.

With electrons, BoltzTraP2's sums give the following, with S in μV/K:

| T (K) | Net doping per cm³ | Fermi level into the band (eV) | S xx | S yy | S zz | Mean S | Mean S in the second model | σ/τ (S/(m s)) |
| --- | --- | --- | --- | --- | --- | --- | --- | --- |
| 300 | 10¹⁷ | −0.156 | −701 | −716 | −632 | −712 | −690 | 6.04×10¹⁵ |
| 300 | 3×10¹⁷ | −0.127 | −607 | −621 | −538 | −617 | −596 | 1.81×10¹⁶ |
| 300 | 10¹⁸ | −0.096 | −503 | −517 | −434 | −513 | −492 | 6.03×10¹⁶ |
| 300 | 3×10¹⁸ | −0.067 | −408 | −423 | −339 | −419 | −398 | 1.81×10¹⁷ |
| 300 | 10¹⁹ | −0.034 | −305 | −319 | −235 | −315 | −295 | 6.01×10¹⁷ |
| 300 | 3×10¹⁹ | −0.001 | −210 | −226 | −141 | −222 | −202 | 1.79×10¹⁸ |
| 300 | 10²⁰ | +0.049 | −109 | −129 | −42 | −124 | −103 | 5.76×10¹⁸ |
| 300 | 3×10²⁰ | +0.130 | −40 | −69 | +11 | −63 | −24 | 1.53×10¹⁹ |
| 300 | 10²¹ | +0.280 | −38 | −28 | −82 | −30 | −37 | 3.95×10¹⁹ |
| 600 | 10¹⁷ | −0.360 | −765 | −792 | −697 | −786 | −751 | 5.43×10¹⁵ |
| 600 | 3×10¹⁷ | −0.303 | −670 | −697 | −603 | −691 | −657 | 1.63×10¹⁶ |
| 600 | 10¹⁸ | −0.240 | −567 | −593 | −499 | −587 | −553 | 5.42×10¹⁶ |
| 600 | 3×10¹⁸ | −0.183 | −472 | −499 | −404 | −493 | −458 | 1.63×10¹⁷ |
| 600 | 10¹⁹ | −0.120 | −369 | −396 | −301 | −390 | −355 | 5.40×10¹⁷ |
| 600 | 3×10¹⁹ | −0.059 | −275 | −302 | −207 | −296 | −260 | 1.61×10¹⁸ |
| 600 | 10²⁰ | +0.017 | −175 | −203 | −108 | −197 | −159 | 5.19×10¹⁸ |
| 600 | 3×10²⁰ | +0.111 | −100 | −124 | −48 | −119 | −78 | 1.42×10¹⁹ |
| 600 | 10²¹ | +0.279 | −67 | −46 | −145 | −50 | −45 | 3.81×10¹⁹ |
| 900 | 10¹⁷ | −0.584 | −817 | −836 | −767 | −832 | −794 | 4.86×10¹⁵ |
| 900 | 3×10¹⁷ | −0.499 | −723 | −741 | −672 | −737 | −699 | 1.46×10¹⁶ |
| 900 | 10¹⁸ | −0.405 | −619 | −637 | −569 | −633 | −595 | 4.85×10¹⁶ |
| 900 | 3×10¹⁸ | −0.320 | −524 | −543 | −474 | −539 | −501 | 1.46×10¹⁷ |
| 900 | 10¹⁹ | −0.225 | −421 | −439 | −372 | −435 | −397 | 4.84×10¹⁷ |
| 900 | 3×10¹⁹ | −0.137 | −327 | −345 | −280 | −341 | −303 | 1.44×10¹⁸ |
| 900 | 10²⁰ | −0.033 | −228 | −243 | −189 | −241 | −202 | 4.68×10¹⁸ |
| 900 | 3×10²⁰ | +0.082 | −150 | −155 | −144 | −154 | −119 | 1.31×10¹⁹ |
| 900 | 10²¹ | +0.272 | −94 | −57 | −181 | −64 | −49 | 3.54×10¹⁹ |

With four different tenths of the k-points left out of the fit, the mean S at 300 K and 10¹⁹ electrons per cm³ is −314.9, −315.0, −315.9 and −315.5.

#### Limits

The error bar on a Seebeck coefficient from the bands alone is its largest change when a tenth of the k-points is left out of the fit. That covers the sampling alone, and not the functional or the model. Along [0 0 −1] the holes' mass is over 3, so their motion that way would be by hopping, and band transport's values along it aren't to be believed. Along [0 0 −1] the electrons' mass is over 3, so their motion that way would be by hopping, and band transport's values along it aren't to be believed. Spin–orbit coupling is left out of F1-1 and F1-54, though heavy elements make up much of a band edge in the run that relaxed the cell, so that side's mass is uncertain. No power factor of F1-1 is given. It would need the static permittivity and the elastic constants of this cell from DFT. The bands are taken as rigid, and as they are at 0 K. Whether the crystal can be doped so far, or survives these temperatures, isn't decided here.
